# Simulated properties of KRb4Mg9Au4H27, polymorph F1 (part 3 of 4)

The nominal charges in KRb4Mg9Au4H27 are K +1, Rb +1, Mg +2, Au +1 and H -1. A structure search gave the polymorphs and their orderings their names. “The learned potential” is the interatomic potential of that search. PET-MAD and PET-OMat are open learned potentials, and are named wherever they're used. Our DFT code, like VASP, is a plane-wave DFT code. These logs supplement a report on the compound, whose other calculations supply the inputs that aren't derived here.

F1-1, one ordering of polymorph F1, as relaxed in r²SCAN+rVV10 with no U, in fractional coordinates:
P1; a 8.734, b 9.422, c 9.596, α 105.7, β 117.1, γ 92.3
K 0.926 0.115 0.431
Rb 0.464 0.135 0.542
Rb 0.293 0.299 0.179
Rb 0.134 0.483 0.825
Rb 0.775 0.326 0.126
Mg 0.546 0.887 0.017
Mg 0.879 0.882 0.015
Mg 0.214 0.885 0.017
Mg 0.813 0.725 0.229
Mg 0.152 0.733 0.239
Mg 0.486 0.729 0.239
Mg 0.183 0.784 0.617
Mg 0.499 0.720 0.620
Mg 0.841 0.791 0.625
H 0.699 0.738 0.004
H 0.451 0.482 0.545
H 0.745 0.022 0.067
H 0.039 0.738 0.008
H 0.821 0.587 0.647
H 0.061 0.016 0.034
H 0.372 0.742 0.010
H 0.158 0.285 0.408
H 0.398 0.022 0.047
H 0.967 0.599 0.209
H 0.952 0.302 0.931
H 0.995 0.880 0.250
H 0.289 0.595 0.192
H 0.644 0.258 0.359
H 0.334 0.882 0.252
H 0.626 0.590 0.201
H 0.404 0.303 0.941
H 0.665 0.877 0.253
H 0.434 0.838 0.779
H 0.083 0.550 0.537
H 0.292 0.800 0.480
H 0.741 0.816 0.774
H 0.828 0.997 0.614
H 0.590 0.754 0.475
H 0.089 0.804 0.772
H 0.171 0.998 0.628
H 0.932 0.777 0.473
Au 0.728 0.425 0.497
Au 0.247 0.480 0.520
Au 0.289 0.146 0.794
Au 0.900 0.144 0.783
K has 7 H at 2.65–2.95 Å; Rb has 6 to 8 H at 2.70–3.34 Å (uncounted ones from 3.33); Mg has 5 or 6 H at 1.87–2.13 Å; Au has 2 or 3 H at 1.63–1.79 Å.
By those neighbours, no two K share an anion; the Rb polyhedra share corners, edges and faces with one another and form chains; the Mg polyhedra share corners and edges with one another and form sheets; no two Au share an anion. All the bonds between cations and anions together form a three-dimensional network.

A calculation below may use another cell or other axes, or relax the structure again.

## Molecular dynamics of KRb4Mg9Au4H27, polymorph F1

Classical molecular dynamics in a learned interatomic potential, by velocity Verlet with stochastic rescaling of the velocities and of the cell, which sample the constant-temperature, constant-pressure ensemble. It asks whether the structure survives heat, where it melts, and how its atoms move. The nuclei are classical, which overstates the heat capacity and the expansion of light or stiffly bound atoms near room temperature, and understates their motion. The potential has no explicit electrons. The runs last tens of picoseconds in small boxes, so surviving them shows that nothing happens quickly, and says nothing of slow decomposition.

Polymorph F1 has several orderings. Those run were F1-1 (59%) and F1-2 (33%), with the shares that they stand for at 300 K, by which the averages are weighted. No run is long enough for the orderings to come to equilibrium, so each keeps the one that it began with unless atoms are seen to move.

### Ordering F1-1

#### The box

Relaxed again in the learned potential, the cell has 45 atoms, with a = 8.710, b = 9.449 and c = 9.599 Å, α = 106.0°, β = 117.0° and γ = 92.2°. Its volume is 14.767 Å³ per atom, the same as in r²SCAN+rVV10. This is the smallest cell with its shortest edges, and all directions below refer to it.

| Atom | Element | x | y | z |
| --- | --- | --- | --- | --- |
| 1 | H | 0.6987 | 0.7381 | 0.0045 |
| 2 | H | 0.4505 | 0.4849 | 0.5415 |
| 3 | H | 0.7442 | 0.0208 | 0.0675 |
| 4 | H | 0.0395 | 0.7378 | 0.0091 |
| 5 | H | 0.8232 | 0.5878 | 0.6406 |
| 6 | H | 0.0637 | 0.0155 | 0.0410 |
| 7 | H | 0.3708 | 0.7414 | 0.0110 |
| 8 | H | 0.1560 | 0.2860 | 0.4059 |
| 9 | H | 0.3997 | 0.0205 | 0.0510 |
| 10 | H | 0.9652 | 0.5981 | 0.2077 |
| 11 | H | 0.9513 | 0.3014 | 0.9309 |
| 12 | H | 0.9949 | 0.8785 | 0.2511 |
| 13 | H | 0.2887 | 0.5952 | 0.1918 |
| 14 | H | 0.6438 | 0.2576 | 0.3578 |
| 15 | H | 0.3341 | 0.8807 | 0.2540 |
| 16 | H | 0.6261 | 0.5904 | 0.2007 |
| 17 | H | 0.4018 | 0.3053 | 0.9398 |
| 18 | H | 0.6647 | 0.8758 | 0.2535 |
| 19 | H | 0.4328 | 0.8341 | 0.7794 |
| 20 | H | 0.0887 | 0.5537 | 0.5439 |
| 21 | H | 0.2903 | 0.7968 | 0.4800 |
| 22 | H | 0.7426 | 0.8142 | 0.7749 |
| 23 | H | 0.8257 | 0.9981 | 0.6136 |
| 24 | H | 0.5910 | 0.7545 | 0.4752 |
| 25 | H | 0.0894 | 0.8080 | 0.7742 |
| 26 | H | 0.1760 | 0.0001 | 0.6284 |
| 27 | H | 0.9327 | 0.7778 | 0.4735 |
| 28 | Mg | 0.5456 | 0.8850 | 0.0176 |
| 29 | Mg | 0.8788 | 0.8811 | 0.0170 |
| 30 | Mg | 0.2146 | 0.8850 | 0.0198 |
| 31 | Mg | 0.8117 | 0.7240 | 0.2288 |
| 32 | Mg | 0.1515 | 0.7316 | 0.2391 |
| 33 | Mg | 0.4861 | 0.7286 | 0.2392 |
| 34 | Mg | 0.1828 | 0.7847 | 0.6186 |
| 35 | Mg | 0.5000 | 0.7190 | 0.6191 |
| 36 | Mg | 0.8413 | 0.7929 | 0.6257 |
| 37 | K | 0.9254 | 0.1136 | 0.4283 |
| 38 | Rb | 0.4605 | 0.1368 | 0.5345 |
| 39 | Rb | 0.2915 | 0.2986 | 0.1757 |
| 40 | Rb | 0.1318 | 0.4853 | 0.8271 |
| 41 | Rb | 0.7723 | 0.3254 | 0.1230 |
| 42 | Au | 0.7290 | 0.4244 | 0.4935 |
| 43 | Au | 0.2479 | 0.4792 | 0.5195 |
| 44 | Au | 0.2903 | 0.1483 | 0.7924 |
| 45 | Au | 0.8973 | 0.1451 | 0.7812 |

It was repeated 2×2×2 times, which gives 360 atoms and a box 15.2 Å wide at its narrowest. The time step was 0.8 fs, set by the lightest atom.

#### Heating until it flows

Three independent runs began at 100 K and were heated at 20 K/ps at zero pressure, with the cell free to change size and shape. The first run's table has every element. Each row is a mean over 2 ps. An element's order is the projection of its 20 strongest Bragg amplitudes on those of the crystal at rest, Re Σ F(hkl) F₀(hkl)* / Σ |F₀(hkl)|². Vibration lowers it gently, and melting takes it to 0. Its move is the mean squared shift, in Å², of its atoms' mean positions since two rows before. The order counts as lost from where its mean over the atoms stays under 0.25, which sliding layers or turning groups can bring about too. The box flows from where every element's move stays over 1.5 Å².

| T (K) | Enthalpy (meV/atom) | V (Å³/atom) | H order | Mg order | K order | Rb order | Au order | Mean order | H move | Mg move | K move | Rb move | Au move |
| --- | --- | --- | --- | --- | --- | --- | --- | --- | --- | --- | --- | --- | --- |
| 120 | 0.0 | 14.871 | 0.97 | 0.99 | 0.99 | 0.97 | 0.98 | 0.98 | 0.00 | 0.00 | 0.00 | 0.00 | 0.00 |
| 159 | 9.2 | 14.989 | 0.96 | 0.98 | 0.99 | 0.96 | 0.98 | 0.97 | 0.00 | 0.00 | 0.00 | 0.00 | 0.00 |
| 199 | 21.6 | 15.015 | 0.95 | 0.97 | 0.99 | 0.94 | 0.96 | 0.95 | 0.01 | 0.00 | 0.00 | 0.01 | 0.02 |
| 239 | 30.6 | 15.144 | 0.95 | 0.96 | 0.98 | 0.92 | 0.95 | 0.95 | 0.02 | 0.00 | 0.01 | 0.02 | 0.06 |
| 278 | 42.7 | 15.139 | 0.93 | 0.96 | 0.98 | 0.92 | 0.94 | 0.94 | 0.02 | 0.00 | 0.01 | 0.02 | 0.05 |
| 318 | 53.2 | 15.238 | 0.91 | 0.95 | 0.98 | 0.91 | 0.93 | 0.92 | 0.02 | 0.01 | 0.01 | 0.02 | 0.07 |
| 358 | 61.9 | 15.092 | 0.89 | 0.94 | 0.97 | 0.90 | 0.90 | 0.90 | 0.03 | 0.00 | 0.01 | 0.03 | 0.09 |
| 397 | 75.6 | 15.349 | 0.89 | 0.94 | 0.97 | 0.86 | 0.88 | 0.89 | 0.03 | 0.01 | 0.02 | 0.03 | 0.09 |
| 437 | 88.3 | 15.435 | 0.87 | 0.93 | 0.97 | 0.83 | 0.88 | 0.88 | 0.05 | 0.01 | 0.03 | 0.09 | 0.19 |
| 477 | 94.2 | 15.468 | 0.86 | 0.92 | 0.96 | 0.82 | 0.89 | 0.88 | 0.03 | 0.01 | 0.01 | 0.04 | 0.09 |
| 516 | 105.8 | 15.656 | 0.83 | 0.88 | 0.95 | 0.81 | 0.86 | 0.84 | 0.04 | 0.01 | 0.03 | 0.11 | 0.15 |
| 556 | 116.7 | 15.689 | 0.81 | 0.88 | 0.95 | 0.76 | 0.83 | 0.82 | 0.06 | 0.02 | 0.03 | 0.51 | 0.15 |
| 596 | 133.2 | 15.678 | 0.81 | 0.88 | 0.95 | 0.75 | 0.81 | 0.82 | 0.05 | 0.02 | 0.03 | 0.10 | 0.16 |
| 636 | 141.2 | 15.661 | 0.73 | 0.82 | 0.95 | 0.75 | 0.84 | 0.76 | 0.07 | 0.02 | 0.04 | 0.52 | 0.12 |
| 675 | 153.3 | 15.984 | 0.74 | 0.84 | 0.95 | 0.73 | 0.79 | 0.77 | 0.17 | 0.04 | 0.04 | 0.59 | 0.26 |
| 715 | 167.7 | 16.081 | 0.73 | 0.82 | 0.93 | 0.73 | 0.79 | 0.76 | 0.20 | 0.04 | 0.04 | 0.32 | 0.11 |
| 755 | 193.8 | 16.282 | 0.67 | 0.79 | 0.93 | 0.68 | 0.75 | 0.71 | 0.50 | 0.06 | 0.03 | 0.10 | 0.24 |
| 794 | 193.4 | 16.446 | 0.64 | 0.75 | 0.88 | 0.52 | 0.63 | 0.65 | 0.98 | 0.17 | 0.25 | 0.77 | 0.39 |
| 834 | 210.6 | 16.842 | 0.51 | 0.64 | 0.82 | 0.39 | 0.45 | 0.53 | 1.14 | 0.30 | 0.44 | 1.17 | 1.31 |
| 874 | 241.2 | 16.872 | 0.36 | 0.52 | 0.75 | 0.30 | 0.34 | 0.39 | 1.57 | 0.53 | 1.51 | 2.08 | 2.15 |
| 913 | 260.6 | 17.446 | 0.09 | 0.22 | 0.44 | 0.17 | 0.18 | 0.14 | 3.66 | 1.99 | 5.02 | 4.36 | 4.02 |
| 953 | 272.7 | 18.114 | 0.04 | 0.08 | 0.23 | 0.06 | 0.03 | 0.05 | 6.58 | 3.00 | 5.97 | 6.21 | 6.09 |
| 993 | 310.2 | 18.571 | 0.03 | 0.06 | 0.14 | 0.00 | -0.01 | 0.03 | 10.39 | 6.63 | 12.13 | 7.62 | 6.56 |
| 1032 | 314.6 | 18.518 | 0.01 | 0.05 | 0.05 | 0.08 | 0.02 | 0.02 | 13.47 | 8.29 | 10.64 | 5.75 | 8.97 |
| 1072 | 326.9 | 18.722 | 0.03 | 0.05 | -0.01 | 0.07 | -0.01 | 0.03 | 16.42 | 9.10 | 4.43 | 8.37 | 15.73 |
| 1112 | 341.1 | 18.650 | 0.00 | 0.02 | -0.02 | 0.02 | 0.01 | 0.01 | 20.25 | 10.32 | 15.50 | 11.45 | 15.44 |

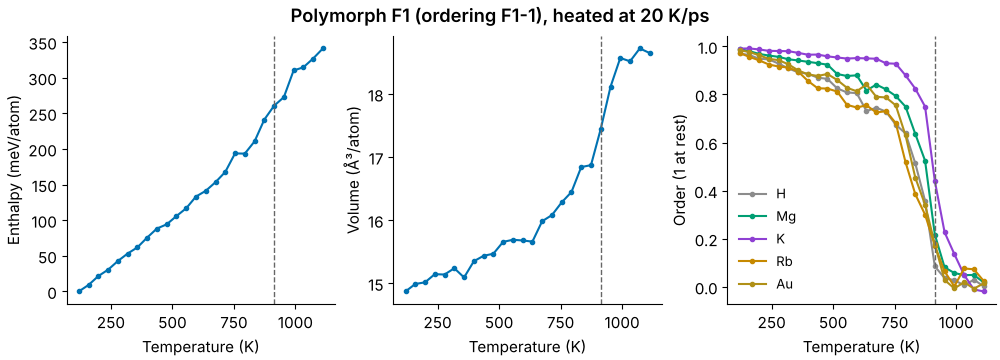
The enthalpy (from the first point), volume and each element's order as polymorph F1 (ordering F1-1) is heated at 20 K/ps in the learned potential. The dashed line, at 913 K, is where the order's mean over the atoms falls under 0.25 for good.

Heated at 20 K/ps, the crystal lost its order at about 913 K and flowed from there. A perfect crystal with no surface superheats at this rate, so it would melt below where it flowed.

Another run, with the order's mean over the atoms, and the least move among the elements:

| T (K) | Enthalpy (meV/atom) | V (Å³/atom) | Mean order | Move |
| --- | --- | --- | --- | --- |
| 120 | 0.0 | 14.882 | 0.98 | 0.00 |
| 159 | 10.5 | 14.957 | 0.97 | 0.00 |
| 199 | 21.1 | 15.074 | 0.96 | 0.00 |
| 239 | 32.7 | 15.126 | 0.95 | 0.00 |
| 278 | 40.2 | 15.127 | 0.93 | 0.00 |
| 318 | 52.4 | 15.292 | 0.92 | 0.01 |
| 358 | 65.5 | 15.485 | 0.91 | 0.01 |
| 397 | 75.9 | 15.347 | 0.91 | 0.01 |
| 437 | 86.1 | 15.418 | 0.90 | 0.00 |
| 477 | 96.0 | 15.550 | 0.87 | 0.01 |
| 516 | 110.9 | 15.512 | 0.85 | 0.01 |
| 556 | 122.6 | 15.729 | 0.83 | 0.01 |
| 596 | 135.0 | 15.636 | 0.82 | 0.01 |
| 636 | 133.5 | 15.846 | 0.82 | 0.02 |
| 675 | 150.4 | 15.756 | 0.80 | 0.04 |
| 715 | 175.5 | 15.854 | 0.75 | 0.07 |
| 755 | 178.4 | 15.953 | 0.73 | 0.03 |
| 794 | 196.1 | 16.262 | 0.66 | 0.21 |
| 834 | 223.6 | 16.504 | 0.64 | 0.08 |
| 874 | 237.5 | 16.670 | 0.48 | 0.46 |
| 913 | 248.5 | 17.032 | 0.25 | 1.05 |
| 953 | 277.4 | 17.395 | 0.10 | 3.34 |
| 993 | 308.3 | 18.192 | 0.05 | 5.17 |
| 1032 | 325.3 | 18.465 | 0.04 | 6.61 |
| 1072 | 346.4 | 18.873 | 0.01 | 9.25 |
| 1112 | 358.5 | 19.459 | 0.01 | 9.88 |

Another run, with the order's mean over the atoms, and the least move among the elements:

| T (K) | Enthalpy (meV/atom) | V (Å³/atom) | Mean order | Move |
| --- | --- | --- | --- | --- |
| 120 | 0.0 | 14.908 | 0.98 | 0.00 |
| 159 | 11.3 | 14.938 | 0.97 | 0.00 |
| 199 | 21.8 | 14.981 | 0.96 | 0.00 |
| 239 | 30.9 | 15.101 | 0.94 | 0.00 |
| 278 | 42.6 | 15.221 | 0.94 | 0.00 |
| 318 | 54.2 | 15.174 | 0.93 | 0.01 |
| 358 | 63.4 | 15.353 | 0.91 | 0.01 |
| 397 | 72.2 | 15.271 | 0.91 | 0.01 |
| 437 | 87.9 | 15.323 | 0.88 | 0.01 |
| 477 | 98.0 | 15.394 | 0.87 | 0.01 |
| 516 | 106.0 | 15.393 | 0.86 | 0.02 |
| 556 | 116.2 | 15.589 | 0.84 | 0.01 |
| 596 | 128.7 | 15.444 | 0.83 | 0.05 |
| 636 | 141.4 | 15.650 | 0.84 | 0.02 |
| 675 | 152.8 | 15.889 | 0.82 | 0.02 |
| 715 | 169.4 | 15.791 | 0.77 | 0.02 |
| 755 | 177.4 | 15.665 | 0.76 | 0.03 |
| 794 | 194.1 | 16.063 | 0.71 | 0.03 |
| 834 | 207.4 | 16.340 | 0.69 | 0.08 |
| 874 | 226.3 | 16.607 | 0.53 | 0.32 |
| 913 | 256.4 | 16.931 | 0.32 | 0.81 |
| 953 | 272.2 | 17.196 | 0.11 | 2.28 |
| 993 | 306.5 | 17.658 | 0.01 | 2.64 |
| 1032 | 319.3 | 18.287 | 0.01 | 5.77 |
| 1072 | 332.1 | 18.681 | 0.01 | 8.79 |
| 1112 | 338.0 | 19.600 | 0.02 | 10.76 |
| 1151 | 358.0 | 19.843 | 0.01 | 7.75 |
| 1191 | 369.6 | 19.968 | 0.00 | 11.86 |

Read in the same way, the runs give:

| Run | Order lost (K) | Flows (K) |
| --- | --- | --- |
| 1 | 913 | 913 |
| 2 | 913 | 953 |
| 3 | 953 | 953 |

Over 3 independent heating runs the order was lost at 927 ± 20 K. That error is the runs' scatter, and leaves out the potential's own. It is the standard error of the mean, or half the step between rows if that is larger.

#### The crystal beside its own melt

A second copy of the box was melted, and cooled to 680 K. That melt and the crystal were each followed there for 4 ps at zero pressure. The enthalpy is from the crystal at rest. Errors are from five blocks, and are doubled, since blocks so short are correlated.

|  | Enthalpy (meV/atom) | V (Å³/atom) |
| --- | --- | --- |
| Crystal | 185.7 ± 4.9 | 15.924 ± 0.048 |
| Melt | 237.7 ± 2.7 | 17.027 ± 0.122 |

So the heat of melting at that temperature is 237.7 − 185.7 = 52 ± 6 meV per atom, and the volume changes by 17.027/15.924 − 1 = 7%. A melt that is thick at that temperature may not have had time to settle, which those errors leave out.

A surface takes away the barrier to melting, so such a melt was stacked on a slab of the crystal 33.2 Å thick, cut across the c axis where that leaves the least dipole. That gave 1080 atoms, 51.6 Å long, with two interfaces of 347 Å². Copies settled for 2 ps at each temperature and then ran for 20 ps at zero pressure. Melting takes up heat and freezing gives it out, so the enthalpy shows which side grows. The table has it in meV per atom, from the mean of each run's first three values.

| Time (ps) | 530 K | 600 K | 670 K | 730 K | 800 K | 870 K |
| --- | --- | --- | --- | --- | --- | --- |
| 0.5 | -0.1 | 1.7 | -1.4 | 0.7 | -1.2 | -3.8 |
| 1.5 | 0.7 | -0.6 | 0.6 | -0.3 | -1.3 | 1.5 |
| 2.5 | -0.6 | -1.1 | 0.7 | -0.5 | 2.4 | 2.3 |
| 3.5 | -2.5 | -0.1 | 2.4 | 2.1 | 6.2 | 6.4 |
| 4.5 | -3.6 | 1.2 | 1.7 | -0.5 | 4.2 | 8.0 |
| 5.5 | -7.0 | -6.0 | -1.2 | -1.4 | 7.9 | 12.5 |
| 6.5 | -7.5 | 0.7 | -0.2 | -0.2 | 9.0 | 12.3 |
| 7.5 | -5.3 | -0.3 | -2.1 | 2.7 | 17.0 | 16.5 |
| 8.5 | -3.7 | -0.9 | -3.1 | 6.0 | 18.0 | 13.1 |
| 9.5 | -6.0 | -2.3 | -2.6 | 8.8 | 16.8 | 15.8 |
| 10.5 | -5.8 | 0.2 | -7.8 | 8.5 | 14.6 | 14.9 |
| 11.5 | -3.3 | -2.7 | -7.2 | 6.6 | 12.8 | 17.8 |
| 12.5 | -6.2 | -1.1 | -4.6 | 5.4 | 14.8 | 16.8 |
| 13.5 | -8.3 | -0.3 | 0.2 | 9.4 | 18.3 | 12.7 |
| 14.5 | -5.8 | -2.1 | 5.9 | 7.3 | 18.5 | 11.4 |
| 15.5 | -7.8 | -6.1 | -2.4 | 8.7 | 16.7 | 12.8 |
| 16.5 | -7.8 | -2.9 | -4.6 | 5.1 | 14.9 | 17.0 |
| 17.5 | -9.1 | -1.5 | -3.3 | 13.5 | 14.9 | 16.5 |
| 18.5 | -11.5 | -0.8 | -4.9 | 11.5 | 16.4 | 16.9 |
| 19.5 | -9.6 | -2.3 | -4.7 | 7.9 | 17.6 | 14.9 |

The mean of the last three values, over the heat of melting of 52 meV per atom, is the run's rise, which is about the share of the box that melted between those times. It misses what melted sooner, so it can be small in a hot run whose slab has gone. Its error is from the scatter between successive values, taken 1.6 times since they are correlated. The table also gives the share of each element's atoms in the slab that ended within 1.5 Å of where they began, and the share of the melt's atoms within 0.7 Å of the crystal's lattice, carried on beyond its faces, at the start and at the end. A run melts if its rise is over 6% and over twice its error. If instead no element kept 30% of its places, its slab counts as gone, by melting while it settled, provided that a colder run melted. Otherwise it has only left its places, as sliding would do too. It grows if half the melt ends on the lattice, or if the enthalpy fell by 6% and the share on the lattice rose by 10 points, since a cold melt also gives out heat by relaxing.

| T (K) | Rise (%) | H kept (%) | Mg kept (%) | K kept (%) | Rb kept (%) | Au kept (%) | Melt on the lattice (%) | Verdict |
| --- | --- | --- | --- | --- | --- | --- | --- | --- |
| 530 | -19 ± 3 | 75 | 85 | 88 | 77 | 80 | 3 to 3 | steady |
| 600 | -3 ± 5 | 73 | 83 | 81 | 73 | 72 | 4 to 4 | steady |
| 670 | -8 ± 6 | 60 | 74 | 50 | 47 | 50 | 5 to 6 | steady |
| 730 | 21 ± 5 | 25 | 36 | 31 | 16 | 20 | 3 to 4 | melts |
| 800 | 31 ± 5 | 4 | 5 | 0 | 6 | 3 | 4 to 4 | melts |
| 870 | 31 ± 5 | 1 | 8 | 0 | 2 | 2 | 6 to 3 | melts |

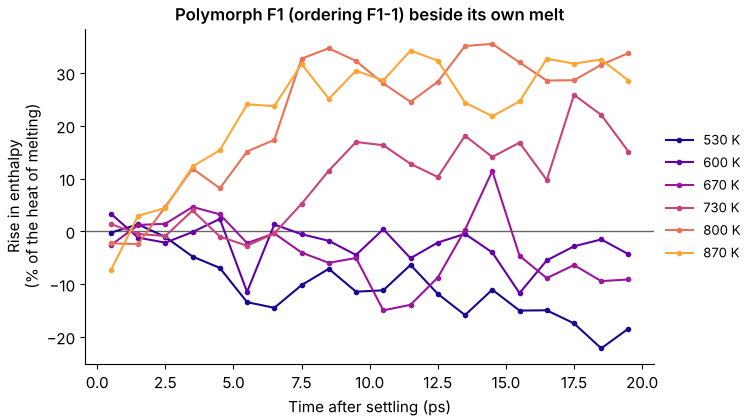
The enthalpy of a box of polymorph F1 (ordering F1-1) and its melt against time, at 6 temperatures, from each run's start and as a share of the heat of melting. A rising line is melting, and a falling one is growth or a relaxing melt. A level line is a slab that neither melts nor grows, or one that has already gone.

Beside its own melt it melted from 730 K, and at 670 K did not clearly melt in 20 ps. It was never seen to grow, so the melting point may be well below 730 K, and below runs in which the slab stood. A complex crystal grows far more slowly than it melts, and a slab this thin can melt a little below the bulk. This is melting to a liquid of the same composition, and a real sample may first split into other compounds, which takes longer than any of these runs.

#### Runs at fixed temperatures

Independent runs began from the crystal at rest. Each settled for 5 ps and was measured for 10 ps at zero pressure, and then ran for 10 ps in its mean cell with a weak thermostat, so that the vibrations are undisturbed. The temperatures were chosen from the runs above. The enthalpy is measured from the crystal at rest, and errors are from five blocks, taken 1.5 times since blocks so short are correlated.

| T set (K) | T found (K) | Enthalpy (meV/atom) | V (Å³/atom) | a (Å) | b (Å) | c (Å) | α (°) | β (°) | γ (°) |
| --- | --- | --- | --- | --- | --- | --- | --- | --- | --- |
| 300 | 300 | 79.8 ± 0.7 | 15.233 ± 0.057 | 8.779 ± 0.030 | 9.593 ± 0.027 | 9.720 ± 0.013 | 106.84 ± 0.23 | 116.85 ± 0.46 | 92.04 ± 0.25 |
| 400 | 399 | 107.1 ± 1.8 | 15.483 ± 0.049 | 8.798 ± 0.017 | 9.685 ± 0.032 | 9.747 ± 0.015 | 106.74 ± 0.43 | 116.88 ± 0.19 | 91.73 ± 0.57 |
| 500 | 490 | 132.1 ± 3.1 | 15.468 ± 0.026 | 8.840 ± 0.009 | 9.579 ± 0.025 | 9.798 ± 0.032 | 106.51 ± 0.11 | 117.43 ± 0.08 | 90.59 ± 0.60 |
| 575 | 565 | 153.8 ± 2.3 | 15.639 ± 0.074 | 8.836 ± 0.009 | 9.665 ± 0.021 | 9.807 ± 0.027 | 106.23 ± 0.59 | 116.75 ± 0.46 | 92.48 ± 0.73 |
| 675 | 668 | 185.4 ± 2.7 | 15.820 ± 0.066 | 8.882 ± 0.023 | 9.742 ± 0.078 | 9.829 ± 0.028 | 107.01 ± 0.64 | 117.45 ± 0.56 | 90.13 ± 0.19 |

A run that is still changing shows a drift. These are successive tenths of each measured stretch, as the enthalpy in meV per atom and V in Å³ per atom.

| Tenth | 300 K | 400 K | 500 K | 575 K | 675 K |
| --- | --- | --- | --- | --- | --- |
| 1 | 80.5, 15.196 | 109.6, 15.449 | 136.4, 15.553 | 150.2, 15.606 | 183.5, 15.715 |
| 2 | 81.8, 15.151 | 108.0, 15.621 | 138.1, 15.452 | 150.1, 15.664 | 186.5, 15.844 |
| 3 | 78.1, 15.164 | 103.6, 15.606 | 135.9, 15.437 | 153.7, 15.650 | 185.9, 15.842 |
| 4 | 79.8, 15.248 | 101.8, 15.496 | 134.4, 15.385 | 156.3, 15.622 | 189.3, 15.981 |
| 5 | 80.7, 15.286 | 107.1, 15.413 | 132.9, 15.397 | 152.7, 15.538 | 182.7, 15.956 |
| 6 | 79.8, 15.384 | 107.3, 15.454 | 133.0, 15.593 | 147.8, 15.597 | 178.6, 15.909 |
| 7 | 78.7, 15.343 | 107.9, 15.361 | 133.1, 15.448 | 150.7, 15.534 | 179.9, 15.857 |
| 8 | 81.3, 15.279 | 106.1, 15.400 | 125.1, 15.522 | 160.9, 15.533 | 186.1, 15.701 |
| 9 | 78.5, 15.150 | 107.5, 15.482 | 124.0, 15.456 | 158.5, 15.751 | 191.9, 15.652 |
| 10 | 78.6, 15.133 | 112.2, 15.550 | 127.8, 15.443 | 156.9, 15.891 | 189.8, 15.745 |

Straight lines were put through the runs at 300, 400 and 500 K. They take the two coldest runs, and further ones for as long as the framework stands, no element diffuses and the relaxed frame stays within 3 meV per atom of the coldest's (below). A line's slope is Σ (T − T̄) y / Σ (T − T̄)², where T is the temperature found and Σ (T − T̄)² = 18061 K². With y = ln V, the volume's expansion is 1.477/18061 = 82 ± 50 × 10⁻⁶/K. The same for a, b and c gives 36 ± 19, -6 ± 63 and 42 ± 19 × 10⁻⁶/K. With y the enthalpy in meV, the heat capacity is 4970/18061 = 0.2752 meV/K per atom, or 3.19 ± 0.19 k. The errors are from the blocks' errors, or from the points' scatter about the line where that is larger. These are means over that range with classical nuclei, and a classical harmonic crystal has exactly 3 k.

#### Whether it survives

The last frame of each run was relaxed at 0 K, cell and all. A crystal that only vibrated returns to its starting energy, one that gathered defects ends above it, and an end below it is a lower structure or distortion that this box can hold. The framework counts as standing if the order's mean over the atoms is over 0.2 and some element's is over 0.3.

| T (K) | H order | Mg order | K order | Rb order | Au order | Mean order | Relaxed energy (meV/atom) | Relaxed V (Å³/atom) | Atoms off their sites |
| --- | --- | --- | --- | --- | --- | --- | --- | --- | --- |
| 300 | 0.93 | 0.95 | 0.98 | 0.88 | 0.90 | 0.93 | 0.2 | 14.850 | 8 H, 3 Rb, 8 Au |
| 400 | 0.89 | 0.94 | 0.97 | 0.86 | 0.89 | 0.90 | 0.6 | 14.850 | 8 H, 1 Rb, 6 Au |
| 500 | 0.84 | 0.90 | 0.96 | 0.82 | 0.85 | 0.85 | 0.1 | 14.800 | 8 H, 6 Au |
| 575 | 0.80 | 0.86 | 0.95 | 0.78 | 0.81 | 0.81 | 3.4 | 14.780 | 9 H, 2 Mg, 1 Rb, 4 Au |
| 675 | 0.77 | 0.86 | 0.95 | 0.73 | 0.81 | 0.79 | 0.0 | 14.820 | 10 H, 2 Mg, 2 Rb, 8 Au |

The framework stood for 25 ps at 300, 400, 500, 575 and 675 K. That from 575 K ended 3.4 meV per atom above the starting structure, with 16 atoms more than 0.7 Å from any starting site of their element, and 400 K gave a higher state too. That from 300 K ended level with the starting structure, with 19 atoms more than 0.7 Å from any starting site of their element, and 500 and 675 K gave such a state too. H changed place at 675 K without travelling far, whether by hops, by groups that turn or by a part that slid.

#### Thermal motion

The atoms' paths were followed over the last 20 ps of each run.

The mean squared displacement of H, in Å²:

| Time (ps) | 300 K | 400 K | 500 K | 575 K | 675 K |
| --- | --- | --- | --- | --- | --- |
| 0.05 | 0.119 | 0.172 | 0.212 | 0.258 | 0.318 |
| 0.10 | 0.141 | 0.202 | 0.260 | 0.312 | 0.395 |
| 0.15 | 0.156 | 0.222 | 0.286 | 0.341 | 0.438 |
| 0.20 | 0.156 | 0.229 | 0.305 | 0.364 | 0.478 |
| 0.30 | 0.193 | 0.278 | 0.370 | 0.435 | 0.565 |
| 0.50 | 0.215 | 0.318 | 0.432 | 0.507 | 0.659 |
| 0.79 | 0.208 | 0.310 | 0.430 | 0.510 | 0.681 |
| 1.24 | 0.188 | 0.292 | 0.403 | 0.479 | 0.669 |
| 1.98 | 0.198 | 0.301 | 0.398 | 0.506 | 0.723 |
| 3.03 | 0.208 | 0.298 | 0.413 | 0.512 | 0.757 |
| 4.02 | 0.203 | 0.299 | 0.407 | 0.515 | 0.826 |
| 5.01 | 0.210 | 0.315 | 0.412 | 0.536 | 0.894 |
| 6.00 | 0.204 | 0.309 | 0.412 | 0.522 | 0.926 |
| 6.99 | 0.215 | 0.324 | 0.412 | 0.539 | 0.972 |
| 8.04 | 0.222 | 0.316 | 0.430 | 0.563 | 1.018 |

The mean squared displacement of Mg, in Å²:

| Time (ps) | 300 K | 400 K | 500 K | 575 K | 675 K |
| --- | --- | --- | --- | --- | --- |
| 0.05 | 0.052 | 0.071 | 0.091 | 0.100 | 0.120 |
| 0.10 | 0.093 | 0.128 | 0.171 | 0.193 | 0.240 |
| 0.15 | 0.085 | 0.119 | 0.167 | 0.196 | 0.253 |
| 0.20 | 0.075 | 0.100 | 0.147 | 0.175 | 0.234 |
| 0.30 | 0.091 | 0.123 | 0.182 | 0.211 | 0.272 |
| 0.50 | 0.098 | 0.134 | 0.210 | 0.239 | 0.295 |
| 0.79 | 0.103 | 0.146 | 0.234 | 0.253 | 0.318 |
| 1.24 | 0.081 | 0.130 | 0.206 | 0.233 | 0.301 |
| 1.98 | 0.090 | 0.123 | 0.192 | 0.238 | 0.309 |
| 3.03 | 0.097 | 0.129 | 0.209 | 0.242 | 0.307 |
| 4.02 | 0.091 | 0.130 | 0.200 | 0.238 | 0.320 |
| 5.01 | 0.090 | 0.130 | 0.210 | 0.253 | 0.331 |
| 6.00 | 0.086 | 0.130 | 0.207 | 0.231 | 0.342 |
| 6.99 | 0.089 | 0.134 | 0.203 | 0.258 | 0.334 |
| 8.04 | 0.102 | 0.128 | 0.229 | 0.246 | 0.342 |

The mean squared displacement of K, in Å²:

| Time (ps) | 300 K | 400 K | 500 K | 575 K | 675 K |
| --- | --- | --- | --- | --- | --- |
| 0.05 | 0.043 | 0.061 | 0.074 | 0.087 | 0.102 |
| 0.10 | 0.130 | 0.185 | 0.225 | 0.270 | 0.318 |
| 0.15 | 0.186 | 0.277 | 0.337 | 0.415 | 0.493 |
| 0.20 | 0.184 | 0.291 | 0.357 | 0.455 | 0.547 |
| 0.30 | 0.132 | 0.224 | 0.275 | 0.364 | 0.443 |
| 0.50 | 0.203 | 0.320 | 0.396 | 0.487 | 0.547 |
| 0.79 | 0.190 | 0.288 | 0.384 | 0.468 | 0.517 |
| 1.24 | 0.146 | 0.252 | 0.321 | 0.413 | 0.518 |
| 1.98 | 0.164 | 0.278 | 0.338 | 0.438 | 0.501 |
| 3.03 | 0.153 | 0.262 | 0.343 | 0.430 | 0.467 |
| 4.02 | 0.169 | 0.253 | 0.342 | 0.394 | 0.510 |
| 5.01 | 0.180 | 0.262 | 0.353 | 0.405 | 0.535 |
| 6.00 | 0.157 | 0.272 | 0.303 | 0.437 | 0.462 |
| 6.99 | 0.158 | 0.272 | 0.385 | 0.448 | 0.549 |
| 8.04 | 0.190 | 0.231 | 0.364 | 0.381 | 0.493 |

The mean squared displacement of Rb, in Å²:

| Time (ps) | 300 K | 400 K | 500 K | 575 K | 675 K |
| --- | --- | --- | --- | --- | --- |
| 0.05 | 0.021 | 0.029 | 0.038 | 0.040 | 0.049 |
| 0.10 | 0.073 | 0.102 | 0.133 | 0.140 | 0.172 |
| 0.15 | 0.137 | 0.193 | 0.253 | 0.266 | 0.330 |
| 0.20 | 0.194 | 0.276 | 0.363 | 0.386 | 0.481 |
| 0.30 | 0.251 | 0.364 | 0.488 | 0.531 | 0.674 |
| 0.50 | 0.248 | 0.364 | 0.521 | 0.595 | 0.761 |
| 0.79 | 0.284 | 0.379 | 0.592 | 0.695 | 0.884 |
| 1.24 | 0.254 | 0.324 | 0.551 | 0.684 | 0.863 |
| 1.98 | 0.301 | 0.391 | 0.628 | 0.781 | 0.968 |
| 3.03 | 0.349 | 0.384 | 0.642 | 0.791 | 1.041 |
| 4.02 | 0.384 | 0.401 | 0.750 | 0.830 | 1.108 |
| 5.01 | 0.400 | 0.420 | 0.823 | 0.829 | 1.131 |
| 6.00 | 0.402 | 0.420 | 0.837 | 0.859 | 1.164 |
| 6.99 | 0.417 | 0.435 | 0.898 | 0.944 | 1.150 |
| 8.04 | 0.440 | 0.433 | 0.916 | 0.830 | 1.228 |

The mean squared displacement of Au, in Å²:

| Time (ps) | 300 K | 400 K | 500 K | 575 K | 675 K |
| --- | --- | --- | --- | --- | --- |
| 0.05 | 0.009 | 0.013 | 0.017 | 0.018 | 0.023 |
| 0.10 | 0.033 | 0.048 | 0.062 | 0.066 | 0.084 |
| 0.15 | 0.067 | 0.098 | 0.126 | 0.135 | 0.173 |
| 0.20 | 0.106 | 0.155 | 0.201 | 0.216 | 0.278 |
| 0.30 | 0.179 | 0.266 | 0.347 | 0.380 | 0.493 |
| 0.50 | 0.244 | 0.378 | 0.503 | 0.580 | 0.770 |
| 0.79 | 0.208 | 0.323 | 0.459 | 0.555 | 0.767 |
| 1.24 | 0.187 | 0.309 | 0.454 | 0.512 | 0.708 |
| 1.98 | 0.218 | 0.366 | 0.496 | 0.574 | 0.743 |
| 3.03 | 0.240 | 0.348 | 0.476 | 0.574 | 0.717 |
| 4.02 | 0.234 | 0.363 | 0.470 | 0.573 | 0.748 |
| 5.01 | 0.258 | 0.383 | 0.477 | 0.614 | 0.774 |
| 6.00 | 0.263 | 0.372 | 0.491 | 0.597 | 0.737 |
| 6.99 | 0.269 | 0.372 | 0.487 | 0.641 | 0.768 |
| 8.04 | 0.268 | 0.387 | 0.548 | 0.662 | 0.774 |

U is the variance of an atom's position along one direction, for the atoms that kept to one site, with their mean position over each picosecond within 1 Å of it, and B = 8π²U is the thermal factor that diffraction would measure. Their errors are from the scatter among copies of one site, and from how far the run was off its temperature, and are doubled, since the copies don't move independently. The counts and the furthest move compare an atom's mean position in the last picosecond with that in the first, so they leave out vibration and fast turning. D is a sixth of the slope of the mean squared displacement, between a tenth and four tenths of the run. It is resolved if it's over three times its error, from resampling the atoms, and ten atoms went beyond 2 Å, or if it's over twice its error and five went beyond 6 Å. The element then diffuses if two went beyond 6 Å, and otherwise D is an upper limit. Short of that, it changes place if any atom went beyond 2 Å, and strays if over a quarter of its atoms didn't keep to one site. Otherwise it vibrates, off its site if half its atoms ended over 0.5 Å from any.

| T (K) | Element | Atoms | Kept one site | Median from a site (Å) | U (Å²) | B (Å²) | Over 2 Å | Over 6 Å | Furthest (Å) | D (cm²/s) | Verdict |
| --- | --- | --- | --- | --- | --- | --- | --- | --- | --- | --- | --- |
| 300 | H | 216 | 215 | 0.12 | 0.0347 ± 0.0008 | 2.74 ± 0.06 | 0 | 0 | 0.9 | not resolved | vibrates |
| 300 | Mg | 72 | 72 | 0.09 | 0.0155 ± 0.0003 | 1.22 ± 0.02 | 0 | 0 | 0.3 | not resolved | vibrates |
| 300 | K | 8 | 8 | 0.12 | 0.0278 ± 0.0021 | 2.20 ± 0.16 | 0 | 0 | 0.3 | not resolved | vibrates |
| 300 | Rb | 32 | 29 | 0.13 | 0.0399 ± 0.0038 | 3.15 ± 0.30 | 1 | 0 | 2.4 | not resolved | changes place |
| 300 | Au | 32 | 26 | 0.16 | 0.0365 ± 0.0061 | 2.88 ± 0.48 | 0 | 0 | 1.2 | not resolved | vibrates |
| 400 | H | 216 | 212 | 0.12 | 0.0485 ± 0.0013 | 3.83 ± 0.10 | 0 | 0 | 1.2 | not resolved | vibrates |
| 400 | Mg | 72 | 72 | 0.08 | 0.0215 ± 0.0007 | 1.70 ± 0.06 | 0 | 0 | 0.7 | not resolved | vibrates |
| 400 | K | 8 | 8 | 0.11 | 0.0434 ± 0.0037 | 3.43 ± 0.29 | 0 | 0 | 0.3 | not resolved | vibrates |
| 400 | Rb | 32 | 30 | 0.17 | 0.0565 ± 0.0022 | 4.46 ± 0.17 | 0 | 0 | 1.6 | not resolved | vibrates |
| 400 | Au | 32 | 26 | 0.13 | 0.0501 ± 0.0040 | 3.96 ± 0.31 | 0 | 0 | 1.1 | not resolved | vibrates |
| 500 | H | 216 | 210 | 0.14 | 0.0658 ± 0.0027 | 5.20 ± 0.22 | 0 | 0 | 1.1 | not resolved | vibrates |
| 500 | Mg | 72 | 71 | 0.09 | 0.0329 ± 0.0015 | 2.60 ± 0.12 | 0 | 0 | 0.6 | not resolved | vibrates |
| 500 | K | 8 | 8 | 0.16 | 0.0565 ± 0.0051 | 4.46 ± 0.40 | 0 | 0 | 0.4 | not resolved | vibrates |
| 500 | Rb | 32 | 29 | 0.25 | 0.0803 ± 0.0060 | 6.34 ± 0.47 | 1 | 0 | 2.7 | not resolved | changes place |
| 500 | Au | 32 | 25 | 0.24 | 0.0708 ± 0.0046 | 5.59 ± 0.37 | 0 | 0 | 1.2 | not resolved | vibrates |
| 575 | H | 216 | 201 | 0.18 | 0.0746 ± 0.0028 | 5.89 ± 0.22 | 4 | 0 | 3.1 | not resolved | changes place |
| 575 | Mg | 72 | 68 | 0.13 | 0.0366 ± 0.0016 | 2.89 ± 0.13 | 0 | 0 | 1.7 | not resolved | vibrates |
| 575 | K | 8 | 8 | 0.18 | 0.0704 ± 0.0078 | 5.56 ± 0.62 | 0 | 0 | 0.4 | not resolved | vibrates |
| 575 | Rb | 32 | 23 | 0.27 | 0.0872 ± 0.0056 | 6.88 ± 0.44 | 0 | 0 | 1.3 | not resolved | strays |
| 575 | Au | 32 | 23 | 0.26 | 0.0769 ± 0.0045 | 6.07 ± 0.36 | 1 | 0 | 2.3 | not resolved | changes place |
| 675 | H | 216 | 185 | 0.21 | 0.0870 ± 0.0025 | 6.87 ± 0.20 | 15 | 0 | 3.6 | at most 8.38e-7 ± 2.20e-7 | changes place |
| 675 | Mg | 72 | 67 | 0.12 | 0.0454 ± 0.0014 | 3.58 ± 0.11 | 1 | 0 | 2.4 | not resolved | changes place |
| 675 | K | 8 | 8 | 0.24 | 0.0857 ± 0.0078 | 6.76 ± 0.62 | 0 | 0 | 0.6 | not resolved | vibrates |
| 675 | Rb | 32 | 25 | 0.38 | 0.1163 ± 0.0080 | 9.18 ± 0.63 | 4 | 0 | 3.8 | not resolved | changes place |
| 675 | Au | 32 | 19 | 0.36 | 0.1009 ± 0.0073 | 7.97 ± 0.57 | 1 | 0 | 2.9 | not resolved | changes place |

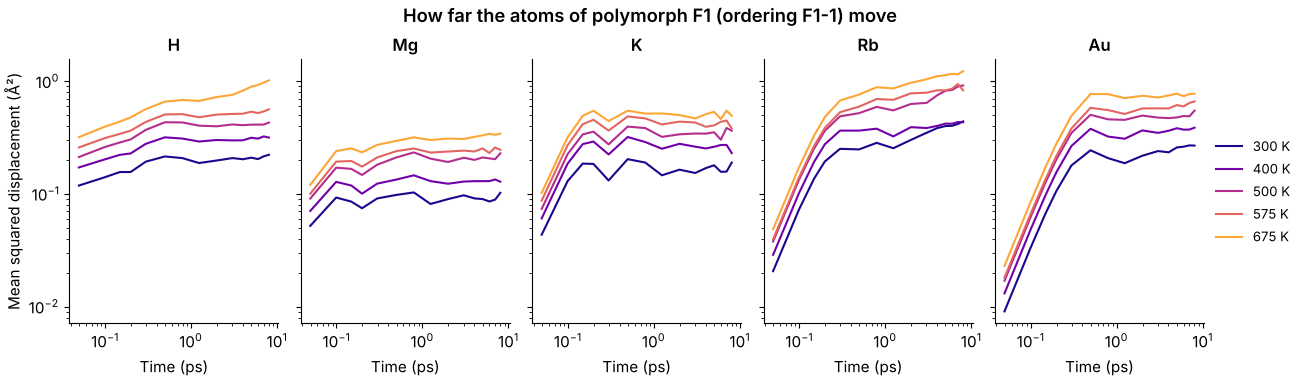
Each element's mean squared displacement against time in polymorph F1 (ordering F1-1), with no defects put in. A level line is bounded motion, such as vibration or a group's turning, and one that keeps rising is hopping, diffusion or the sliding of layers or chains.

#### Radial distributions

g(r) is the density of one element's atoms at a distance r from another's, over their mean density. It was gathered in the mean cell in steps of 0.05 Å, and is printed in steps of 0.1 Å from the first that isn't empty.

At 300 K:

| r (Å) | H–H | H–Mg | H–K | H–Rb | H–Au | Mg–Mg | Mg–K | Mg–Rb | Mg–Au | K–K | K–Rb | K–Au | Rb–Rb | Rb–Au | Au–Au |
| --- | --- | --- | --- | --- | --- | --- | --- | --- | --- | --- | --- | --- | --- | --- | --- |
| 1.55 | 0 | 0 | 0 | 0 | 2.89 | 0 | 0 | 0 | 0 | 0 | 0 | 0 | 0 | 0 | 0 |
| 1.65 | 0 | 0.05 | 0 | 0 | 10.39 | 0 | 0 | 0 | 0 | 0 | 0 | 0 | 0 | 0 | 0 |
| 1.75 | 0 | 1.39 | 0 | 0 | 2.19 | 0 | 0 | 0 | 0 | 0 | 0 | 0 | 0 | 0 | 0 |
| 1.85 | 0 | 6.83 | 0 | 0 | 0.44 | 0 | 0 | 0 | 0 | 0 | 0 | 0 | 0 | 0 | 0 |
| 1.95 | 0 | 11.24 | 0 | 0 | 0.10 | 0 | 0 | 0 | 0 | 0 | 0 | 0 | 0 | 0 | 0 |
| 2.05 | 0.01 | 7.45 | 0 | 0 | 0.07 | 0 | 0 | 0 | 0 | 0 | 0 | 0 | 0 | 0 | 0 |
| 2.15 | 0.01 | 2.64 | 0 | 0 | 0.03 | 0 | 0 | 0 | 0 | 0 | 0 | 0 | 0 | 0 | 0 |
| 2.25 | 0.12 | 0.73 | 0.04 | 0 | 0.06 | 0 | 0 | 0 | 0 | 0 | 0 | 0 | 0 | 0 | 0 |
| 2.35 | 0.43 | 0.17 | 0.23 | 0 | 0.08 | 0 | 0 | 0 | 0 | 0 | 0 | 0 | 0 | 0 | 0 |
| 2.45 | 1.21 | 0.04 | 1.12 | 0.12 | 0.07 | 0 | 0 | 0 | 0 | 0 | 0 | 0 | 0 | 0 | 0 |
| 2.55 | 1.95 | 0.01 | 2.92 | 0.53 | 0.16 | 0 | 0 | 0 | 0.06 | 0 | 0 | 0 | 0 | 0 | 0 |
| 2.65 | 2.30 | 0.01 | 4.13 | 1.58 | 0.20 | 0.03 | 0 | 0 | 0.39 | 0 | 0 | 0 | 0 | 0 | 0 |
| 2.75 | 2.75 | 0.02 | 3.70 | 2.53 | 0.26 | 0.59 | 0 | 0 | 0.45 | 0 | 0 | 0 | 0 | 0 | 0 |
| 2.85 | 3.16 | 0.03 | 2.86 | 2.83 | 0.31 | 3.79 | 0 | 0 | 0.31 | 0 | 0 | 0 | 0 | 0 | 0 |
| 2.95 | 2.87 | 0.06 | 1.79 | 2.60 | 0.39 | 6.87 | 0 | 0 | 0.64 | 0 | 0 | 0.07 | 0 | 0 | 0.04 |
| 3.05 | 2.01 | 0.10 | 1.20 | 1.95 | 0.51 | 5.34 | 0 | 0 | 1.04 | 0 | 0 | 0 | 0 | 0.03 | 0.28 |
| 3.15 | 1.29 | 0.20 | 0.85 | 1.41 | 0.58 | 3.59 | 0.06 | 0 | 1.50 | 0 | 0 | 1.65 | 0 | 0.71 | 0.93 |
| 3.25 | 1.06 | 0.41 | 0.54 | 1.08 | 0.82 | 1.82 | 0.19 | 0.01 | 1.29 | 0 | 0.06 | 3.59 | 0 | 2.27 | 0.96 |
| 3.35 | 0.63 | 0.90 | 0.45 | 0.86 | 0.82 | 1.56 | 0.72 | 0.12 | 1.05 | 0 | 0.29 | 6.66 | 0.09 | 5.08 | 1.28 |
| 3.45 | 0.43 | 1.76 | 0.25 | 0.60 | 0.93 | 2.93 | 1.49 | 0.25 | 0.58 | 0 | 0.82 | 8.65 | 0.14 | 6.29 | 1.35 |
| 3.55 | 0.43 | 2.12 | 0.19 | 0.54 | 0.86 | 3.61 | 1.89 | 0.83 | 0.60 | 0 | 1.04 | 8.01 | 0.41 | 7.21 | 1.15 |
| 3.65 | 0.51 | 1.84 | 0.18 | 0.49 | 0.88 | 2.80 | 2.54 | 1.23 | 0.46 | 0 | 1.08 | 4.53 | 0.52 | 6.57 | 0.81 |
| 3.75 | 0.74 | 1.24 | 0.19 | 0.52 | 0.93 | 1.33 | 2.63 | 1.38 | 0.55 | 0 | 1.50 | 3.46 | 0.91 | 4.86 | 0.72 |
| 3.85 | 1.01 | 0.84 | 0.20 | 0.52 | 0.99 | 0.56 | 2.30 | 1.25 | 0.79 | 0 | 2.34 | 1.24 | 1.48 | 3.74 | 0.55 |
| 3.95 | 1.00 | 0.61 | 0.33 | 0.68 | 1.12 | 0.10 | 1.79 | 1.30 | 1.03 | 0 | 2.77 | 1.43 | 1.64 | 2.06 | 0.54 |
| 4.05 | 0.79 | 0.61 | 0.59 | 0.77 | 1.10 | 0.02 | 1.58 | 1.20 | 1.04 | 0 | 3.28 | 0.92 | 2.00 | 1.06 | 0.84 |
| 4.15 | 0.55 | 0.53 | 0.78 | 0.78 | 1.05 | 0 | 1.80 | 1.56 | 1.17 | 0 | 3.16 | 0.69 | 1.58 | 0.71 | 0.89 |
| 4.25 | 0.49 | 0.67 | 1.20 | 0.86 | 1.08 | 0 | 1.74 | 1.69 | 1.03 | 0 | 2.87 | 0.54 | 1.53 | 0.35 | 1.45 |
| 4.35 | 0.47 | 1.13 | 1.20 | 0.97 | 1.01 | 0 | 1.95 | 1.88 | 0.97 | 0 | 1.52 | 0.62 | 1.98 | 0.30 | 1.72 |
| 4.45 | 0.51 | 2.02 | 1.22 | 0.94 | 1.04 | 0 | 1.88 | 1.62 | 0.92 | 0 | 2.25 | 0.30 | 1.90 | 0.10 | 1.49 |
| 4.55 | 0.61 | 2.69 | 1.38 | 0.87 | 0.95 | 0 | 1.51 | 1.52 | 0.95 | 0 | 1.61 | 0.13 | 1.90 | 0.09 | 1.33 |
| 4.65 | 0.84 | 2.56 | 1.45 | 0.91 | 1.11 | 0 | 0.99 | 1.33 | 1.05 | 0 | 1.52 | 0.12 | 1.60 | 0.05 | 1.15 |
| 4.75 | 1.21 | 1.75 | 1.44 | 0.99 | 0.98 | 0 | 0.61 | 1.05 | 0.86 | 0 | 0.87 | 0.09 | 1.07 | 0.04 | 0.96 |
| 4.85 | 1.63 | 0.93 | 1.46 | 1.09 | 0.98 | 0.01 | 0.20 | 0.92 | 0.71 | 0 | 0.81 | 0.03 | 0.70 | 0.01 | 0.47 |
| 4.95 | 1.88 | 0.53 | 1.32 | 1.17 | 1.03 | 0.13 | 0.20 | 0.74 | 0.65 | 0 | 0.91 | 0 | 0.72 | 0 | 0.47 |
| 5.05 | 1.78 | 0.37 | 1.20 | 1.25 | 1.04 | 0.62 | 0.08 | 0.64 | 0.77 | 0 | 0.79 | 0 | 0.62 | 0 | 0.47 |
| 5.15 | 1.44 | 0.44 | 0.87 | 1.29 | 1.05 | 1.27 | 0.17 | 0.65 | 0.85 | 0 | 0.72 | 0 | 0.81 | 0 | 0.53 |
| 5.25 | 1.13 | 0.61 | 0.63 | 1.18 | 1.06 | 1.50 | 0.25 | 0.68 | 0.93 | 0 | 1.12 | 0 | 1.04 | 0.01 | 0.53 |
| 5.35 | 0.95 | 0.75 | 0.66 | 1.05 | 0.99 | 1.75 | 0.38 | 0.78 | 1.20 | 0 | 1.17 | 0 | 0.97 | 0.02 | 0.72 |
| 5.45 | 0.87 | 0.75 | 0.81 | 0.93 | 1.08 | 1.92 | 0.63 | 0.96 | 1.18 | 0 | 2.12 | 0 | 1.24 | 0.05 | 1.00 |
| 5.55 | 0.90 | 0.65 | 1.08 | 0.81 | 1.09 | 1.82 | 0.70 | 1.12 | 1.18 | 0 | 1.47 | 0 | 1.07 | 0.06 | 0.98 |
| 5.65 | 0.88 | 0.58 | 1.22 | 0.80 | 1.14 | 1.31 | 0.68 | 1.28 | 1.12 | 0 | 1.38 | 0.02 | 1.37 | 0.05 | 1.36 |
| 5.75 | 0.89 | 0.53 | 1.07 | 0.81 | 1.23 | 1.30 | 0.62 | 1.56 | 0.93 | 0 | 0.89 | 0.10 | 0.99 | 0.09 | 1.29 |
| 5.85 | 0.87 | 0.57 | 0.96 | 0.83 | 1.31 | 1.53 | 0.46 | 1.52 | 0.99 | 0 | 0.84 | 0.25 | 1.04 | 0.18 | 1.32 |
| 5.95 | 0.79 | 0.70 | 0.86 | 0.96 | 1.34 | 1.13 | 0.55 | 1.45 | 1.02 | 0 | 0.69 | 0.48 | 0.89 | 0.21 | 1.17 |

At 400 K:

| r (Å) | H–H | H–Mg | H–K | H–Rb | H–Au | Mg–Mg | Mg–K | Mg–Rb | Mg–Au | K–K | K–Rb | K–Au | Rb–Rb | Rb–Au | Au–Au |
| --- | --- | --- | --- | --- | --- | --- | --- | --- | --- | --- | --- | --- | --- | --- | --- |
| 1.45 | 0 | 0 | 0 | 0 | 0.02 | 0 | 0 | 0 | 0 | 0 | 0 | 0 | 0 | 0 | 0 |
| 1.55 | 0 | 0 | 0 | 0 | 3.34 | 0 | 0 | 0 | 0 | 0 | 0 | 0 | 0 | 0 | 0 |
| 1.65 | 0 | 0.13 | 0 | 0 | 9.48 | 0 | 0 | 0 | 0 | 0 | 0 | 0 | 0 | 0 | 0 |
| 1.75 | 0 | 1.92 | 0 | 0 | 2.81 | 0 | 0 | 0 | 0 | 0 | 0 | 0 | 0 | 0 | 0 |
| 1.85 | 0 | 7.06 | 0 | 0 | 0.48 | 0 | 0 | 0 | 0 | 0 | 0 | 0 | 0 | 0 | 0 |
| 1.95 | 0 | 9.70 | 0 | 0 | 0.12 | 0 | 0 | 0 | 0 | 0 | 0 | 0 | 0 | 0 | 0 |
| 2.05 | 0.01 | 6.95 | 0 | 0 | 0.06 | 0 | 0 | 0 | 0 | 0 | 0 | 0 | 0 | 0 | 0 |
| 2.15 | 0.05 | 3.31 | 0 | 0 | 0.10 | 0 | 0 | 0 | 0 | 0 | 0 | 0 | 0 | 0 | 0 |
| 2.25 | 0.19 | 1.18 | 0.10 | 0.01 | 0.06 | 0 | 0 | 0 | 0 | 0 | 0 | 0 | 0 | 0 | 0 |
| 2.35 | 0.57 | 0.35 | 0.34 | 0.04 | 0.10 | 0 | 0 | 0 | 0 | 0 | 0 | 0 | 0 | 0 | 0 |
| 2.45 | 1.26 | 0.16 | 1.42 | 0.25 | 0.14 | 0 | 0 | 0 | 0.01 | 0 | 0 | 0 | 0 | 0 | 0 |
| 2.55 | 1.79 | 0.05 | 2.03 | 0.73 | 0.14 | 0 | 0 | 0 | 0.12 | 0 | 0 | 0 | 0 | 0 | 0 |
| 2.65 | 2.30 | 0.04 | 3.25 | 1.38 | 0.22 | 0.07 | 0 | 0 | 0.35 | 0 | 0 | 0 | 0 | 0 | 0 |
| 2.75 | 2.64 | 0.04 | 3.14 | 2.20 | 0.26 | 0.79 | 0 | 0 | 0.48 | 0 | 0 | 0 | 0 | 0 | 0 |
| 2.85 | 2.97 | 0.06 | 2.83 | 2.51 | 0.28 | 3.61 | 0 | 0 | 0.50 | 0 | 0 | 0 | 0 | 0 | 0 |
| 2.95 | 2.69 | 0.06 | 2.32 | 2.33 | 0.35 | 6.07 | 0 | 0 | 0.58 | 0 | 0 | 0.23 | 0 | 0.02 | 0.23 |
| 3.05 | 2.02 | 0.13 | 1.63 | 2.01 | 0.46 | 5.63 | 0 | 0 | 0.98 | 0 | 0 | 0.64 | 0 | 0.18 | 0.39 |
| 3.15 | 1.41 | 0.26 | 1.09 | 1.54 | 0.58 | 3.70 | 0.09 | 0.01 | 1.12 | 0 | 0.07 | 1.87 | 0.03 | 1.09 | 0.74 |
| 3.25 | 1.13 | 0.53 | 0.72 | 1.20 | 0.74 | 2.32 | 0.25 | 0.02 | 1.22 | 0 | 0.13 | 3.14 | 0 | 2.56 | 0.94 |
| 3.35 | 0.73 | 0.98 | 0.56 | 0.96 | 0.81 | 2.08 | 0.55 | 0.07 | 0.96 | 0 | 0.47 | 5.69 | 0.03 | 4.45 | 1.22 |
| 3.45 | 0.51 | 1.45 | 0.32 | 0.77 | 0.90 | 2.55 | 1.17 | 0.26 | 0.90 | 0 | 0.51 | 7.22 | 0.06 | 6.16 | 0.92 |
| 3.55 | 0.46 | 1.92 | 0.22 | 0.63 | 0.90 | 3.16 | 1.97 | 0.63 | 0.65 | 0 | 1.22 | 7.82 | 0.29 | 6.58 | 1.03 |
| 3.65 | 0.55 | 1.70 | 0.20 | 0.54 | 0.96 | 2.49 | 2.22 | 1.02 | 0.60 | 0 | 1.20 | 4.60 | 0.55 | 6.05 | 0.75 |
| 3.75 | 0.74 | 1.26 | 0.17 | 0.55 | 0.89 | 1.64 | 2.47 | 1.27 | 0.67 | 0 | 1.66 | 3.23 | 0.78 | 4.66 | 1.09 |
| 3.85 | 0.91 | 0.95 | 0.30 | 0.57 | 1.05 | 0.78 | 2.02 | 1.42 | 0.80 | 0 | 2.43 | 2.30 | 1.35 | 3.66 | 0.79 |
| 3.95 | 0.97 | 0.70 | 0.45 | 0.61 | 1.08 | 0.27 | 2.22 | 1.24 | 0.86 | 0 | 2.73 | 1.53 | 1.88 | 2.18 | 0.64 |
| 4.05 | 0.78 | 0.61 | 0.56 | 0.67 | 1.07 | 0.06 | 1.74 | 1.36 | 1.02 | 0 | 2.56 | 0.97 | 2.05 | 1.65 | 0.79 |
| 4.15 | 0.64 | 0.61 | 0.78 | 0.80 | 1.06 | 0.03 | 1.63 | 1.49 | 0.98 | 0 | 2.67 | 0.69 | 1.74 | 1.06 | 0.97 |
| 4.25 | 0.52 | 0.79 | 0.95 | 0.90 | 0.99 | 0.01 | 1.92 | 1.79 | 0.98 | 0 | 2.92 | 0.74 | 1.72 | 0.59 | 1.33 |
| 4.35 | 0.54 | 1.23 | 1.13 | 0.89 | 1.04 | 0.01 | 2.03 | 1.73 | 0.89 | 0 | 2.50 | 0.81 | 1.90 | 0.31 | 1.57 |
| 4.45 | 0.58 | 1.85 | 1.33 | 0.88 | 0.98 | 0 | 1.61 | 1.54 | 0.96 | 0 | 2.02 | 0.44 | 1.50 | 0.19 | 1.38 |
| 4.55 | 0.67 | 2.46 | 1.20 | 0.88 | 0.98 | 0 | 1.40 | 1.56 | 0.88 | 0 | 1.64 | 0.19 | 1.59 | 0.14 | 1.13 |
| 4.65 | 0.87 | 2.34 | 1.34 | 0.97 | 0.91 | 0.01 | 1.03 | 1.38 | 0.84 | 0 | 1.48 | 0.34 | 1.28 | 0.09 | 1.22 |
| 4.75 | 1.15 | 1.78 | 1.44 | 0.94 | 0.98 | 0.01 | 0.75 | 1.29 | 1.04 | 0 | 0.92 | 0.15 | 1.21 | 0.04 | 1.09 |
| 4.85 | 1.50 | 1.10 | 1.27 | 1.04 | 1.04 | 0.06 | 0.59 | 0.95 | 0.79 | 0 | 1.02 | 0 | 1.22 | 0.08 | 0.78 |
| 4.95 | 1.70 | 0.65 | 1.46 | 1.17 | 1.04 | 0.22 | 0.28 | 0.79 | 0.81 | 0 | 0.79 | 0 | 0.95 | 0.02 | 0.63 |
| 5.05 | 1.64 | 0.51 | 1.09 | 1.16 | 1.04 | 0.57 | 0.12 | 0.77 | 0.78 | 0 | 0.79 | 0.05 | 0.73 | 0.01 | 0.48 |
| 5.15 | 1.46 | 0.52 | 0.93 | 1.26 | 1.07 | 1.05 | 0.16 | 0.61 | 0.86 | 0 | 0.70 | 0 | 0.90 | 0.02 | 0.50 |
| 5.25 | 1.18 | 0.59 | 0.96 | 1.19 | 1.07 | 1.53 | 0.33 | 0.65 | 0.95 | 0 | 1.11 | 0 | 0.92 | 0.02 | 0.60 |
| 5.35 | 1.01 | 0.69 | 0.79 | 1.13 | 1.05 | 1.78 | 0.43 | 0.82 | 1.11 | 0 | 1.51 | 0.05 | 0.98 | 0.02 | 0.70 |
| 5.45 | 0.90 | 0.71 | 0.84 | 0.98 | 1.10 | 1.71 | 0.47 | 0.93 | 1.07 | 0 | 1.55 | 0.07 | 1.10 | 0.03 | 0.71 |
| 5.55 | 0.91 | 0.67 | 0.99 | 0.89 | 1.12 | 1.78 | 0.69 | 0.98 | 1.17 | 0 | 1.71 | 0.06 | 1.15 | 0.07 | 0.93 |
| 5.65 | 0.92 | 0.59 | 1.10 | 0.82 | 1.13 | 1.47 | 0.58 | 1.17 | 1.08 | 0 | 1.27 | 0.13 | 1.13 | 0.11 | 1.26 |
| 5.75 | 0.90 | 0.55 | 1.11 | 0.82 | 1.21 | 1.38 | 0.57 | 1.45 | 1.14 | 0 | 0.97 | 0.20 | 1.15 | 0.13 | 1.09 |
| 5.85 | 0.87 | 0.60 | 1.00 | 0.82 | 1.23 | 1.43 | 0.68 | 1.43 | 1.01 | 0 | 0.86 | 0.27 | 0.94 | 0.22 | 1.31 |
| 5.95 | 0.81 | 0.72 | 0.83 | 0.89 | 1.25 | 1.24 | 0.44 | 1.35 | 1.00 | 0 | 0.77 | 0.45 | 0.93 | 0.38 | 1.22 |

At 500 K:

| r (Å) | H–H | H–Mg | H–K | H–Rb | H–Au | Mg–Mg | Mg–K | Mg–Rb | Mg–Au | K–K | K–Rb | K–Au | Rb–Rb | Rb–Au | Au–Au |
| --- | --- | --- | --- | --- | --- | --- | --- | --- | --- | --- | --- | --- | --- | --- | --- |
| 1.45 | 0 | 0 | 0 | 0 | 0.08 | 0 | 0 | 0 | 0 | 0 | 0 | 0 | 0 | 0 | 0 |
| 1.55 | 0 | 0 | 0 | 0 | 3.72 | 0 | 0 | 0 | 0 | 0 | 0 | 0 | 0 | 0 | 0 |
| 1.65 | 0 | 0.23 | 0 | 0 | 8.63 | 0 | 0 | 0 | 0 | 0 | 0 | 0 | 0 | 0 | 0 |
| 1.75 | 0 | 2.53 | 0 | 0 | 2.97 | 0 | 0 | 0 | 0 | 0 | 0 | 0 | 0 | 0 | 0 |
| 1.85 | 0 | 7.10 | 0 | 0 | 0.54 | 0 | 0 | 0 | 0 | 0 | 0 | 0 | 0 | 0 | 0 |
| 1.95 | 0.01 | 8.39 | 0 | 0 | 0.26 | 0 | 0 | 0 | 0 | 0 | 0 | 0 | 0 | 0 | 0 |
| 2.05 | 0.02 | 6.41 | 0 | 0 | 0.12 | 0 | 0 | 0 | 0 | 0 | 0 | 0 | 0 | 0 | 0 |
| 2.15 | 0.07 | 3.42 | 0.08 | 0 | 0.10 | 0 | 0 | 0 | 0 | 0 | 0 | 0 | 0 | 0 | 0 |
| 2.25 | 0.23 | 1.52 | 0.14 | 0 | 0.13 | 0 | 0 | 0 | 0 | 0 | 0 | 0 | 0 | 0 | 0 |
| 2.35 | 0.66 | 0.66 | 0.44 | 0.09 | 0.15 | 0 | 0 | 0 | 0 | 0 | 0 | 0 | 0 | 0 | 0 |
| 2.45 | 1.23 | 0.25 | 1.67 | 0.39 | 0.17 | 0 | 0 | 0 | 0 | 0 | 0 | 0 | 0 | 0 | 0 |
| 2.55 | 1.87 | 0.11 | 2.43 | 0.89 | 0.20 | 0 | 0 | 0 | 0.10 | 0 | 0 | 0 | 0 | 0 | 0 |
| 2.65 | 2.30 | 0.06 | 2.82 | 1.59 | 0.23 | 0.16 | 0 | 0 | 0.22 | 0 | 0 | 0 | 0 | 0 | 0 |
| 2.75 | 2.62 | 0.07 | 2.84 | 1.98 | 0.30 | 0.85 | 0 | 0 | 0.45 | 0 | 0 | 0 | 0 | 0 | 0 |
| 2.85 | 2.59 | 0.06 | 2.58 | 2.30 | 0.32 | 2.90 | 0 | 0 | 0.61 | 0 | 0 | 0.08 | 0 | 0 | 0.04 |
| 2.95 | 2.38 | 0.10 | 2.28 | 2.15 | 0.37 | 5.42 | 0 | 0 | 0.77 | 0 | 0 | 0.30 | 0 | 0.11 | 0.15 |
| 3.05 | 1.97 | 0.18 | 1.60 | 2.07 | 0.49 | 5.57 | 0.03 | 0 | 1.01 | 0 | 0 | 0.71 | 0 | 0.43 | 0.54 |
| 3.15 | 1.58 | 0.27 | 0.86 | 1.43 | 0.55 | 4.13 | 0.06 | 0.01 | 1.16 | 0 | 0.07 | 2.21 | 0 | 1.30 | 0.67 |
| 3.25 | 1.24 | 0.56 | 0.81 | 1.20 | 0.64 | 2.91 | 0.25 | 0.04 | 1.06 | 0 | 0.13 | 4.22 | 0 | 2.47 | 0.73 |
| 3.35 | 0.80 | 0.99 | 0.62 | 0.92 | 0.75 | 2.58 | 0.74 | 0.20 | 1.04 | 0 | 0.12 | 5.69 | 0.03 | 4.90 | 0.80 |
| 3.45 | 0.57 | 1.31 | 0.40 | 0.81 | 0.85 | 2.39 | 1.22 | 0.42 | 0.96 | 0 | 0.50 | 6.95 | 0.30 | 5.71 | 1.23 |
| 3.55 | 0.54 | 1.66 | 0.27 | 0.62 | 0.83 | 2.39 | 1.52 | 0.56 | 0.70 | 0 | 1.16 | 6.88 | 0.43 | 5.70 | 1.48 |
| 3.65 | 0.58 | 1.64 | 0.24 | 0.57 | 0.93 | 2.37 | 1.66 | 1.05 | 0.83 | 0 | 1.19 | 4.05 | 0.62 | 5.57 | 1.02 |
| 3.75 | 0.81 | 1.27 | 0.32 | 0.58 | 0.94 | 1.59 | 2.46 | 1.29 | 0.84 | 0 | 2.08 | 3.85 | 0.97 | 4.56 | 1.00 |
| 3.85 | 0.86 | 1.00 | 0.36 | 0.58 | 1.06 | 0.91 | 2.09 | 1.36 | 0.78 | 0 | 2.73 | 3.02 | 1.41 | 3.56 | 0.72 |
| 3.95 | 0.90 | 0.77 | 0.35 | 0.64 | 1.14 | 0.40 | 2.18 | 1.42 | 0.86 | 0 | 2.00 | 1.45 | 1.64 | 2.49 | 0.94 |
| 4.05 | 0.80 | 0.69 | 0.63 | 0.71 | 1.06 | 0.21 | 2.20 | 1.57 | 0.90 | 0 | 2.81 | 1.18 | 1.89 | 1.69 | 1.14 |
| 4.15 | 0.66 | 0.70 | 0.76 | 0.78 | 1.11 | 0.07 | 1.86 | 1.63 | 0.84 | 0 | 2.67 | 0.70 | 1.49 | 1.33 | 1.28 |
| 4.25 | 0.58 | 0.89 | 0.92 | 0.79 | 0.96 | 0.04 | 1.90 | 1.61 | 0.92 | 0 | 2.39 | 0.63 | 1.77 | 0.60 | 1.03 |
| 4.35 | 0.55 | 1.26 | 1.02 | 0.98 | 1.05 | 0.02 | 1.99 | 1.63 | 0.92 | 0 | 2.91 | 0.49 | 1.71 | 0.33 | 1.29 |
| 4.45 | 0.59 | 1.79 | 1.22 | 0.89 | 0.96 | 0.02 | 1.42 | 1.40 | 0.91 | 0 | 1.88 | 0.27 | 1.41 | 0.30 | 1.16 |
| 4.55 | 0.70 | 2.17 | 1.36 | 0.93 | 1.00 | 0.02 | 1.29 | 1.49 | 0.75 | 0 | 2.00 | 0.26 | 1.41 | 0.14 | 1.24 |
| 4.65 | 0.87 | 2.06 | 1.22 | 0.99 | 1.00 | 0.02 | 1.15 | 1.36 | 0.76 | 0 | 1.42 | 0.12 | 1.16 | 0.15 | 0.91 |
| 4.75 | 1.15 | 1.75 | 1.49 | 1.06 | 0.98 | 0.02 | 0.75 | 1.06 | 0.83 | 0 | 1.56 | 0.09 | 0.99 | 0.11 | 0.77 |
| 4.85 | 1.41 | 1.21 | 1.32 | 1.11 | 1.05 | 0.08 | 0.45 | 0.91 | 0.81 | 0 | 1.27 | 0.03 | 1.12 | 0.06 | 0.59 |
| 4.95 | 1.55 | 0.84 | 1.33 | 1.16 | 1.01 | 0.26 | 0.36 | 0.84 | 0.81 | 0 | 1.03 | 0.03 | 0.99 | 0.02 | 0.71 |
| 5.05 | 1.59 | 0.61 | 1.15 | 1.18 | 1.04 | 0.59 | 0.30 | 0.76 | 0.90 | 0 | 0.89 | 0.03 | 0.78 | 0.03 | 0.61 |
| 5.15 | 1.40 | 0.61 | 1.02 | 1.21 | 1.03 | 1.17 | 0.27 | 0.75 | 0.89 | 0 | 1.13 | 0 | 0.83 | 0.06 | 0.54 |
| 5.25 | 1.22 | 0.59 | 0.94 | 1.14 | 1.05 | 1.43 | 0.18 | 0.82 | 0.96 | 0 | 0.97 | 0 | 1.07 | 0.04 | 0.65 |
| 5.35 | 1.07 | 0.66 | 0.90 | 1.06 | 1.12 | 1.64 | 0.35 | 0.88 | 0.95 | 0 | 1.37 | 0.05 | 0.95 | 0.06 | 0.82 |
| 5.45 | 1.00 | 0.69 | 1.06 | 1.03 | 1.14 | 1.60 | 0.52 | 0.96 | 0.99 | 0 | 1.10 | 0.04 | 1.02 | 0.07 | 1.02 |
| 5.55 | 0.92 | 0.66 | 0.97 | 0.93 | 1.14 | 1.49 | 0.55 | 1.20 | 1.17 | 0 | 1.15 | 0.09 | 1.04 | 0.10 | 0.89 |
| 5.65 | 0.89 | 0.60 | 1.05 | 0.90 | 1.14 | 1.44 | 0.47 | 1.19 | 1.17 | 0 | 1.08 | 0.17 | 1.01 | 0.15 | 1.24 |
| 5.75 | 0.88 | 0.57 | 1.03 | 0.85 | 1.15 | 1.35 | 0.58 | 1.29 | 1.17 | 0 | 0.89 | 0.32 | 0.98 | 0.22 | 1.17 |
| 5.85 | 0.85 | 0.59 | 0.96 | 0.86 | 1.19 | 1.37 | 0.83 | 1.38 | 1.19 | 0 | 0.92 | 0.27 | 1.06 | 0.26 | 1.21 |
| 5.95 | 0.81 | 0.68 | 0.91 | 0.92 | 1.17 | 1.32 | 0.85 | 1.39 | 1.05 | 0 | 0.79 | 0.45 | 0.69 | 0.37 | 1.21 |

At 575 K:

| r (Å) | H–H | H–Mg | H–K | H–Rb | H–Au | Mg–Mg | Mg–K | Mg–Rb | Mg–Au | K–K | K–Rb | K–Au | Rb–Rb | Rb–Au | Au–Au |
| --- | --- | --- | --- | --- | --- | --- | --- | --- | --- | --- | --- | --- | --- | --- | --- |
| 1.45 | 0 | 0 | 0 | 0 | 0.09 | 0 | 0 | 0 | 0 | 0 | 0 | 0 | 0 | 0 | 0 |
| 1.55 | 0 | 0.01 | 0 | 0 | 3.50 | 0 | 0 | 0 | 0 | 0 | 0 | 0 | 0 | 0 | 0 |
| 1.65 | 0 | 0.31 | 0 | 0 | 8.69 | 0 | 0 | 0 | 0 | 0 | 0 | 0 | 0 | 0 | 0 |
| 1.75 | 0 | 2.66 | 0 | 0 | 3.24 | 0 | 0 | 0 | 0 | 0 | 0 | 0 | 0 | 0 | 0 |
| 1.85 | 0 | 6.77 | 0 | 0 | 0.54 | 0 | 0 | 0 | 0 | 0 | 0 | 0 | 0 | 0 | 0 |
| 1.95 | 0.01 | 8.34 | 0 | 0 | 0.25 | 0 | 0 | 0 | 0 | 0 | 0 | 0 | 0 | 0 | 0 |
| 2.05 | 0.02 | 6.29 | 0 | 0 | 0.09 | 0 | 0 | 0 | 0 | 0 | 0 | 0 | 0 | 0 | 0 |
| 2.15 | 0.06 | 3.48 | 0.08 | 0 | 0.12 | 0 | 0 | 0 | 0 | 0 | 0 | 0 | 0 | 0 | 0 |
| 2.25 | 0.28 | 1.59 | 0.23 | 0.02 | 0.08 | 0 | 0 | 0 | 0 | 0 | 0 | 0 | 0 | 0 | 0 |
| 2.35 | 0.63 | 0.69 | 0.77 | 0.13 | 0.12 | 0 | 0 | 0 | 0 | 0 | 0 | 0 | 0 | 0 | 0 |
| 2.45 | 1.28 | 0.34 | 1.36 | 0.43 | 0.16 | 0 | 0 | 0 | 0.02 | 0 | 0 | 0 | 0 | 0 | 0 |
| 2.55 | 1.89 | 0.16 | 1.93 | 0.91 | 0.22 | 0.01 | 0 | 0 | 0.10 | 0 | 0 | 0 | 0 | 0 | 0 |
| 2.65 | 2.24 | 0.11 | 3.02 | 1.58 | 0.22 | 0.12 | 0 | 0 | 0.29 | 0 | 0 | 0 | 0 | 0 | 0 |
| 2.75 | 2.40 | 0.07 | 3.05 | 2.05 | 0.27 | 0.96 | 0 | 0 | 0.45 | 0 | 0 | 0 | 0 | 0 | 0.13 |
| 2.85 | 2.51 | 0.09 | 2.24 | 2.17 | 0.33 | 2.97 | 0 | 0 | 0.65 | 0 | 0 | 0 | 0 | 0 | 0.08 |
| 2.95 | 2.40 | 0.11 | 1.94 | 2.02 | 0.42 | 5.16 | 0 | 0 | 0.86 | 0 | 0 | 0.23 | 0 | 0.10 | 0.23 |
| 3.05 | 1.98 | 0.16 | 1.22 | 1.86 | 0.48 | 4.92 | 0.03 | 0 | 0.97 | 0 | 0 | 0.43 | 0 | 0.45 | 0.51 |
| 3.15 | 1.59 | 0.31 | 1.15 | 1.43 | 0.56 | 4.05 | 0.21 | 0.02 | 0.94 | 0 | 0 | 2.23 | 0 | 1.37 | 1.22 |
| 3.25 | 1.33 | 0.56 | 1.01 | 1.19 | 0.67 | 3.06 | 0.31 | 0.04 | 1.06 | 0 | 0.19 | 4.33 | 0.10 | 2.82 | 1.08 |
| 3.35 | 0.90 | 0.91 | 0.68 | 0.99 | 0.69 | 2.59 | 0.70 | 0.15 | 1.09 | 0 | 0.30 | 5.76 | 0.15 | 4.48 | 1.14 |
| 3.45 | 0.58 | 1.31 | 0.49 | 0.81 | 0.80 | 2.69 | 0.88 | 0.43 | 0.85 | 0 | 0.28 | 5.77 | 0.09 | 5.68 | 0.96 |
| 3.55 | 0.56 | 1.58 | 0.44 | 0.74 | 0.87 | 2.40 | 1.59 | 0.71 | 0.71 | 0 | 0.69 | 5.93 | 0.43 | 5.85 | 0.72 |
| 3.65 | 0.64 | 1.58 | 0.28 | 0.63 | 0.99 | 2.28 | 2.02 | 1.04 | 0.77 | 0 | 1.36 | 5.58 | 0.66 | 5.22 | 0.73 |
| 3.75 | 0.73 | 1.34 | 0.40 | 0.66 | 0.91 | 1.60 | 1.98 | 1.26 | 0.81 | 0 | 1.24 | 3.50 | 0.67 | 4.59 | 0.77 |
| 3.85 | 0.85 | 1.06 | 0.38 | 0.64 | 1.06 | 1.04 | 2.02 | 1.43 | 0.81 | 0 | 1.77 | 2.50 | 1.29 | 3.48 | 0.79 |
| 3.95 | 0.85 | 0.80 | 0.48 | 0.64 | 1.03 | 0.53 | 2.15 | 1.64 | 0.81 | 0 | 3.06 | 1.78 | 1.53 | 2.38 | 0.69 |
| 4.05 | 0.80 | 0.66 | 0.49 | 0.77 | 1.06 | 0.22 | 2.23 | 1.46 | 0.82 | 0 | 3.12 | 1.48 | 1.71 | 1.70 | 0.98 |
| 4.15 | 0.69 | 0.66 | 0.85 | 0.80 | 1.07 | 0.11 | 1.97 | 1.55 | 0.93 | 0 | 2.70 | 0.98 | 1.66 | 1.09 | 1.37 |
| 4.25 | 0.63 | 0.90 | 1.04 | 0.82 | 1.06 | 0.04 | 1.86 | 1.50 | 0.87 | 0 | 3.16 | 0.93 | 1.83 | 0.95 | 1.29 |
| 4.35 | 0.55 | 1.30 | 1.00 | 0.84 | 0.98 | 0.04 | 1.74 | 1.44 | 0.83 | 0 | 2.67 | 0.36 | 1.71 | 0.54 | 1.28 |
| 4.45 | 0.59 | 1.70 | 1.22 | 0.93 | 0.97 | 0.05 | 1.80 | 1.54 | 0.76 | 0 | 1.71 | 0.27 | 1.50 | 0.35 | 0.92 |
| 4.55 | 0.74 | 1.98 | 1.28 | 0.91 | 1.00 | 0.04 | 1.23 | 1.41 | 0.85 | 0 | 2.21 | 0.39 | 1.14 | 0.29 | 1.30 |
| 4.65 | 0.89 | 2.10 | 1.35 | 1.04 | 0.99 | 0.05 | 0.90 | 1.28 | 0.86 | 0 | 1.53 | 0.06 | 1.38 | 0.18 | 1.22 |
| 4.75 | 1.12 | 1.74 | 1.43 | 1.02 | 1.06 | 0.09 | 0.97 | 1.19 | 0.86 | 0 | 1.61 | 0.21 | 1.15 | 0.13 | 0.88 |
| 4.85 | 1.34 | 1.29 | 1.27 | 1.08 | 0.98 | 0.16 | 0.61 | 0.92 | 0.87 | 0 | 1.23 | 0.11 | 1.06 | 0.04 | 0.96 |
| 4.95 | 1.45 | 0.92 | 1.21 | 1.20 | 1.01 | 0.30 | 0.37 | 0.93 | 0.72 | 0 | 1.01 | 0.05 | 0.92 | 0.10 | 0.69 |
| 5.05 | 1.52 | 0.68 | 1.11 | 1.18 | 0.99 | 0.59 | 0.46 | 0.88 | 0.77 | 0 | 0.76 | 0.03 | 1.08 | 0.03 | 0.70 |
| 5.15 | 1.43 | 0.59 | 1.04 | 1.15 | 1.09 | 1.02 | 0.21 | 0.88 | 0.94 | 0 | 1.07 | 0.03 | 0.85 | 0.04 | 0.47 |
| 5.25 | 1.26 | 0.59 | 0.93 | 1.11 | 1.11 | 1.34 | 0.34 | 0.94 | 1.05 | 0 | 1.03 | 0 | 0.87 | 0.09 | 0.76 |
| 5.35 | 1.11 | 0.69 | 0.87 | 1.11 | 1.06 | 1.55 | 0.29 | 0.90 | 1.17 | 0 | 1.22 | 0.02 | 1.00 | 0.05 | 0.79 |
| 5.45 | 0.99 | 0.67 | 0.88 | 1.00 | 1.07 | 1.63 | 0.45 | 0.93 | 1.16 | 0 | 1.29 | 0.04 | 0.95 | 0.03 | 0.93 |
| 5.55 | 0.92 | 0.66 | 0.98 | 0.98 | 1.16 | 1.60 | 0.61 | 1.07 | 1.13 | 0 | 1.09 | 0.04 | 0.95 | 0.07 | 1.04 |
| 5.65 | 0.91 | 0.61 | 0.95 | 0.92 | 1.10 | 1.38 | 0.56 | 1.22 | 1.08 | 0 | 0.89 | 0.08 | 1.00 | 0.13 | 1.09 |
| 5.75 | 0.89 | 0.60 | 0.97 | 0.90 | 1.20 | 1.40 | 0.72 | 1.19 | 1.11 | 0 | 0.77 | 0.25 | 0.92 | 0.20 | 1.20 |
| 5.85 | 0.87 | 0.63 | 0.95 | 0.88 | 1.21 | 1.39 | 0.58 | 1.19 | 1.13 | 0 | 0.84 | 0.35 | 0.85 | 0.21 | 1.18 |
| 5.95 | 0.85 | 0.69 | 0.99 | 0.90 | 1.21 | 1.19 | 0.84 | 1.34 | 1.19 | 0 | 0.93 | 0.57 | 0.86 | 0.47 | 1.04 |

At 675 K:

| r (Å) | H–H | H–Mg | H–K | H–Rb | H–Au | Mg–Mg | Mg–K | Mg–Rb | Mg–Au | K–K | K–Rb | K–Au | Rb–Rb | Rb–Au | Au–Au |
| --- | --- | --- | --- | --- | --- | --- | --- | --- | --- | --- | --- | --- | --- | --- | --- |
| 1.45 | 0 | 0 | 0 | 0 | 0.14 | 0 | 0 | 0 | 0 | 0 | 0 | 0 | 0 | 0 | 0 |
| 1.55 | 0 | 0.01 | 0 | 0 | 3.46 | 0 | 0 | 0 | 0 | 0 | 0 | 0 | 0 | 0 | 0 |
| 1.65 | 0 | 0.49 | 0 | 0 | 8.16 | 0 | 0 | 0 | 0 | 0 | 0 | 0 | 0 | 0 | 0 |
| 1.75 | 0 | 3.14 | 0 | 0 | 3.52 | 0 | 0 | 0 | 0 | 0 | 0 | 0 | 0 | 0 | 0 |
| 1.85 | 0 | 6.69 | 0 | 0 | 0.71 | 0 | 0 | 0 | 0 | 0 | 0 | 0 | 0 | 0 | 0 |
| 1.95 | 0.01 | 7.72 | 0 | 0 | 0.23 | 0 | 0 | 0 | 0 | 0 | 0 | 0 | 0 | 0 | 0 |
| 2.05 | 0.05 | 5.85 | 0.02 | 0 | 0.14 | 0 | 0 | 0 | 0 | 0 | 0 | 0 | 0 | 0 | 0 |
| 2.15 | 0.13 | 3.63 | 0.15 | 0 | 0.13 | 0 | 0 | 0 | 0 | 0 | 0 | 0 | 0 | 0 | 0 |
| 2.25 | 0.34 | 1.85 | 0.42 | 0.05 | 0.21 | 0 | 0 | 0 | 0 | 0 | 0 | 0 | 0 | 0 | 0 |
| 2.35 | 0.77 | 0.82 | 0.62 | 0.18 | 0.16 | 0 | 0 | 0 | 0 | 0 | 0 | 0 | 0 | 0 | 0 |
| 2.45 | 1.28 | 0.44 | 1.46 | 0.44 | 0.21 | 0 | 0 | 0 | 0.04 | 0 | 0 | 0 | 0 | 0 | 0 |
| 2.55 | 1.70 | 0.22 | 2.25 | 0.94 | 0.19 | 0 | 0 | 0 | 0.10 | 0 | 0 | 0 | 0 | 0 | 0 |
| 2.65 | 2.21 | 0.11 | 2.62 | 1.60 | 0.24 | 0.22 | 0 | 0 | 0.16 | 0 | 0 | 0 | 0 | 0 | 0 |
| 2.75 | 2.46 | 0.11 | 2.48 | 1.97 | 0.28 | 1.12 | 0 | 0 | 0.39 | 0 | 0 | 0 | 0 | 0.02 | 0.09 |
| 2.85 | 2.43 | 0.14 | 2.32 | 1.94 | 0.30 | 2.71 | 0 | 0 | 0.59 | 0 | 0 | 0.17 | 0 | 0.08 | 0.17 |
| 2.95 | 2.37 | 0.15 | 2.39 | 1.89 | 0.33 | 4.76 | 0 | 0 | 0.73 | 0 | 0 | 0.15 | 0 | 0.20 | 0.35 |
| 3.05 | 1.97 | 0.23 | 1.34 | 1.72 | 0.50 | 4.81 | 0 | 0 | 0.99 | 0 | 0.07 | 0.95 | 0 | 0.66 | 0.55 |
| 3.15 | 1.60 | 0.34 | 1.40 | 1.48 | 0.56 | 4.26 | 0.27 | 0.03 | 1.10 | 0 | 0.14 | 2.46 | 0 | 1.68 | 0.99 |
| 3.25 | 1.33 | 0.58 | 0.63 | 1.24 | 0.67 | 3.48 | 0.60 | 0.09 | 1.05 | 0 | 0.07 | 4.46 | 0.03 | 2.49 | 0.77 |
| 3.35 | 0.96 | 0.91 | 0.75 | 1.06 | 0.67 | 3.08 | 0.48 | 0.20 | 1.01 | 0 | 0.30 | 5.58 | 0.15 | 4.05 | 0.88 |
| 3.45 | 0.67 | 1.24 | 0.50 | 0.91 | 0.78 | 2.67 | 1.24 | 0.44 | 0.90 | 0 | 0.62 | 5.72 | 0.23 | 5.18 | 0.89 |
| 3.55 | 0.59 | 1.52 | 0.48 | 0.73 | 0.90 | 2.51 | 1.78 | 0.75 | 0.86 | 0 | 0.65 | 4.77 | 0.51 | 5.21 | 0.65 |
| 3.65 | 0.64 | 1.45 | 0.36 | 0.66 | 0.97 | 2.03 | 1.86 | 0.86 | 0.88 | 0 | 1.33 | 4.82 | 0.80 | 5.28 | 0.64 |
| 3.75 | 0.73 | 1.37 | 0.37 | 0.65 | 1.00 | 1.58 | 2.15 | 1.28 | 0.80 | 0 | 1.02 | 3.15 | 0.82 | 4.69 | 1.00 |
| 3.85 | 0.83 | 1.09 | 0.36 | 0.59 | 1.01 | 1.06 | 2.08 | 1.19 | 0.76 | 0 | 2.07 | 2.86 | 1.22 | 3.52 | 0.83 |
| 3.95 | 0.87 | 0.87 | 0.50 | 0.66 | 1.03 | 0.51 | 2.16 | 1.42 | 0.86 | 0 | 2.18 | 2.36 | 1.51 | 2.43 | 1.18 |
| 4.05 | 0.78 | 0.75 | 0.61 | 0.74 | 1.07 | 0.27 | 2.12 | 1.51 | 0.79 | 0 | 2.62 | 2.12 | 1.49 | 1.92 | 1.17 |
| 4.15 | 0.69 | 0.75 | 0.74 | 0.79 | 1.06 | 0.13 | 1.83 | 1.46 | 0.82 | 0 | 2.85 | 1.03 | 1.92 | 1.36 | 1.15 |
| 4.25 | 0.61 | 0.92 | 1.01 | 0.81 | 1.00 | 0.08 | 1.57 | 1.53 | 0.79 | 0 | 2.19 | 0.90 | 1.66 | 1.04 | 1.20 |
| 4.35 | 0.59 | 1.22 | 0.95 | 0.84 | 1.00 | 0.02 | 1.89 | 1.47 | 0.91 | 0 | 2.70 | 0.65 | 1.55 | 0.72 | 1.06 |
| 4.45 | 0.65 | 1.67 | 1.14 | 0.93 | 0.92 | 0.03 | 1.45 | 1.45 | 0.94 | 0 | 2.06 | 0.48 | 1.84 | 0.52 | 1.08 |
| 4.55 | 0.72 | 1.89 | 1.18 | 0.94 | 0.96 | 0.04 | 1.14 | 1.39 | 0.85 | 0 | 1.52 | 0.20 | 1.69 | 0.35 | 1.06 |
| 4.65 | 0.92 | 1.97 | 1.25 | 0.94 | 1.03 | 0.02 | 1.14 | 1.25 | 0.79 | 0 | 1.58 | 0.28 | 1.37 | 0.24 | 1.17 |
| 4.75 | 1.11 | 1.72 | 1.48 | 1.01 | 0.98 | 0.05 | 0.95 | 1.19 | 0.86 | 0 | 1.21 | 0.09 | 1.01 | 0.12 | 0.85 |
| 4.85 | 1.31 | 1.34 | 1.23 | 1.10 | 1.03 | 0.13 | 0.69 | 1.16 | 0.83 | 0 | 1.01 | 0.03 | 1.21 | 0.09 | 0.94 |
| 4.95 | 1.42 | 1.01 | 1.18 | 1.12 | 1.01 | 0.32 | 0.42 | 0.86 | 0.94 | 0 | 1.19 | 0.06 | 1.08 | 0.06 | 0.71 |
| 5.05 | 1.43 | 0.75 | 1.15 | 1.14 | 1.01 | 0.56 | 0.55 | 0.80 | 0.86 | 0 | 1.50 | 0.03 | 0.97 | 0.07 | 0.69 |
| 5.15 | 1.38 | 0.68 | 1.12 | 1.17 | 1.05 | 0.93 | 0.32 | 0.81 | 0.94 | 0 | 0.90 | 0.05 | 0.86 | 0.05 | 0.58 |
| 5.25 | 1.25 | 0.67 | 1.00 | 1.13 | 1.11 | 1.31 | 0.39 | 0.83 | 0.95 | 0 | 1.19 | 0.07 | 0.91 | 0.07 | 0.75 |
| 5.35 | 1.12 | 0.67 | 1.07 | 1.15 | 1.06 | 1.48 | 0.25 | 0.93 | 0.99 | 0 | 1.14 | 0.02 | 1.00 | 0.09 | 0.89 |
| 5.45 | 1.06 | 0.65 | 1.01 | 1.00 | 1.09 | 1.52 | 0.51 | 0.95 | 1.07 | 0 | 1.33 | 0.07 | 0.92 | 0.12 | 0.84 |
| 5.55 | 0.95 | 0.63 | 0.98 | 1.01 | 1.16 | 1.61 | 0.56 | 1.00 | 1.06 | 0 | 1.11 | 0.11 | 1.06 | 0.10 | 0.91 |
| 5.65 | 0.91 | 0.65 | 0.98 | 0.92 | 1.14 | 1.52 | 0.56 | 1.12 | 1.24 | 0 | 1.18 | 0.17 | 1.08 | 0.14 | 1.04 |
| 5.75 | 0.90 | 0.58 | 0.90 | 0.97 | 1.17 | 1.41 | 0.72 | 1.12 | 1.16 | 0 | 1.03 | 0.50 | 0.99 | 0.21 | 1.08 |
| 5.85 | 0.88 | 0.59 | 0.92 | 0.95 | 1.13 | 1.35 | 0.65 | 1.33 | 1.04 | 0 | 1.05 | 0.46 | 0.89 | 0.32 | 1.22 |
| 5.95 | 0.84 | 0.69 | 0.86 | 0.97 | 1.22 | 1.27 | 0.85 | 1.31 | 1.14 | 0 | 1.02 | 0.42 | 0.79 | 0.43 | 1.23 |

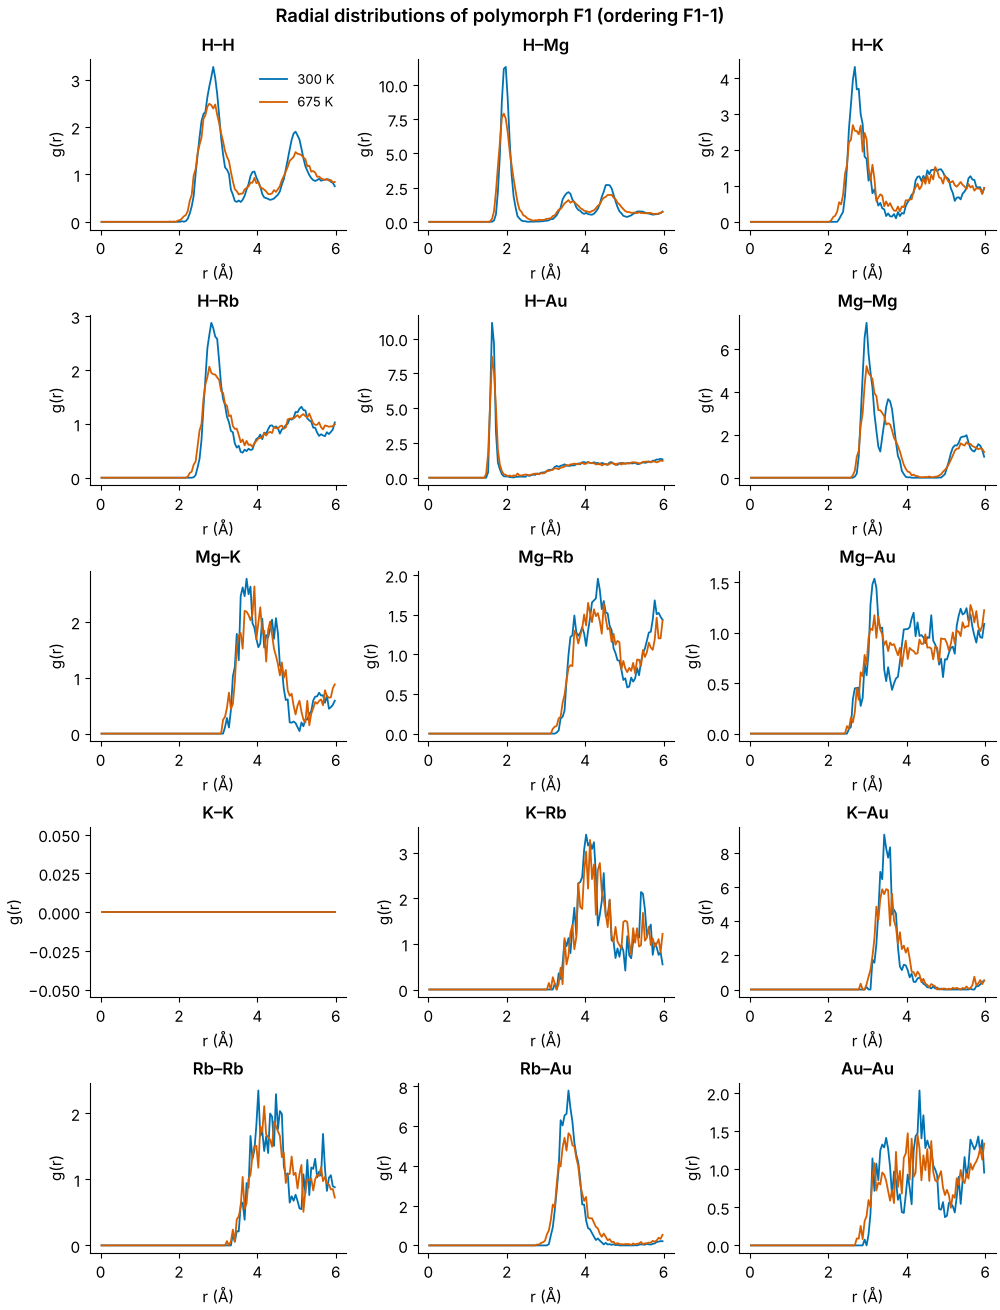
The radial distribution of each pair of elements in polymorph F1 (ordering F1-1), at 300 and 675 K.

The number of neighbours is the integral of 4πr²ρ g(r) out to the minimum after the first peak, on the finer steps. A peak under 0.8 doesn't count, and a pair is left out unless g(r), smoothed, then falls to under 1 and under 0.6 of the peak within the range gathered.

| T (K) | Pair | Peak (Å) | Height | Minimum (Å) | Of the second round the first | Of the first round the second |
| --- | --- | --- | --- | --- | --- | --- |
| 300 | H–H | 2.88 | 3.3 | 3.55 | 8.33 | 8.33 |
| 400 | H–H | 2.83 | 3.0 | 3.55 | 8.23 | 8.23 |
| 500 | H–H | 2.73 | 2.6 | 3.60 | 8.39 | 8.39 |
| 575 | H–H | 2.88 | 2.5 | 4.40 | 12.72 | 12.72 |
| 675 | H–H | 2.78 | 2.5 | 4.35 | 12.40 | 12.40 |
| 300 | H–Mg | 1.98 | 11.3 | 2.65 | 1.96 | 5.89 |
| 400 | H–Mg | 1.93 | 9.8 | 2.65 | 1.96 | 5.89 |
| 500 | H–Mg | 1.93 | 8.7 | 2.75 | 1.97 | 5.92 |
| 575 | H–Mg | 1.93 | 8.7 | 2.80 | 1.97 | 5.91 |
| 675 | H–Mg | 1.93 | 7.9 | 2.75 | 1.97 | 5.90 |
| 300 | H–K | 2.68 | 4.3 | 3.65 | 0.29 | 7.91 |
| 400 | H–K | 2.68 | 3.7 | 3.70 | 0.29 | 7.94 |
| 500 | H–K | 2.73 | 3.2 | 3.65 | 0.29 | 7.82 |
| 575 | H–K | 2.73 | 3.4 | 3.65 | 0.29 | 7.70 |
| 675 | H–K | 2.62 | 2.7 | 3.75 | 0.29 | 7.94 |
| 300 | H–Rb | 2.83 | 2.9 | 3.65 | 1.10 | 7.43 |
| 400 | H–Rb | 2.88 | 2.6 | 3.70 | 1.12 | 7.56 |
| 500 | H–Rb | 2.83 | 2.3 | 3.80 | 1.17 | 7.89 |
| 575 | H–Rb | 2.83 | 2.2 | 3.90 | 1.23 | 8.32 |
| 675 | H–Rb | 2.78 | 2.1 | 3.90 | 1.20 | 8.12 |
| 300 | H–Au | 1.62 | 11.1 | 2.20 | 0.32 | 2.19 |
| 400 | H–Au | 1.62 | 10.4 | 2.25 | 0.33 | 2.21 |
| 500 | H–Au | 1.62 | 9.6 | 2.20 | 0.33 | 2.22 |
| 575 | H–Au | 1.62 | 9.3 | 2.15 | 0.33 | 2.19 |
| 675 | H–Au | 1.62 | 8.7 | 2.15 | 0.32 | 2.17 |
| 500 | Mg–Mg | 3.03 | 5.9 | 4.45 | 5.99 | 5.99 |
| 575 | Mg–Mg | 2.98 | 5.3 | 4.35 | 5.94 | 5.94 |
| 675 | Mg–Mg | 2.98 | 5.2 | 4.45 | 5.98 | 5.98 |
| 300 | Mg–K | 3.73 | 2.8 | 5.10 | 0.78 | 7.02 |
| 400 | Mg–K | 3.73 | 2.6 | 5.10 | 0.78 | 7.00 |
| 500 | Mg–K | 3.78 | 2.6 | 5.25 | 0.79 | 7.14 |
| 575 | Mg–K | 3.93 | 2.3 | 5.20 | 0.79 | 7.10 |
| 675 | Mg–K | 3.93 | 2.6 | 5.25 | 0.80 | 7.18 |
| 400 | Mg–Rb | 4.28 | 1.8 | 5.20 | 2.86 | 6.43 |
| 500 | Mg–Rb | 4.17 | 1.7 | 5.15 | 2.79 | 6.28 |
| 575 | Mg–Rb | 3.98 | 1.7 | 5.10 | 2.72 | 6.12 |
| 675 | Mg–Rb | 4.08 | 1.6 | 5.15 | 2.71 | 6.09 |
| 300 | Mg–Au | 3.18 | 1.5 | 3.70 | 0.62 | 1.40 |
| 400 | Mg–Au | 3.12 | 1.3 | 3.70 | 0.63 | 1.41 |
| 300 | K–Rb | 4.03 | 3.4 | 5.05 | 3.71 | 0.93 |
| 400 | K–Rb | 4.23 | 3.1 | 5.10 | 3.78 | 0.95 |
| 500 | K–Rb | 4.03 | 3.5 | 5.10 | 4.00 | 1.00 |
| 575 | K–Rb | 4.03 | 3.2 | 5.05 | 3.87 | 0.97 |
| 300 | K–Au | 3.43 | 9.1 | 5.05 | 4.00 | 1.00 |
| 400 | K–Au | 3.58 | 8.0 | 5.25 | 4.00 | 1.00 |
| 500 | K–Au | 3.43 | 7.9 | 5.20 | 4.00 | 1.00 |
| 575 | K–Au | 3.62 | 6.8 | 5.30 | 4.00 | 1.00 |
| 675 | K–Au | 3.48 | 5.9 | 5.05 | 4.00 | 1.00 |
| 400 | Rb–Rb | 4.08 | 2.1 | 5.10 | 2.82 | 2.82 |
| 500 | Rb–Rb | 4.28 | 2.0 | 5.10 | 2.70 | 2.70 |
| 675 | Rb–Rb | 4.17 | 2.1 | 5.20 | 2.95 | 2.95 |
| 300 | Rb–Au | 3.58 | 7.8 | 5.00 | 4.00 | 4.00 |
| 400 | Rb–Au | 3.48 | 7.3 | 5.10 | 4.00 | 4.00 |
| 500 | Rb–Au | 3.48 | 6.5 | 5.00 | 3.99 | 3.99 |
| 575 | Rb–Au | 3.48 | 6.3 | 5.45 | 4.04 | 4.04 |
| 675 | Rb–Au | 3.58 | 5.6 | 5.20 | 4.02 | 4.02 |
| 300 | Au–Au | 3.48 | 1.4 | 3.90 | 0.71 | 0.71 |
| 500 | Au–Au | 3.58 | 1.5 | 3.85 | 0.69 | 0.69 |
| 675 | Au–Au | 4.03 | 1.5 | 5.15 | 2.41 | 2.41 |

#### Vibrational spectra

Each element's spectrum is the power of the Fourier transform of its velocities, in overlapping windows of 4 ps, with the frequencies corrected for the time step. For comparison the 1080 harmonic modes of the same box were found at 0 K by finite displacements, up to 63.9 THz, and none is imaginary beyond 0.3i THz. The difference between the two is from expansion and anharmonic motion.

The spectrum of H in 1/THz, smoothed by a Gaussian of σ = 0.75 THz, up to 73.1 THz and without the empty rows:

| THz | Harmonic | 300 K | 400 K | 500 K | 575 K | 675 K |
| --- | --- | --- | --- | --- | --- | --- |
| 0.62 | 0.001 | 0.001 | 0.001 | 0.001 | 0.001 | 0.001 |
| 1.88 | 0.001 | 0.002 | 0.001 | 0.002 | 0.002 | 0.002 |
| 3.12 | 0.002 | 0.002 | 0.002 | 0.003 | 0.003 | 0.003 |
| 4.38 | 0.003 | 0.004 | 0.004 | 0.004 | 0.004 | 0.005 |
| 5.62 | 0.003 | 0.004 | 0.004 | 0.005 | 0.006 | 0.006 |
| 6.88 | 0.002 | 0.005 | 0.005 | 0.007 | 0.007 | 0.007 |
| 8.12 | 0.002 | 0.008 | 0.008 | 0.010 | 0.010 | 0.010 |
| 9.38 | 0.012 | 0.012 | 0.012 | 0.011 | 0.011 | 0.012 |
| 10.62 | 0.018 | 0.012 | 0.012 | 0.012 | 0.012 | 0.013 |
| 11.88 | 0.011 | 0.010 | 0.013 | 0.013 | 0.013 | 0.015 |
| 13.12 | 0.008 | 0.012 | 0.016 | 0.017 | 0.018 | 0.018 |
| 14.38 | 0.016 | 0.024 | 0.024 | 0.025 | 0.026 | 0.024 |
| 15.62 | 0.037 | 0.032 | 0.029 | 0.029 | 0.029 | 0.028 |
| 16.88 | 0.038 | 0.027 | 0.024 | 0.025 | 0.024 | 0.025 |
| 18.12 | 0.022 | 0.022 | 0.021 | 0.022 | 0.023 | 0.024 |
| 19.38 | 0.016 | 0.024 | 0.025 | 0.024 | 0.025 | 0.025 |
| 20.62 | 0.019 | 0.023 | 0.024 | 0.025 | 0.025 | 0.027 |
| 21.88 | 0.013 | 0.020 | 0.025 | 0.027 | 0.028 | 0.030 |
| 23.12 | 0.025 | 0.027 | 0.032 | 0.033 | 0.035 | 0.036 |
| 24.38 | 0.038 | 0.033 | 0.036 | 0.036 | 0.037 | 0.037 |
| 25.62 | 0.027 | 0.034 | 0.035 | 0.035 | 0.035 | 0.034 |
| 26.88 | 0.030 | 0.036 | 0.036 | 0.034 | 0.034 | 0.031 |
| 28.12 | 0.046 | 0.035 | 0.034 | 0.032 | 0.032 | 0.030 |
| 29.38 | 0.039 | 0.032 | 0.031 | 0.030 | 0.030 | 0.030 |
| 30.62 | 0.023 | 0.031 | 0.032 | 0.031 | 0.031 | 0.031 |
| 31.88 | 0.031 | 0.035 | 0.034 | 0.033 | 0.032 | 0.031 |
| 33.12 | 0.041 | 0.036 | 0.035 | 0.033 | 0.032 | 0.032 |
| 34.38 | 0.039 | 0.035 | 0.035 | 0.031 | 0.031 | 0.030 |
| 35.62 | 0.040 | 0.034 | 0.030 | 0.028 | 0.028 | 0.027 |
| 36.88 | 0.033 | 0.028 | 0.024 | 0.024 | 0.023 | 0.023 |
| 38.12 | 0.019 | 0.023 | 0.020 | 0.020 | 0.019 | 0.019 |
| 39.38 | 0.019 | 0.018 | 0.016 | 0.016 | 0.016 | 0.014 |
| 40.62 | 0.015 | 0.013 | 0.013 | 0.013 | 0.012 | 0.011 |
| 41.88 | 0.019 | 0.011 | 0.010 | 0.009 | 0.009 | 0.009 |
| 43.12 | 0.013 | 0.007 | 0.006 | 0.006 | 0.006 | 0.006 |
| 44.38 | 0.002 | 0.004 | 0.004 | 0.004 | 0.005 | 0.005 |
| 45.62 | 0.000 | 0.003 | 0.003 | 0.003 | 0.004 | 0.004 |
| 46.88 | 0.000 | 0.002 | 0.003 | 0.003 | 0.003 | 0.003 |
| 48.12 | 0.000 | 0.002 | 0.003 | 0.003 | 0.003 | 0.003 |
| 49.38 | 0.004 | 0.002 | 0.003 | 0.003 | 0.003 | 0.004 |
| 50.62 | 0.005 | 0.002 | 0.003 | 0.003 | 0.004 | 0.004 |
| 51.88 | 0.000 | 0.003 | 0.004 | 0.005 | 0.005 | 0.006 |
| 53.12 | 0.000 | 0.006 | 0.007 | 0.008 | 0.008 | 0.008 |
| 54.38 | 0.009 | 0.014 | 0.012 | 0.010 | 0.010 | 0.008 |
| 55.62 | 0.018 | 0.012 | 0.009 | 0.007 | 0.007 | 0.005 |
| 56.88 | 0.009 | 0.005 | 0.004 | 0.004 | 0.004 | 0.004 |
| 58.12 | 0.003 | 0.002 | 0.002 | 0.003 | 0.003 | 0.003 |
| 59.38 | 0.000 | 0.002 | 0.002 | 0.003 | 0.003 | 0.004 |
| 60.62 | 0.000 | 0.002 | 0.003 | 0.005 | 0.005 | 0.007 |
| 61.88 | 0.001 | 0.006 | 0.008 | 0.010 | 0.008 | 0.010 |
| 63.12 | 0.015 | 0.013 | 0.012 | 0.010 | 0.008 | 0.007 |
| 64.38 | 0.012 | 0.006 | 0.005 | 0.004 | 0.003 | 0.003 |
| 65.62 | 0.001 | 0.001 | 0.001 | 0.001 | 0.001 | 0.001 |
| 66.88 | 0.000 | 0.000 | 0.001 | 0.001 | 0.001 | 0.001 |
| 68.12 | 0.000 | 0.000 | 0.000 | 0.001 | 0.001 | 0.001 |
| 69.38 | 0.000 | 0.000 | 0.000 | 0.000 | 0.000 | 0.001 |

The spectrum of Mg in 1/THz, smoothed by a Gaussian of σ = 0.75 THz, up to 73.1 THz and without the empty rows:

| THz | Harmonic | 300 K | 400 K | 500 K | 575 K | 675 K |
| --- | --- | --- | --- | --- | --- | --- |
| 0.62 | 0.010 | 0.011 | 0.008 | 0.014 | 0.015 | 0.014 |
| 1.88 | 0.024 | 0.037 | 0.028 | 0.041 | 0.039 | 0.044 |
| 3.12 | 0.056 | 0.080 | 0.078 | 0.093 | 0.091 | 0.100 |
| 4.38 | 0.142 | 0.149 | 0.161 | 0.168 | 0.164 | 0.173 |
| 5.62 | 0.180 | 0.165 | 0.171 | 0.163 | 0.158 | 0.157 |
| 6.88 | 0.128 | 0.111 | 0.115 | 0.098 | 0.103 | 0.090 |
| 8.12 | 0.072 | 0.069 | 0.066 | 0.063 | 0.064 | 0.059 |
| 9.38 | 0.051 | 0.059 | 0.056 | 0.060 | 0.060 | 0.062 |
| 10.62 | 0.062 | 0.058 | 0.052 | 0.045 | 0.046 | 0.042 |
| 11.88 | 0.036 | 0.024 | 0.024 | 0.016 | 0.019 | 0.016 |
| 13.12 | 0.007 | 0.005 | 0.006 | 0.005 | 0.006 | 0.006 |
| 14.38 | 0.002 | 0.003 | 0.004 | 0.004 | 0.004 | 0.004 |
| 15.62 | 0.003 | 0.003 | 0.003 | 0.003 | 0.003 | 0.003 |
| 16.88 | 0.003 | 0.002 | 0.002 | 0.002 | 0.002 | 0.002 |
| 18.12 | 0.002 | 0.001 | 0.001 | 0.002 | 0.002 | 0.002 |
| 19.38 | 0.001 | 0.001 | 0.002 | 0.002 | 0.002 | 0.002 |
| 20.62 | 0.001 | 0.001 | 0.001 | 0.001 | 0.002 | 0.002 |
| 21.88 | 0.001 | 0.001 | 0.001 | 0.001 | 0.001 | 0.002 |
| 23.12 | 0.001 | 0.001 | 0.001 | 0.001 | 0.001 | 0.001 |
| 24.38 | 0.001 | 0.001 | 0.001 | 0.001 | 0.002 | 0.002 |
| 25.62 | 0.001 | 0.001 | 0.002 | 0.002 | 0.002 | 0.002 |
| 26.88 | 0.001 | 0.002 | 0.002 | 0.002 | 0.002 | 0.002 |
| 28.12 | 0.002 | 0.002 | 0.002 | 0.002 | 0.002 | 0.001 |
| 29.38 | 0.002 | 0.001 | 0.001 | 0.001 | 0.001 | 0.001 |
| 30.62 | 0.001 | 0.001 | 0.001 | 0.001 | 0.001 | 0.001 |
| 31.88 | 0.001 | 0.001 | 0.001 | 0.001 | 0.001 | 0.001 |
| 33.12 | 0.002 | 0.001 | 0.001 | 0.001 | 0.001 | 0.001 |
| 34.38 | 0.001 | 0.001 | 0.001 | 0.001 | 0.001 | 0.001 |
| 35.62 | 0.001 | 0.001 | 0.001 | 0.001 | 0.001 | 0.001 |
| 36.88 | 0.001 | 0.001 | 0.001 | 0.001 | 0.001 | 0.001 |
| 38.12 | 0.001 | 0.001 | 0.001 | 0.001 | 0.001 | 0.001 |
| 39.38 | 0.001 | 0.001 | 0.000 | 0.000 | 0.000 | 0.000 |

The spectrum of K in 1/THz, smoothed by a Gaussian of σ = 0.75 THz, up to 73.1 THz and without the empty rows:

| THz | Harmonic | 300 K | 400 K | 500 K | 575 K | 675 K |
| --- | --- | --- | --- | --- | --- | --- |
| 0.62 | 0.029 | 0.034 | 0.042 | 0.042 | 0.054 | 0.051 |
| 1.88 | 0.121 | 0.155 | 0.174 | 0.180 | 0.211 | 0.207 |
| 3.12 | 0.382 | 0.351 | 0.339 | 0.354 | 0.331 | 0.322 |
| 4.38 | 0.206 | 0.189 | 0.176 | 0.161 | 0.143 | 0.153 |
| 5.62 | 0.046 | 0.049 | 0.047 | 0.041 | 0.037 | 0.042 |
| 6.88 | 0.007 | 0.009 | 0.009 | 0.009 | 0.009 | 0.010 |
| 8.12 | 0.001 | 0.003 | 0.003 | 0.003 | 0.003 | 0.004 |
| 9.38 | 0.001 | 0.001 | 0.001 | 0.002 | 0.002 | 0.002 |
| 10.62 | 0.001 | 0.001 | 0.001 | 0.001 | 0.001 | 0.001 |
| 11.88 | 0.000 | 0.001 | 0.001 | 0.001 | 0.001 | 0.001 |
| 13.12 | 0.000 | 0.001 | 0.001 | 0.001 | 0.001 | 0.001 |
| 14.38 | 0.000 | 0.001 | 0.001 | 0.001 | 0.001 | 0.001 |
| 15.62 | 0.001 | 0.001 | 0.001 | 0.001 | 0.001 | 0.001 |
| 16.88 | 0.001 | 0.000 | 0.000 | 0.000 | 0.000 | 0.000 |

The spectrum of Rb in 1/THz, smoothed by a Gaussian of σ = 0.75 THz, up to 73.1 THz and without the empty rows:

| THz | Harmonic | 300 K | 400 K | 500 K | 575 K | 675 K |
| --- | --- | --- | --- | --- | --- | --- |
| 0.62 | 0.157 | 0.164 | 0.172 | 0.181 | 0.194 | 0.206 |
| 1.88 | 0.378 | 0.380 | 0.375 | 0.369 | 0.362 | 0.352 |
| 3.12 | 0.208 | 0.195 | 0.189 | 0.182 | 0.173 | 0.162 |
| 4.38 | 0.030 | 0.032 | 0.032 | 0.033 | 0.033 | 0.032 |
| 5.62 | 0.007 | 0.008 | 0.008 | 0.008 | 0.009 | 0.009 |
| 6.88 | 0.002 | 0.002 | 0.002 | 0.002 | 0.003 | 0.003 |
| 8.12 | 0.000 | 0.001 | 0.001 | 0.001 | 0.001 | 0.001 |
| 9.38 | 0.001 | 0.001 | 0.001 | 0.001 | 0.001 | 0.001 |
| 10.62 | 0.001 | 0.000 | 0.001 | 0.000 | 0.001 | 0.000 |

The spectrum of Au in 1/THz, smoothed by a Gaussian of σ = 0.75 THz, up to 73.1 THz and without the empty rows:

| THz | Harmonic | 300 K | 400 K | 500 K | 575 K | 675 K |
| --- | --- | --- | --- | --- | --- | --- |
| 0.62 | 0.316 | 0.324 | 0.339 | 0.348 | 0.361 | 0.374 |
| 1.88 | 0.346 | 0.334 | 0.316 | 0.304 | 0.289 | 0.282 |
| 3.12 | 0.076 | 0.077 | 0.072 | 0.070 | 0.064 | 0.057 |
| 4.38 | 0.011 | 0.012 | 0.012 | 0.013 | 0.012 | 0.011 |
| 5.62 | 0.003 | 0.003 | 0.003 | 0.003 | 0.004 | 0.003 |
| 6.88 | 0.001 | 0.001 | 0.001 | 0.001 | 0.001 | 0.001 |
| 8.12 | 0.000 | 0.001 | 0.001 | 0.001 | 0.001 | 0.001 |
| 9.38 | 0.000 | 0.000 | 0.000 | 0.000 | 0.001 | 0.000 |
| 23.12 | 0.000 | 0.000 | 0.001 | 0.000 | 0.001 | 0.001 |
| 24.38 | 0.001 | 0.000 | 0.001 | 0.000 | 0.000 | 0.000 |
| 54.38 | 0.001 | 0.001 | 0.001 | 0.000 | 0.001 | 0.000 |
| 55.62 | 0.001 | 0.001 | 0.000 | 0.000 | 0.000 | 0.000 |

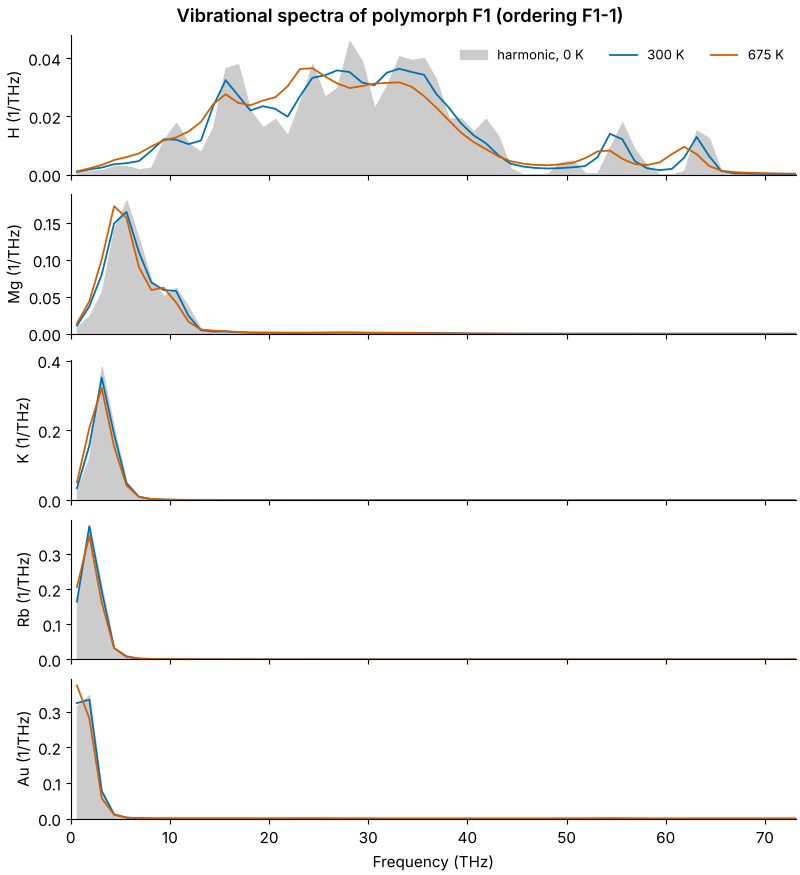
Each element's vibrational spectrum in polymorph F1 (ordering F1-1), from its velocities at 300 and 675 K, over the harmonic spectrum of the same box at 0 K (grey). Each curve has an area of 1.

Each element's mean frequency is the first moment of its spectrum before smoothing, from 0.2 THz to a quarter above the highest harmonic mode. Broad tails count in it, so it can rise while the peaks fall. The table has it in THz, with the error from the scatter between parts of the run, as a root mean square over the temperatures, and its change from the harmonic one.

| Element | Harmonic | 300 K | 400 K | 500 K | 575 K | 675 K |
| --- | --- | --- | --- | --- | --- | --- |
| H | 29.99 | 29.40 ± 0.32 (−2.0%) | 29.05 ± 0.32 (−3.1%) | 28.87 ± 0.32 (−3.7%) | 28.55 ± 0.32 (−4.8%) | 28.48 ± 0.32 (−5.0%) |
| Mg | 7.22 | 6.93 ± 0.04 (−3.9%) | 6.97 ± 0.04 (−3.5%) | 6.66 ± 0.04 (−7.8%) | 6.77 ± 0.04 (−6.2%) | 6.65 ± 0.04 (−7.8%) |
| K | 3.42 | 3.36 ± 0.03 (−1.7%) | 3.29 ± 0.03 (−3.8%) | 3.24 ± 0.03 (−5.3%) | 3.12 ± 0.03 (−8.9%) | 3.18 ± 0.03 (−7.1%) |
| Rb | 2.09 | 2.07 ± 0.01 (−0.7%) | 2.05 ± 0.01 (−1.6%) | 2.03 ± 0.01 (−2.8%) | 1.99 ± 0.01 (−4.6%) | 1.94 ± 0.01 (−6.8%) |
| Au | 1.71 | 1.69 ± 0.02 (−0.8%) | 1.67 ± 0.02 (−2.3%) | 1.60 ± 0.02 (−6.3%) | 1.59 ± 0.02 (−7.1%) | 1.49 ± 0.02 (−12.9%) |

### Ordering F1-2

#### The box

Relaxed again in the learned potential, the cell has 45 atoms, with a = 8.714, b = 9.426 and c = 9.594 Å, α = 105.9°, β = 117.0° and γ = 91.9°. Its volume is 14.752 Å³ per atom, 0.3% less than in r²SCAN+rVV10. This is the smallest cell with its shortest edges, and all directions below refer to it.

| Atom | Element | x | y | z |
| --- | --- | --- | --- | --- |
| 1 | H | 0.7008 | 0.7357 | 0.0040 |
| 2 | H | 0.4524 | 0.4867 | 0.5352 |
| 3 | H | 0.7413 | 0.0185 | 0.0621 |
| 4 | H | 0.0411 | 0.7361 | 0.0085 |
| 5 | H | 0.8260 | 0.5878 | 0.6381 |
| 6 | H | 0.0641 | 0.0153 | 0.0405 |
| 7 | H | 0.3712 | 0.7383 | 0.0096 |
| 8 | H | 0.1625 | 0.2864 | 0.3908 |
| 9 | H | 0.3995 | 0.0191 | 0.0496 |
| 10 | H | 0.9675 | 0.5966 | 0.2089 |
| 11 | H | 0.9617 | 0.3034 | 0.9422 |
| 12 | H | 0.9960 | 0.8764 | 0.2491 |
| 13 | H | 0.2913 | 0.5898 | 0.1921 |
| 14 | H | 0.6165 | 0.2661 | 0.3488 |
| 15 | H | 0.3342 | 0.8769 | 0.2527 |
| 16 | H | 0.6320 | 0.5900 | 0.2033 |
| 17 | H | 0.3934 | 0.3068 | 0.9534 |
| 18 | H | 0.6629 | 0.8733 | 0.2509 |
| 19 | H | 0.4337 | 0.8302 | 0.7783 |
| 20 | H | 0.0912 | 0.5505 | 0.5426 |
| 21 | H | 0.2910 | 0.7961 | 0.4797 |
| 22 | H | 0.7435 | 0.8128 | 0.7745 |
| 23 | H | 0.8237 | 0.0008 | 0.6224 |
| 24 | H | 0.5927 | 0.7573 | 0.4754 |
| 25 | H | 0.0904 | 0.8056 | 0.7741 |
| 26 | H | 0.1898 | 0.0020 | 0.6366 |
| 27 | H | 0.9358 | 0.7820 | 0.4752 |
| 28 | Mg | 0.5456 | 0.8818 | 0.0156 |
| 29 | Mg | 0.8792 | 0.8794 | 0.0156 |
| 30 | Mg | 0.2159 | 0.8841 | 0.0202 |
| 31 | Mg | 0.8145 | 0.7242 | 0.2298 |
| 32 | Mg | 0.1530 | 0.7283 | 0.2383 |
| 33 | Mg | 0.4871 | 0.7244 | 0.2376 |
| 34 | Mg | 0.1847 | 0.7829 | 0.6191 |
| 35 | Mg | 0.5022 | 0.7183 | 0.6183 |
| 36 | Mg | 0.8427 | 0.7938 | 0.6262 |
| 37 | K | 0.2835 | 0.2963 | 0.1729 |
| 38 | Rb | 0.4595 | 0.1325 | 0.5345 |
| 39 | Rb | 0.9252 | 0.1245 | 0.4317 |
| 40 | Rb | 0.1271 | 0.4853 | 0.8247 |
| 41 | Rb | 0.7662 | 0.3256 | 0.1191 |
| 42 | Au | 0.7140 | 0.4298 | 0.4878 |
| 43 | Au | 0.2490 | 0.4777 | 0.5126 |
| 44 | Au | 0.2926 | 0.1495 | 0.8035 |
| 45 | Au | 0.9020 | 0.1467 | 0.7917 |

It was repeated 2×2×2 times, which gives 360 atoms and a box 15.3 Å wide at its narrowest. The time step was 0.8 fs, set by the lightest atom.

#### Heating until it flows

Three independent runs began at 100 K and were heated at 20 K/ps at zero pressure, with the cell free to change size and shape. The first run's table has every element. Each row is a mean over 2 ps. An element's order is the projection of its 20 strongest Bragg amplitudes on those of the crystal at rest, Re Σ F(hkl) F₀(hkl)* / Σ |F₀(hkl)|². Vibration lowers it gently, and melting takes it to 0. Its move is the mean squared shift, in Å², of its atoms' mean positions since two rows before. The order counts as lost from where its mean over the atoms stays under 0.25, which sliding layers or turning groups can bring about too. The box flows from where every element's move stays over 1.5 Å².

| T (K) | Enthalpy (meV/atom) | V (Å³/atom) | H order | Mg order | K order | Rb order | Au order | Mean order | H move | Mg move | K move | Rb move | Au move |
| --- | --- | --- | --- | --- | --- | --- | --- | --- | --- | --- | --- | --- | --- |
| 120 | 0.0 | 14.860 | 0.96 | 0.98 | 0.99 | 0.96 | 0.96 | 0.97 | 0.00 | 0.00 | 0.00 | 0.00 | 0.00 |
| 159 | 8.6 | 14.968 | 0.96 | 0.97 | 0.99 | 0.96 | 0.97 | 0.97 | 0.02 | 0.00 | 0.00 | 0.02 | 0.05 |
| 199 | 19.7 | 15.006 | 0.95 | 0.97 | 0.98 | 0.94 | 0.96 | 0.96 | 0.03 | 0.00 | 0.00 | 0.02 | 0.08 |
| 239 | 30.4 | 15.086 | 0.94 | 0.97 | 0.98 | 0.93 | 0.94 | 0.94 | 0.03 | 0.00 | 0.00 | 0.02 | 0.07 |
| 278 | 41.8 | 15.152 | 0.93 | 0.96 | 0.98 | 0.93 | 0.96 | 0.94 | 0.02 | 0.00 | 0.01 | 0.02 | 0.04 |
| 318 | 53.6 | 15.155 | 0.92 | 0.95 | 0.98 | 0.91 | 0.95 | 0.93 | 0.03 | 0.01 | 0.01 | 0.03 | 0.06 |
| 358 | 62.7 | 15.161 | 0.90 | 0.94 | 0.97 | 0.89 | 0.92 | 0.91 | 0.03 | 0.00 | 0.00 | 0.03 | 0.09 |
| 397 | 72.8 | 15.222 | 0.89 | 0.94 | 0.97 | 0.88 | 0.91 | 0.90 | 0.03 | 0.00 | 0.01 | 0.03 | 0.07 |
| 437 | 83.2 | 15.314 | 0.87 | 0.92 | 0.96 | 0.89 | 0.92 | 0.89 | 0.02 | 0.00 | 0.01 | 0.03 | 0.07 |
| 477 | 94.9 | 15.426 | 0.84 | 0.90 | 0.96 | 0.88 | 0.91 | 0.87 | 0.02 | 0.00 | 0.01 | 0.02 | 0.06 |
| 516 | 108.6 | 15.496 | 0.84 | 0.92 | 0.95 | 0.84 | 0.88 | 0.86 | 0.04 | 0.01 | 0.01 | 0.04 | 0.10 |
| 556 | 120.0 | 15.723 | 0.83 | 0.90 | 0.96 | 0.83 | 0.89 | 0.85 | 0.08 | 0.03 | 0.03 | 0.17 | 0.11 |
| 596 | 131.9 | 15.727 | 0.80 | 0.89 | 0.93 | 0.81 | 0.88 | 0.83 | 0.05 | 0.01 | 0.03 | 0.34 | 0.16 |
| 636 | 135.1 | 15.824 | 0.82 | 0.89 | 0.94 | 0.76 | 0.85 | 0.83 | 0.09 | 0.04 | 0.04 | 0.12 | 0.14 |
| 675 | 152.9 | 16.057 | 0.76 | 0.87 | 0.91 | 0.75 | 0.85 | 0.79 | 0.05 | 0.02 | 0.09 | 0.60 | 0.14 |
| 715 | 170.1 | 16.030 | 0.78 | 0.88 | 0.92 | 0.76 | 0.85 | 0.81 | 0.15 | 0.03 | 0.06 | 0.34 | 0.21 |
| 755 | 185.4 | 16.098 | 0.70 | 0.82 | 0.89 | 0.65 | 0.74 | 0.73 | 0.42 | 0.07 | 0.17 | 1.19 | 0.28 |
| 794 | 194.6 | 15.959 | 0.67 | 0.78 | 0.91 | 0.65 | 0.76 | 0.70 | 0.35 | 0.18 | 0.07 | 0.41 | 0.35 |
| 834 | 216.6 | 16.448 | 0.61 | 0.73 | 0.86 | 0.62 | 0.71 | 0.65 | 0.59 | 0.18 | 0.25 | 0.52 | 0.34 |
| 874 | 228.6 | 16.743 | 0.47 | 0.62 | 0.76 | 0.52 | 0.52 | 0.52 | 1.40 | 0.52 | 0.59 | 0.59 | 1.18 |
| 913 | 261.1 | 17.055 | 0.23 | 0.33 | 0.67 | 0.29 | 0.36 | 0.28 | 3.99 | 1.42 | 1.33 | 2.14 | 4.25 |
| 953 | 289.2 | 17.709 | 0.03 | 0.11 | 0.47 | 0.10 | 0.12 | 0.07 | 9.41 | 4.22 | 2.14 | 4.04 | 5.85 |
| 993 | 304.4 | 17.834 | 0.02 | 0.07 | 0.32 | 0.07 | 0.08 | 0.05 | 14.32 | 7.03 | 3.22 | 6.86 | 8.26 |
| 1032 | 323.2 | 18.000 | 0.00 | 0.04 | 0.21 | 0.00 | 0.02 | 0.01 | 14.54 | 6.71 | 7.62 | 7.32 | 10.68 |
| 1072 | 336.4 | 18.330 | 0.01 | 0.02 | 0.24 | 0.03 | -0.02 | 0.02 | 15.36 | 8.17 | 16.46 | 8.67 | 9.65 |
| 1112 | 339.7 | 18.887 | 0.03 | 0.03 | 0.13 | 0.02 | 0.01 | 0.03 | 18.40 | 11.06 | 19.60 | 12.59 | 15.85 |
| 1151 | 361.4 | 19.381 | 0.00 | 0.01 | 0.03 | 0.02 | 0.04 | 0.01 | 19.08 | 10.41 | 14.86 | 16.52 | 17.39 |
| 1191 | 379.7 | 19.826 | 0.01 | -0.02 | -0.02 | 0.00 | -0.02 | 0.00 | 19.92 | 13.03 | 21.78 | 15.50 | 17.92 |

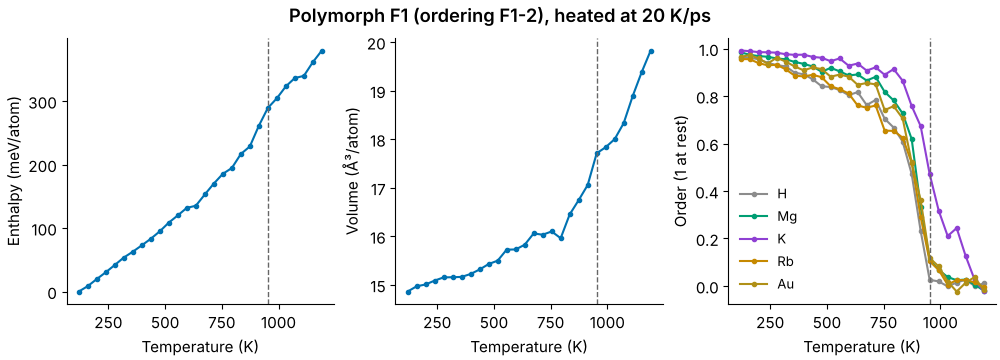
The enthalpy (from the first point), volume and each element's order as polymorph F1 (ordering F1-2) is heated at 20 K/ps in the learned potential. The dashed line, at 953 K, is where the order's mean over the atoms falls under 0.25 for good.

Heated at 20 K/ps, the crystal lost its order at about 953 K and flowed from there. A perfect crystal with no surface superheats at this rate, so it would melt below where it flowed.

Another run, with the order's mean over the atoms, and the least move among the elements:

| T (K) | Enthalpy (meV/atom) | V (Å³/atom) | Mean order | Move |
| --- | --- | --- | --- | --- |
| 120 | 0.0 | 14.949 | 0.97 | 0.00 |
| 159 | 11.4 | 14.971 | 0.97 | 0.00 |
| 199 | 21.2 | 15.005 | 0.96 | 0.00 |
| 239 | 31.7 | 15.118 | 0.95 | 0.00 |
| 278 | 41.4 | 15.202 | 0.93 | 0.00 |
| 318 | 50.0 | 15.201 | 0.93 | 0.00 |
| 358 | 65.5 | 15.359 | 0.91 | 0.00 |
| 397 | 75.9 | 15.331 | 0.89 | 0.01 |
| 437 | 82.3 | 15.250 | 0.90 | 0.00 |
| 477 | 96.2 | 15.378 | 0.88 | 0.01 |
| 516 | 110.4 | 15.488 | 0.87 | 0.01 |
| 556 | 124.0 | 15.672 | 0.85 | 0.01 |
| 596 | 127.3 | 15.750 | 0.85 | 0.01 |
| 636 | 143.5 | 15.855 | 0.81 | 0.01 |
| 675 | 155.7 | 15.803 | 0.80 | 0.01 |
| 715 | 164.7 | 15.872 | 0.79 | 0.04 |
| 755 | 177.7 | 15.971 | 0.75 | 0.08 |
| 794 | 194.3 | 16.040 | 0.68 | 0.11 |
| 834 | 220.2 | 16.461 | 0.59 | 0.17 |
| 874 | 240.9 | 16.806 | 0.42 | 0.61 |
| 913 | 265.1 | 17.141 | 0.19 | 1.23 |
| 953 | 279.7 | 17.808 | 0.06 | 2.84 |
| 993 | 298.8 | 18.254 | 0.04 | 5.17 |
| 1032 | 321.8 | 18.573 | 0.03 | 6.15 |
| 1072 | 336.9 | 18.758 | 0.01 | 11.03 |
| 1112 | 347.0 | 18.641 | 0.01 | 10.72 |

Another run, with the order's mean over the atoms, and the least move among the elements:

| T (K) | Enthalpy (meV/atom) | V (Å³/atom) | Mean order | Move |
| --- | --- | --- | --- | --- |
| 120 | 0.0 | 14.854 | 0.97 | 0.00 |
| 159 | 10.0 | 14.983 | 0.96 | 0.00 |
| 199 | 20.2 | 15.006 | 0.96 | 0.00 |
| 239 | 32.1 | 15.011 | 0.95 | 0.00 |
| 278 | 42.4 | 14.973 | 0.93 | 0.00 |
| 318 | 51.0 | 15.085 | 0.92 | 0.00 |
| 358 | 62.1 | 15.145 | 0.92 | 0.00 |
| 397 | 74.0 | 15.275 | 0.90 | 0.01 |
| 437 | 87.7 | 15.449 | 0.89 | 0.00 |
| 477 | 94.0 | 15.459 | 0.88 | 0.01 |
| 516 | 108.9 | 15.565 | 0.86 | 0.02 |
| 556 | 120.1 | 15.515 | 0.84 | 0.01 |
| 596 | 124.7 | 15.542 | 0.81 | 0.04 |
| 636 | 140.9 | 15.740 | 0.82 | 0.03 |
| 675 | 153.6 | 15.874 | 0.77 | 0.02 |
| 715 | 165.1 | 15.807 | 0.78 | 0.03 |
| 755 | 176.8 | 16.001 | 0.70 | 0.08 |
| 794 | 198.3 | 16.152 | 0.70 | 0.05 |
| 834 | 215.2 | 16.340 | 0.64 | 0.14 |
| 874 | 225.8 | 16.357 | 0.63 | 0.15 |
| 913 | 240.2 | 16.324 | 0.48 | 0.32 |
| 953 | 265.0 | 16.650 | 0.28 | 1.31 |
| 993 | 287.6 | 17.279 | 0.12 | 2.64 |
| 1032 | 324.8 | 18.068 | 0.01 | 5.33 |
| 1072 | 326.5 | 18.439 | 0.00 | 8.04 |
| 1112 | 347.1 | 18.662 | 0.00 | 8.45 |
| 1151 | 368.9 | 18.942 | 0.00 | 11.63 |
| 1191 | 365.1 | 19.008 | -0.01 | 11.81 |

Read in the same way, the runs give:

| Run | Order lost (K) | Flows (K) |
| --- | --- | --- |
| 1 | 953 | 953 |
| 2 | 913 | 953 |
| 3 | 993 | 993 |

Over 3 independent heating runs the order was lost at 953 ± 23 K. That error is the runs' scatter, and leaves out the potential's own. It is the standard error of the mean, or half the step between rows if that is larger.

#### The crystal beside its own melt

A second copy of the box was melted, and cooled to 710 K. That melt and the crystal were each followed there for 4 ps at zero pressure. The enthalpy is from the crystal at rest. Errors are from five blocks, and are doubled, since blocks so short are correlated.

|  | Enthalpy (meV/atom) | V (Å³/atom) |
| --- | --- | --- |
| Crystal | 197.5 ± 5.6 | 16.062 ± 0.052 |
| Melt | 240.9 ± 3.4 | 16.906 ± 0.197 |

So the heat of melting at that temperature is 240.9 − 197.5 = 43 ± 7 meV per atom, and the volume changes by 16.906/16.062 − 1 = 5%. A melt that is thick at that temperature may not have had time to settle, which those errors leave out.

A surface takes away the barrier to melting, so such a melt was stacked on a slab of the crystal 32.8 Å thick, cut across the c axis where that leaves the least dipole. That gave 1080 atoms, 51.0 Å long, with two interfaces of 352 Å². Copies settled for 2 ps at each temperature and then ran for 20 ps at zero pressure. Melting takes up heat and freezing gives it out, so the enthalpy shows which side grows. The table has it in meV per atom, from the mean of each run's first three values.

| Time (ps) | 580 K | 650 K | 720 K | 790 K | 870 K | 940 K |
| --- | --- | --- | --- | --- | --- | --- |
| 0.5 | 0.9 | 2.5 | 0.8 | 0.2 | -5.4 | -2.9 |
| 1.5 | -1.2 | 0.3 | -4.1 | 0.5 | 0.5 | -1.6 |
| 2.5 | 0.3 | -2.8 | 3.3 | -0.7 | 4.9 | 4.5 |
| 3.5 | 0.2 | -4.1 | 4.3 | -1.2 | 9.9 | 9.5 |
| 4.5 | -0.8 | -5.6 | 4.1 | 2.9 | 12.6 | 5.2 |
| 5.5 | -5.1 | -2.8 | -0.3 | 4.2 | 6.0 | 13.7 |
| 6.5 | -2.3 | -6.0 | -0.5 | 4.3 | 11.5 | 11.8 |
| 7.5 | -4.4 | -4.9 | 0.8 | 3.9 | 7.4 | 9.5 |
| 8.5 | -6.0 | -12.8 | 0.4 | 4.2 | 15.3 | 3.3 |
| 9.5 | -1.0 | -4.1 | 2.6 | 8.9 | 18.6 | 9.9 |
| 10.5 | -3.7 | -6.2 | 8.4 | 16.4 | 17.7 | 15.6 |
| 11.5 | -5.9 | -6.4 | 5.9 | 17.5 | 22.1 | 9.1 |
| 12.5 | -4.6 | -5.6 | 2.0 | 16.9 | 19.5 | 13.0 |
| 13.5 | -5.3 | -1.2 | 0.2 | 17.6 | 13.8 | 21.6 |
| 14.5 | -3.4 | -4.5 | 5.3 | 18.3 | 13.9 | 21.4 |
| 15.5 | 0.3 | -7.5 | 4.9 | 16.3 | 11.2 | 22.3 |
| 16.5 | -2.0 | -6.4 | 7.4 | 19.7 | 13.2 | 14.5 |
| 17.5 | -4.3 | -6.1 | 2.8 | 19.5 | 17.4 | 21.1 |
| 18.5 | -5.5 | -4.7 | 1.5 | 15.0 | 12.4 | 16.9 |
| 19.5 | -6.6 | -4.8 | 5.2 | 15.4 | 10.7 | 17.7 |

The mean of the last three values, over the heat of melting of 43 meV per atom, is the run's rise, which is about the share of the box that melted between those times. It misses what melted sooner, so it can be small in a hot run whose slab has gone. Its error is from the scatter between successive values, taken 1.6 times since they are correlated. The table also gives the share of each element's atoms in the slab that ended within 1.5 Å of where they began, and the share of the melt's atoms within 0.7 Å of the crystal's lattice, carried on beyond its faces, at the start and at the end. A run melts if its rise is over 6% and over twice its error. If instead no element kept 30% of its places, its slab counts as gone, by melting while it settled, provided that a colder run melted. Otherwise it has only left its places, as sliding would do too. It grows if half the melt ends on the lattice, or if the enthalpy fell by 6% and the share on the lattice rose by 10 points, since a cold melt also gives out heat by relaxing.

| T (K) | Rise (%) | H kept (%) | Mg kept (%) | K kept (%) | Rb kept (%) | Au kept (%) | Melt on the lattice (%) | Verdict |
| --- | --- | --- | --- | --- | --- | --- | --- | --- |
| 580 | -13 ± 5 | 75 | 87 | 75 | 66 | 72 | 7 to 3 | steady |
| 650 | -12 ± 7 | 67 | 73 | 69 | 59 | 61 | 4 to 4 | steady |
| 720 | 7 ± 7 | 26 | 41 | 44 | 36 | 27 | 2 to 4 | steady |
| 790 | 38 ± 5 | 5 | 11 | 12 | 8 | 3 | 2 to 6 | melts |
| 870 | 31 ± 9 | 1 | 3 | 0 | 3 | 0 | 2 to 5 | melts |
| 940 | 43 ± 11 | 1 | 1 | 0 | 0 | 0 | 4 to 3 | melts |

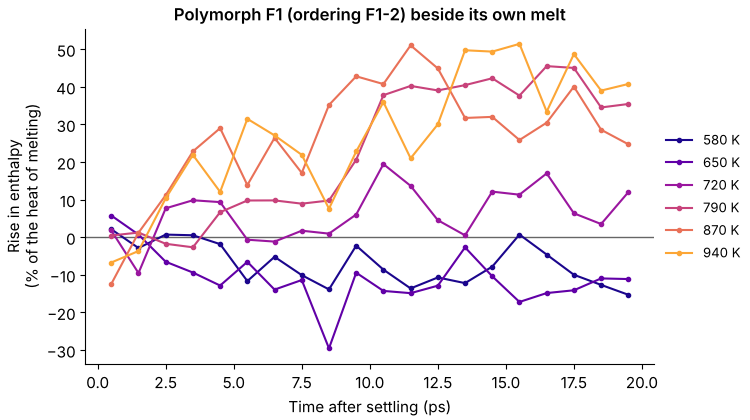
The enthalpy of a box of polymorph F1 (ordering F1-2) and its melt against time, at 6 temperatures, from each run's start and as a share of the heat of melting. A rising line is melting, and a falling one is growth or a relaxing melt. A level line is a slab that neither melts nor grows, or one that has already gone.

Beside its own melt it melted from 790 K, and at 720 K did not clearly melt in 20 ps. It was never seen to grow, so the melting point may be well below 790 K, and below runs in which the slab stood. A complex crystal grows far more slowly than it melts, and a slab this thin can melt a little below the bulk. This is melting to a liquid of the same composition, and a real sample may first split into other compounds, which takes longer than any of these runs.

#### Runs at fixed temperatures

Independent runs began from the crystal at rest. Each settled for 5 ps and was measured for 10 ps at zero pressure, and then ran for 10 ps in its mean cell with a weak thermostat, so that the vibrations are undisturbed. The temperatures were chosen from the runs above. The enthalpy is measured from the crystal at rest, and errors are from five blocks, taken 1.5 times since blocks so short are correlated.

| T set (K) | T found (K) | Enthalpy (meV/atom) | V (Å³/atom) | a (Å) | b (Å) | c (Å) | α (°) | β (°) | γ (°) |
| --- | --- | --- | --- | --- | --- | --- | --- | --- | --- |
| 300 | 300 | 79.3 ± 0.8 | 15.172 ± 0.021 | 8.768 ± 0.024 | 9.550 ± 0.023 | 9.669 ± 0.012 | 106.24 ± 0.17 | 116.90 ± 0.20 | 91.21 ± 0.48 |
| 400 | 403 | 107.9 ± 1.8 | 15.360 ± 0.055 | 8.801 ± 0.009 | 9.647 ± 0.022 | 9.701 ± 0.031 | 106.85 ± 0.09 | 116.96 ± 0.27 | 91.23 ± 0.45 |
| 475 | 478 | 129.4 ± 2.7 | 15.507 ± 0.067 | 8.827 ± 0.019 | 9.716 ± 0.028 | 9.742 ± 0.047 | 106.07 ± 0.24 | 117.23 ± 0.37 | 93.03 ± 0.20 |
| 550 | 554 | 150.8 ± 2.1 | 15.633 ± 0.043 | 8.826 ± 0.014 | 9.702 ± 0.029 | 9.821 ± 0.041 | 108.01 ± 0.35 | 116.82 ± 0.54 | 90.15 ± 0.40 |
| 650 | 642 | 177.0 ± 2.7 | 15.677 ± 0.093 | 8.838 ± 0.017 | 9.690 ± 0.064 | 9.791 ± 0.044 | 107.18 ± 0.78 | 116.63 ± 0.20 | 90.70 ± 0.98 |

A run that is still changing shows a drift. These are successive tenths of each measured stretch, as the enthalpy in meV per atom and V in Å³ per atom.

| Tenth | 300 K | 400 K | 475 K | 550 K | 650 K |
| --- | --- | --- | --- | --- | --- |
| 1 | 78.4, 15.137 | 109.7, 15.249 | 131.9, 15.675 | 148.5, 15.529 | 169.7, 15.392 |
| 2 | 79.0, 15.162 | 107.2, 15.217 | 129.4, 15.666 | 148.8, 15.631 | 179.3, 15.507 |
| 3 | 78.5, 15.169 | 107.9, 15.271 | 122.2, 15.569 | 155.3, 15.770 | 181.6, 15.683 |
| 4 | 79.8, 15.177 | 108.5, 15.428 | 125.6, 15.438 | 147.4, 15.651 | 176.9, 15.732 |
| 5 | 76.6, 15.137 | 110.2, 15.419 | 126.1, 15.349 | 143.7, 15.675 | 176.6, 15.790 |
| 6 | 80.3, 15.140 | 113.9, 15.503 | 127.1, 15.455 | 149.6, 15.624 | 173.9, 15.726 |
| 7 | 82.5, 15.248 | 108.5, 15.481 | 131.8, 15.499 | 152.6, 15.494 | 172.4, 15.648 |
| 8 | 80.4, 15.189 | 103.0, 15.274 | 134.5, 15.482 | 154.3, 15.617 | 173.6, 15.671 |
| 9 | 79.6, 15.129 | 104.8, 15.349 | 134.5, 15.563 | 151.5, 15.644 | 179.6, 15.752 |
| 10 | 77.6, 15.233 | 105.3, 15.404 | 130.5, 15.376 | 156.7, 15.699 | 185.9, 15.869 |

Straight lines were put through the runs at 300, 400, 475, 550 and 650 K. They take the two coldest runs, and further ones for as long as the framework stands, no element diffuses and the relaxed frame stays within 3 meV per atom of the coldest's (below). A line's slope is Σ (T − T̄) y / Σ (T − T̄)², where T is the temperature found and Σ (T − T̄)² = 69947 K². With y = ln V, the volume's expansion is 6.973/69947 = 100 ± 15 × 10⁻⁶/K. The same for a, b and c gives 23 ± 9, 43 ± 18 and 44 ± 13 × 10⁻⁶/K. With y the enthalpy in meV, the heat capacity is 19952/69947 = 0.2852 meV/K per atom, or 3.31 ± 0.09 k. The errors are from the blocks' errors, or from the points' scatter about the line where that is larger. These are means over that range with classical nuclei, and a classical harmonic crystal has exactly 3 k.

#### Whether it survives

The last frame of each run was relaxed at 0 K, cell and all. A crystal that only vibrated returns to its starting energy, one that gathered defects ends above it, and an end below it is a lower structure or distortion that this box can hold. The framework counts as standing if the order's mean over the atoms is over 0.2 and some element's is over 0.3.

| T (K) | H order | Mg order | K order | Rb order | Au order | Mean order | Relaxed energy (meV/atom) | Relaxed V (Å³/atom) | Atoms off their sites |
| --- | --- | --- | --- | --- | --- | --- | --- | --- | --- |
| 300 | 0.92 | 0.95 | 0.97 | 0.90 | 0.94 | 0.93 | 0.3 | 14.804 | 8 H, 2 Au |
| 400 | 0.89 | 0.94 | 0.97 | 0.88 | 0.92 | 0.91 | 0.1 | 14.769 | 4 H, 2 Au |
| 475 | 0.86 | 0.93 | 0.96 | 0.82 | 0.89 | 0.88 | 0.6 | 14.847 | 9 H, 2 Rb, 6 Au |
| 550 | 0.82 | 0.89 | 0.94 | 0.81 | 0.87 | 0.84 | 0.3 | 14.803 | 10 H, 4 Au |
| 650 | 0.74 | 0.82 | 0.91 | 0.71 | 0.81 | 0.76 | 2.8 | 14.824 | 10 H, 4 Mg, 3 Rb, 2 Au |

The framework stood for 25 ps at 300, 400, 475, 550 and 650 K. That from 650 K ended 2.8 meV per atom above the starting structure, with 19 atoms more than 0.7 Å from any starting site of their element, and 475 K gave a higher state too. That from 550 K ended level with the starting structure, with 14 atoms more than 0.7 Å from any starting site of their element, and 300 and 400 K gave such a state too. H changed place at 650 K without travelling far, whether by hops, by groups that turn or by a part that slid.

#### Thermal motion

The atoms' paths were followed over the last 20 ps of each run.

The mean squared displacement of H, in Å²:

| Time (ps) | 300 K | 400 K | 475 K | 550 K | 650 K |
| --- | --- | --- | --- | --- | --- |
| 0.05 | 0.120 | 0.166 | 0.207 | 0.240 | 0.305 |
| 0.10 | 0.145 | 0.199 | 0.248 | 0.295 | 0.379 |
| 0.15 | 0.162 | 0.218 | 0.273 | 0.327 | 0.417 |
| 0.20 | 0.164 | 0.227 | 0.290 | 0.351 | 0.451 |
| 0.30 | 0.203 | 0.284 | 0.351 | 0.422 | 0.541 |
| 0.50 | 0.226 | 0.320 | 0.398 | 0.492 | 0.643 |
| 0.79 | 0.216 | 0.308 | 0.386 | 0.479 | 0.681 |
| 1.24 | 0.210 | 0.292 | 0.371 | 0.447 | 0.676 |
| 1.98 | 0.219 | 0.300 | 0.369 | 0.466 | 0.725 |
| 3.03 | 0.218 | 0.300 | 0.377 | 0.454 | 0.772 |
| 4.02 | 0.208 | 0.302 | 0.391 | 0.467 | 0.834 |
| 5.01 | 0.224 | 0.320 | 0.410 | 0.467 | 0.874 |
| 6.00 | 0.218 | 0.310 | 0.396 | 0.469 | 0.911 |
| 6.99 | 0.228 | 0.305 | 0.428 | 0.453 | 0.941 |
| 8.04 | 0.215 | 0.308 | 0.419 | 0.470 | 1.013 |

The mean squared displacement of Mg, in Å²:

| Time (ps) | 300 K | 400 K | 475 K | 550 K | 650 K |
| --- | --- | --- | --- | --- | --- |
| 0.05 | 0.052 | 0.070 | 0.081 | 0.099 | 0.114 |
| 0.10 | 0.092 | 0.126 | 0.150 | 0.189 | 0.221 |
| 0.15 | 0.084 | 0.118 | 0.146 | 0.192 | 0.228 |
| 0.20 | 0.073 | 0.102 | 0.128 | 0.173 | 0.210 |
| 0.30 | 0.093 | 0.134 | 0.157 | 0.204 | 0.257 |
| 0.50 | 0.096 | 0.141 | 0.168 | 0.234 | 0.293 |
| 0.79 | 0.103 | 0.149 | 0.181 | 0.247 | 0.333 |
| 1.24 | 0.088 | 0.134 | 0.165 | 0.224 | 0.319 |
| 1.98 | 0.092 | 0.134 | 0.162 | 0.221 | 0.346 |
| 3.03 | 0.095 | 0.131 | 0.159 | 0.224 | 0.346 |
| 4.02 | 0.089 | 0.138 | 0.160 | 0.233 | 0.357 |
| 5.01 | 0.095 | 0.143 | 0.174 | 0.225 | 0.372 |
| 6.00 | 0.095 | 0.136 | 0.160 | 0.221 | 0.365 |
| 6.99 | 0.096 | 0.135 | 0.165 | 0.211 | 0.384 |
| 8.04 | 0.092 | 0.132 | 0.155 | 0.231 | 0.412 |

The mean squared displacement of K, in Å²:

| Time (ps) | 300 K | 400 K | 475 K | 550 K | 650 K |
| --- | --- | --- | --- | --- | --- |
| 0.05 | 0.044 | 0.051 | 0.065 | 0.080 | 0.096 |
| 0.10 | 0.136 | 0.159 | 0.205 | 0.254 | 0.306 |
| 0.15 | 0.210 | 0.246 | 0.322 | 0.409 | 0.494 |
| 0.20 | 0.232 | 0.275 | 0.366 | 0.481 | 0.584 |
| 0.30 | 0.203 | 0.250 | 0.341 | 0.469 | 0.575 |
| 0.50 | 0.248 | 0.300 | 0.413 | 0.532 | 0.680 |
| 0.79 | 0.232 | 0.297 | 0.394 | 0.533 | 0.736 |
| 1.24 | 0.196 | 0.263 | 0.351 | 0.440 | 0.686 |
| 1.98 | 0.220 | 0.258 | 0.342 | 0.476 | 0.706 |
| 3.03 | 0.214 | 0.251 | 0.333 | 0.452 | 0.667 |
| 4.02 | 0.199 | 0.275 | 0.368 | 0.464 | 0.719 |
| 5.01 | 0.206 | 0.292 | 0.360 | 0.494 | 0.802 |
| 6.00 | 0.214 | 0.290 | 0.356 | 0.487 | 0.722 |
| 6.99 | 0.226 | 0.262 | 0.331 | 0.444 | 0.786 |
| 8.04 | 0.229 | 0.291 | 0.411 | 0.444 | 0.706 |

The mean squared displacement of Rb, in Å²:

| Time (ps) | 300 K | 400 K | 475 K | 550 K | 650 K |
| --- | --- | --- | --- | --- | --- |
| 0.05 | 0.022 | 0.028 | 0.036 | 0.041 | 0.046 |
| 0.10 | 0.078 | 0.098 | 0.126 | 0.146 | 0.163 |
| 0.15 | 0.146 | 0.186 | 0.239 | 0.278 | 0.310 |
| 0.20 | 0.206 | 0.266 | 0.344 | 0.401 | 0.448 |
| 0.30 | 0.260 | 0.355 | 0.460 | 0.549 | 0.619 |
| 0.50 | 0.255 | 0.370 | 0.472 | 0.578 | 0.687 |
| 0.79 | 0.245 | 0.381 | 0.487 | 0.617 | 0.785 |
| 1.24 | 0.226 | 0.356 | 0.473 | 0.562 | 0.793 |
| 1.98 | 0.244 | 0.375 | 0.466 | 0.618 | 0.849 |
| 3.03 | 0.251 | 0.368 | 0.483 | 0.644 | 0.888 |
| 4.02 | 0.233 | 0.357 | 0.518 | 0.622 | 0.969 |
| 5.01 | 0.241 | 0.397 | 0.539 | 0.661 | 1.047 |
| 6.00 | 0.229 | 0.370 | 0.514 | 0.677 | 1.087 |
| 6.99 | 0.261 | 0.374 | 0.490 | 0.627 | 1.041 |
| 8.04 | 0.258 | 0.372 | 0.534 | 0.682 | 1.156 |

The mean squared displacement of Au, in Å²:

| Time (ps) | 300 K | 400 K | 475 K | 550 K | 650 K |
| --- | --- | --- | --- | --- | --- |
| 0.05 | 0.010 | 0.014 | 0.016 | 0.018 | 0.021 |
| 0.10 | 0.038 | 0.050 | 0.061 | 0.067 | 0.076 |
| 0.15 | 0.077 | 0.103 | 0.125 | 0.138 | 0.156 |
| 0.20 | 0.122 | 0.164 | 0.200 | 0.222 | 0.250 |
| 0.30 | 0.207 | 0.284 | 0.347 | 0.390 | 0.443 |
| 0.50 | 0.281 | 0.404 | 0.498 | 0.578 | 0.686 |
| 0.79 | 0.238 | 0.354 | 0.438 | 0.509 | 0.689 |
| 1.24 | 0.245 | 0.341 | 0.426 | 0.455 | 0.661 |
| 1.98 | 0.288 | 0.364 | 0.429 | 0.528 | 0.679 |
| 3.03 | 0.281 | 0.369 | 0.422 | 0.512 | 0.668 |
| 4.02 | 0.273 | 0.361 | 0.460 | 0.513 | 0.705 |
| 5.01 | 0.295 | 0.395 | 0.469 | 0.558 | 0.736 |
| 6.00 | 0.281 | 0.376 | 0.427 | 0.528 | 0.739 |
| 6.99 | 0.305 | 0.346 | 0.475 | 0.538 | 0.750 |
| 8.04 | 0.315 | 0.345 | 0.442 | 0.527 | 0.707 |

U is the variance of an atom's position along one direction, for the atoms that kept to one site, with their mean position over each picosecond within 1 Å of it, and B = 8π²U is the thermal factor that diffraction would measure. Their errors are from the scatter among copies of one site, and from how far the run was off its temperature, and are doubled, since the copies don't move independently. The counts and the furthest move compare an atom's mean position in the last picosecond with that in the first, so they leave out vibration and fast turning. D is a sixth of the slope of the mean squared displacement, between a tenth and four tenths of the run. It is resolved if it's over three times its error, from resampling the atoms, and ten atoms went beyond 2 Å, or if it's over twice its error and five went beyond 6 Å. The element then diffuses if two went beyond 6 Å, and otherwise D is an upper limit. Short of that, it changes place if any atom went beyond 2 Å, and strays if over a quarter of its atoms didn't keep to one site. Otherwise it vibrates, off its site if half its atoms ended over 0.5 Å from any.

| T (K) | Element | Atoms | Kept one site | Median from a site (Å) | U (Å²) | B (Å²) | Over 2 Å | Over 6 Å | Furthest (Å) | D (cm²/s) | Verdict |
| --- | --- | --- | --- | --- | --- | --- | --- | --- | --- | --- | --- |
| 300 | H | 216 | 214 | 0.10 | 0.0356 ± 0.0006 | 2.81 ± 0.05 | 0 | 0 | 0.7 | not resolved | vibrates |
| 300 | Mg | 72 | 72 | 0.07 | 0.0153 ± 0.0003 | 1.21 ± 0.02 | 0 | 0 | 0.2 | not resolved | vibrates |
| 300 | K | 8 | 8 | 0.11 | 0.0350 ± 0.0021 | 2.76 ± 0.16 | 0 | 0 | 0.2 | not resolved | vibrates |
| 300 | Rb | 32 | 32 | 0.15 | 0.0395 ± 0.0024 | 3.11 ± 0.19 | 0 | 0 | 0.5 | not resolved | vibrates |
| 300 | Au | 32 | 32 | 0.14 | 0.0452 ± 0.0024 | 3.57 ± 0.19 | 0 | 0 | 0.9 | not resolved | vibrates |
| 400 | H | 216 | 213 | 0.09 | 0.0486 ± 0.0012 | 3.83 ± 0.10 | 0 | 0 | 0.8 | not resolved | vibrates |
| 400 | Mg | 72 | 72 | 0.06 | 0.0220 ± 0.0011 | 1.74 ± 0.09 | 0 | 0 | 0.2 | not resolved | vibrates |
| 400 | K | 8 | 8 | 0.08 | 0.0439 ± 0.0031 | 3.47 ± 0.24 | 0 | 0 | 0.3 | not resolved | vibrates |
| 400 | Rb | 32 | 31 | 0.11 | 0.0551 ± 0.0029 | 4.35 ± 0.23 | 0 | 0 | 0.6 | not resolved | vibrates |
| 400 | Au | 32 | 32 | 0.11 | 0.0588 ± 0.0046 | 4.64 ± 0.37 | 0 | 0 | 0.8 | not resolved | vibrates |
| 475 | H | 216 | 209 | 0.14 | 0.0588 ± 0.0013 | 4.64 ± 0.11 | 2 | 0 | 3.2 | not resolved | changes place |
| 475 | Mg | 72 | 72 | 0.08 | 0.0271 ± 0.0013 | 2.14 ± 0.10 | 0 | 0 | 0.3 | not resolved | vibrates |
| 475 | K | 8 | 8 | 0.17 | 0.0598 ± 0.0030 | 4.72 ± 0.24 | 0 | 0 | 0.3 | not resolved | vibrates |
| 475 | Rb | 32 | 28 | 0.24 | 0.0679 ± 0.0028 | 5.36 ± 0.22 | 2 | 0 | 2.2 | not resolved | changes place |
| 475 | Au | 32 | 28 | 0.22 | 0.0667 ± 0.0049 | 5.27 ± 0.38 | 0 | 0 | 0.9 | not resolved | vibrates |
| 550 | H | 216 | 208 | 0.12 | 0.0732 ± 0.0017 | 5.78 ± 0.14 | 0 | 0 | 1.1 | not resolved | vibrates |
| 550 | Mg | 72 | 72 | 0.07 | 0.0370 ± 0.0012 | 2.92 ± 0.09 | 0 | 0 | 0.3 | not resolved | vibrates |
| 550 | K | 8 | 8 | 0.16 | 0.0792 ± 0.0044 | 6.25 ± 0.35 | 0 | 0 | 0.3 | not resolved | vibrates |
| 550 | Rb | 32 | 27 | 0.17 | 0.0812 ± 0.0050 | 6.41 ± 0.39 | 0 | 0 | 1.1 | not resolved | vibrates |
| 550 | Au | 32 | 27 | 0.17 | 0.0774 ± 0.0043 | 6.11 ± 0.34 | 0 | 0 | 1.0 | not resolved | vibrates |
| 650 | H | 216 | 173 | 0.21 | 0.0843 ± 0.0029 | 6.65 ± 0.23 | 18 | 0 | 3.4 | at most 7.58e-7 ± 1.64e-7 | changes place |
| 650 | Mg | 72 | 64 | 0.16 | 0.0488 ± 0.0022 | 3.85 ± 0.18 | 0 | 0 | 1.6 | not resolved | vibrates |
| 650 | K | 8 | 7 | 0.22 | 0.1150 ± 0.0096 | 9.08 ± 0.76 | 0 | 0 | 0.7 | not resolved | vibrates |
| 650 | Rb | 32 | 23 | 0.25 | 0.1092 ± 0.0075 | 8.62 ± 0.59 | 2 | 0 | 2.3 | not resolved | changes place |
| 650 | Au | 32 | 22 | 0.27 | 0.1015 ± 0.0084 | 8.01 ± 0.67 | 1 | 0 | 2.4 | not resolved | changes place |

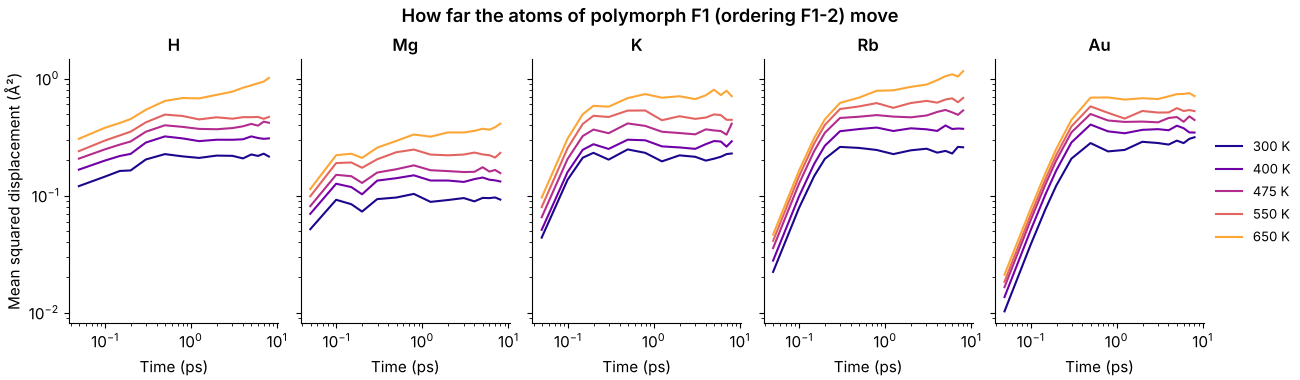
Each element's mean squared displacement against time in polymorph F1 (ordering F1-2), with no defects put in. A level line is bounded motion, such as vibration or a group's turning, and one that keeps rising is hopping, diffusion or the sliding of layers or chains.

#### Radial distributions

g(r) is the density of one element's atoms at a distance r from another's, over their mean density. It was gathered in the mean cell in steps of 0.05 Å, and is printed in steps of 0.1 Å from the first that isn't empty.

At 300 K:

| r (Å) | H–H | H–Mg | H–K | H–Rb | H–Au | Mg–Mg | Mg–K | Mg–Rb | Mg–Au | K–K | K–Rb | K–Au | Rb–Rb | Rb–Au | Au–Au |
| --- | --- | --- | --- | --- | --- | --- | --- | --- | --- | --- | --- | --- | --- | --- | --- |
| 1.45 | 0 | 0 | 0 | 0 | 0.01 | 0 | 0 | 0 | 0 | 0 | 0 | 0 | 0 | 0 | 0 |
| 1.55 | 0 | 0 | 0 | 0 | 2.80 | 0 | 0 | 0 | 0 | 0 | 0 | 0 | 0 | 0 | 0 |
| 1.65 | 0 | 0.06 | 0 | 0 | 10.14 | 0 | 0 | 0 | 0 | 0 | 0 | 0 | 0 | 0 | 0 |
| 1.75 | 0 | 1.29 | 0 | 0 | 2.54 | 0 | 0 | 0 | 0 | 0 | 0 | 0 | 0 | 0 | 0 |
| 1.85 | 0 | 7.19 | 0 | 0 | 0.41 | 0 | 0 | 0 | 0 | 0 | 0 | 0 | 0 | 0 | 0 |
| 1.95 | 0 | 11.09 | 0 | 0 | 0.17 | 0 | 0 | 0 | 0 | 0 | 0 | 0 | 0 | 0 | 0 |
| 2.05 | 0 | 7.07 | 0 | 0 | 0.15 | 0 | 0 | 0 | 0 | 0 | 0 | 0 | 0 | 0 | 0 |
| 2.15 | 0.02 | 2.84 | 0 | 0 | 0.06 | 0 | 0 | 0 | 0 | 0 | 0 | 0 | 0 | 0 | 0 |
| 2.25 | 0.11 | 0.71 | 0.06 | 0 | 0.14 | 0 | 0 | 0 | 0 | 0 | 0 | 0 | 0 | 0 | 0 |
| 2.35 | 0.49 | 0.16 | 0.28 | 0 | 0.13 | 0 | 0 | 0 | 0 | 0 | 0 | 0 | 0 | 0 | 0 |
| 2.45 | 1.24 | 0.06 | 1.13 | 0.11 | 0.15 | 0 | 0 | 0 | 0 | 0 | 0 | 0 | 0 | 0 | 0 |
| 2.55 | 1.99 | 0.02 | 2.47 | 0.65 | 0.22 | 0 | 0 | 0 | 0.11 | 0 | 0 | 0 | 0 | 0 | 0 |
| 2.65 | 2.43 | 0.02 | 3.05 | 1.69 | 0.25 | 0.04 | 0 | 0 | 0.31 | 0 | 0 | 0 | 0 | 0 | 0 |
| 2.75 | 2.68 | 0.02 | 3.38 | 2.56 | 0.33 | 0.56 | 0 | 0 | 0.40 | 0 | 0 | 0 | 0 | 0 | 0 |
| 2.85 | 2.95 | 0.05 | 2.84 | 2.99 | 0.36 | 3.96 | 0 | 0 | 0.52 | 0 | 0 | 0 | 0 | 0 | 0 |
| 2.95 | 2.81 | 0.09 | 2.44 | 2.46 | 0.37 | 6.67 | 0 | 0 | 0.62 | 0 | 0 | 0.07 | 0 | 0 | 0.04 |
| 3.05 | 2.07 | 0.12 | 1.69 | 1.90 | 0.43 | 5.55 | 0 | 0 | 1.06 | 0 | 0 | 0.21 | 0 | 0.03 | 0.45 |
| 3.15 | 1.32 | 0.19 | 1.10 | 1.28 | 0.58 | 3.44 | 0 | 0 | 1.29 | 0 | 0 | 1.31 | 0 | 0.34 | 0.82 |
| 3.25 | 1.07 | 0.43 | 0.57 | 1.07 | 0.70 | 1.96 | 0 | 0.01 | 1.35 | 0 | 0.06 | 4.43 | 0 | 1.97 | 0.99 |
| 3.35 | 0.66 | 1.04 | 0.48 | 0.76 | 0.76 | 1.81 | 0.05 | 0.17 | 1.31 | 0 | 0 | 7.85 | 0.03 | 3.86 | 1.22 |
| 3.45 | 0.45 | 1.67 | 0.33 | 0.61 | 0.82 | 3.01 | 0.39 | 0.48 | 0.87 | 0 | 0.28 | 9.81 | 0.27 | 5.92 | 0.88 |
| 3.55 | 0.45 | 1.99 | 0.25 | 0.50 | 0.81 | 3.56 | 0.41 | 1.03 | 0.68 | 0 | 0.56 | 9.53 | 0.52 | 6.97 | 0.96 |
| 3.65 | 0.51 | 1.75 | 0.30 | 0.43 | 0.84 | 2.44 | 0.98 | 1.43 | 0.75 | 0 | 1.07 | 6.43 | 0.76 | 7.33 | 0.54 |
| 3.75 | 0.73 | 1.19 | 0.32 | 0.40 | 0.94 | 1.41 | 1.18 | 1.47 | 0.83 | 0 | 2.18 | 2.84 | 1.21 | 4.73 | 0.60 |
| 3.85 | 0.99 | 0.85 | 0.30 | 0.44 | 1.07 | 0.42 | 1.18 | 1.60 | 1.13 | 0 | 3.13 | 1.19 | 1.67 | 3.70 | 0.66 |
| 3.95 | 1.01 | 0.69 | 0.48 | 0.64 | 1.03 | 0.08 | 1.30 | 1.74 | 0.98 | 0 | 3.60 | 0.59 | 1.40 | 2.06 | 0.55 |
| 4.05 | 0.75 | 0.68 | 0.51 | 0.73 | 1.07 | 0.02 | 1.25 | 1.50 | 1.04 | 0 | 3.82 | 0.16 | 1.71 | 1.31 | 0.70 |
| 4.15 | 0.56 | 0.65 | 0.54 | 0.89 | 1.08 | 0 | 1.50 | 1.82 | 0.81 | 0 | 3.27 | 0.04 | 1.56 | 1.07 | 1.08 |
| 4.25 | 0.48 | 0.78 | 0.62 | 0.99 | 1.05 | 0 | 1.59 | 1.85 | 0.70 | 0 | 2.64 | 0 | 1.41 | 0.63 | 1.50 |
| 4.35 | 0.51 | 1.28 | 0.77 | 1.16 | 0.97 | 0 | 1.44 | 1.64 | 0.57 | 0 | 2.84 | 0 | 1.66 | 0.27 | 1.71 |
| 4.45 | 0.56 | 2.08 | 0.62 | 1.02 | 1.01 | 0 | 1.63 | 1.78 | 0.65 | 0 | 2.77 | 0 | 1.21 | 0.26 | 1.83 |
| 4.55 | 0.66 | 2.60 | 0.90 | 0.99 | 1.08 | 0 | 1.46 | 1.55 | 0.72 | 0 | 1.92 | 0 | 1.42 | 0.10 | 1.55 |
| 4.65 | 0.89 | 2.42 | 0.95 | 1.05 | 1.07 | 0 | 1.34 | 1.41 | 0.92 | 0 | 1.54 | 0 | 1.45 | 0.03 | 1.27 |
| 4.75 | 1.23 | 1.55 | 1.20 | 1.04 | 1.07 | 0 | 1.00 | 0.99 | 1.00 | 0 | 0.98 | 0 | 0.75 | 0.02 | 0.91 |
| 4.85 | 1.59 | 0.92 | 1.40 | 1.15 | 1.10 | 0.02 | 0.95 | 0.65 | 0.89 | 0 | 0.50 | 0 | 0.85 | 0.02 | 0.67 |
| 4.95 | 1.76 | 0.52 | 1.62 | 1.10 | 1.03 | 0.19 | 0.71 | 0.54 | 0.76 | 0 | 0.48 | 0 | 0.45 | 0.01 | 0.49 |
| 5.05 | 1.64 | 0.40 | 1.53 | 1.29 | 1.06 | 0.66 | 0.51 | 0.49 | 0.71 | 0 | 0.56 | 0 | 0.63 | 0.01 | 0.38 |
| 5.15 | 1.35 | 0.46 | 1.37 | 1.25 | 1.04 | 1.34 | 0.34 | 0.65 | 0.79 | 0 | 0.86 | 0 | 0.63 | 0.01 | 0.37 |
| 5.25 | 1.11 | 0.61 | 1.06 | 1.13 | 1.00 | 1.61 | 0.25 | 0.66 | 0.83 | 0 | 1.14 | 0 | 1.04 | 0.04 | 0.52 |
| 5.35 | 1.00 | 0.71 | 1.03 | 0.93 | 1.06 | 1.83 | 0.34 | 0.80 | 1.14 | 0 | 1.34 | 0 | 1.37 | 0.01 | 0.64 |
| 5.45 | 0.97 | 0.69 | 0.79 | 0.96 | 1.02 | 1.83 | 0.82 | 0.96 | 1.18 | 0 | 1.74 | 0 | 1.35 | 0.03 | 0.86 |
| 5.55 | 0.92 | 0.63 | 0.62 | 0.98 | 1.10 | 1.66 | 1.18 | 1.04 | 1.33 | 0 | 1.38 | 0 | 1.33 | 0.05 | 1.07 |
| 5.65 | 0.94 | 0.56 | 0.51 | 0.97 | 1.15 | 1.33 | 1.82 | 1.20 | 1.30 | 0 | 0.92 | 0 | 1.46 | 0.12 | 1.03 |
| 5.75 | 0.94 | 0.60 | 0.53 | 0.95 | 1.15 | 1.36 | 2.37 | 1.04 | 1.04 | 0 | 0.81 | 0 | 1.09 | 0.17 | 1.24 |
| 5.85 | 0.86 | 0.65 | 0.58 | 0.92 | 1.18 | 1.45 | 2.57 | 1.09 | 0.96 | 0 | 0.65 | 0 | 0.96 | 0.31 | 1.36 |
| 5.95 | 0.76 | 0.77 | 0.72 | 0.93 | 1.25 | 1.14 | 2.34 | 1.00 | 0.97 | 0 | 0.68 | 0.06 | 0.93 | 0.52 | 1.33 |

At 400 K:

| r (Å) | H–H | H–Mg | H–K | H–Rb | H–Au | Mg–Mg | Mg–K | Mg–Rb | Mg–Au | K–K | K–Rb | K–Au | Rb–Rb | Rb–Au | Au–Au |
| --- | --- | --- | --- | --- | --- | --- | --- | --- | --- | --- | --- | --- | --- | --- | --- |
| 1.45 | 0 | 0 | 0 | 0 | 0.02 | 0 | 0 | 0 | 0 | 0 | 0 | 0 | 0 | 0 | 0 |
| 1.55 | 0 | 0 | 0 | 0 | 2.99 | 0 | 0 | 0 | 0 | 0 | 0 | 0 | 0 | 0 | 0 |
| 1.65 | 0 | 0.12 | 0 | 0 | 9.74 | 0 | 0 | 0 | 0 | 0 | 0 | 0 | 0 | 0 | 0 |
| 1.75 | 0 | 1.82 | 0 | 0 | 2.81 | 0 | 0 | 0 | 0 | 0 | 0 | 0 | 0 | 0 | 0 |
| 1.85 | 0 | 7.21 | 0 | 0 | 0.48 | 0 | 0 | 0 | 0 | 0 | 0 | 0 | 0 | 0 | 0 |
| 1.95 | 0 | 9.98 | 0 | 0 | 0.22 | 0 | 0 | 0 | 0 | 0 | 0 | 0 | 0 | 0 | 0 |
| 2.05 | 0.02 | 6.97 | 0 | 0 | 0.09 | 0 | 0 | 0 | 0 | 0 | 0 | 0 | 0 | 0 | 0 |
| 2.15 | 0.04 | 3.02 | 0 | 0 | 0.10 | 0 | 0 | 0 | 0 | 0 | 0 | 0 | 0 | 0 | 0 |
| 2.25 | 0.16 | 1.04 | 0.10 | 0 | 0.12 | 0 | 0 | 0 | 0 | 0 | 0 | 0 | 0 | 0 | 0 |
| 2.35 | 0.58 | 0.38 | 0.28 | 0.03 | 0.14 | 0 | 0 | 0 | 0 | 0 | 0 | 0 | 0 | 0 | 0 |
| 2.45 | 1.29 | 0.11 | 1.20 | 0.17 | 0.11 | 0 | 0 | 0 | 0.01 | 0 | 0 | 0 | 0 | 0 | 0 |
| 2.55 | 1.94 | 0.04 | 2.35 | 0.75 | 0.23 | 0 | 0 | 0 | 0.08 | 0 | 0 | 0 | 0 | 0 | 0 |
| 2.65 | 2.29 | 0.04 | 3.00 | 1.62 | 0.27 | 0.06 | 0 | 0 | 0.28 | 0 | 0 | 0 | 0 | 0 | 0 |
| 2.75 | 2.61 | 0.03 | 3.15 | 2.37 | 0.30 | 0.88 | 0 | 0 | 0.52 | 0 | 0 | 0 | 0 | 0 | 0 |
| 2.85 | 2.94 | 0.03 | 2.31 | 2.58 | 0.29 | 3.26 | 0 | 0 | 0.48 | 0 | 0 | 0 | 0 | 0 | 0 |
| 2.95 | 2.62 | 0.08 | 2.30 | 2.41 | 0.38 | 6.42 | 0 | 0 | 0.70 | 0 | 0 | 0 | 0 | 0.04 | 0.11 |
| 3.05 | 2.02 | 0.14 | 1.87 | 1.85 | 0.45 | 5.48 | 0 | 0 | 0.86 | 0 | 0 | 0.92 | 0 | 0.09 | 0.36 |
| 3.15 | 1.44 | 0.23 | 1.03 | 1.54 | 0.51 | 3.73 | 0 | 0 | 1.36 | 0 | 0 | 1.99 | 0 | 0.63 | 0.63 |
| 3.25 | 1.16 | 0.50 | 1.06 | 1.04 | 0.69 | 2.28 | 0 | 0.05 | 1.41 | 0 | 0 | 3.73 | 0 | 1.95 | 0.94 |
| 3.35 | 0.76 | 0.93 | 0.63 | 0.84 | 0.77 | 1.91 | 0.05 | 0.16 | 1.21 | 0 | 0.06 | 8.00 | 0.12 | 4.31 | 1.30 |
| 3.45 | 0.53 | 1.57 | 0.32 | 0.64 | 0.77 | 2.73 | 0.27 | 0.52 | 0.91 | 0 | 0.22 | 8.93 | 0.22 | 6.19 | 0.81 |
| 3.55 | 0.45 | 1.89 | 0.28 | 0.57 | 0.89 | 3.28 | 0.42 | 0.99 | 0.68 | 0 | 0.52 | 8.55 | 0.57 | 6.36 | 0.76 |
| 3.65 | 0.52 | 1.64 | 0.34 | 0.51 | 0.92 | 2.62 | 0.93 | 1.42 | 0.71 | 0 | 1.09 | 6.28 | 0.59 | 6.00 | 0.97 |
| 3.75 | 0.75 | 1.34 | 0.29 | 0.53 | 0.91 | 1.48 | 0.96 | 1.52 | 0.67 | 0 | 1.96 | 3.35 | 1.25 | 4.70 | 0.73 |
| 3.85 | 0.92 | 0.95 | 0.34 | 0.50 | 0.99 | 0.68 | 1.27 | 1.70 | 0.97 | 0 | 2.23 | 1.96 | 1.47 | 3.58 | 0.62 |
| 3.95 | 0.91 | 0.73 | 0.41 | 0.59 | 1.04 | 0.21 | 1.21 | 1.50 | 0.88 | 0 | 2.75 | 0.64 | 1.84 | 2.49 | 0.45 |
| 4.05 | 0.76 | 0.66 | 0.58 | 0.70 | 1.09 | 0.04 | 1.50 | 1.47 | 0.98 | 0 | 4.07 | 0.44 | 1.67 | 1.76 | 0.98 |
| 4.15 | 0.59 | 0.66 | 0.65 | 0.90 | 1.13 | 0.02 | 1.62 | 1.74 | 0.94 | 0 | 3.69 | 0.08 | 1.54 | 1.11 | 1.19 |
| 4.25 | 0.54 | 0.81 | 0.62 | 1.00 | 1.01 | 0 | 1.76 | 1.65 | 0.76 | 0 | 3.66 | 0 | 1.28 | 0.72 | 1.19 |
| 4.35 | 0.53 | 1.32 | 0.66 | 1.01 | 1.04 | 0 | 1.49 | 1.75 | 0.76 | 0 | 2.55 | 0 | 1.47 | 0.45 | 1.43 |
| 4.45 | 0.59 | 1.88 | 0.73 | 1.05 | 0.95 | 0.01 | 1.63 | 1.70 | 0.66 | 0 | 2.47 | 0 | 1.43 | 0.19 | 1.32 |
| 4.55 | 0.71 | 2.35 | 0.93 | 1.07 | 1.15 | 0 | 1.25 | 1.53 | 0.78 | 0 | 1.98 | 0 | 1.48 | 0.21 | 1.30 |
| 4.65 | 0.89 | 2.26 | 0.99 | 1.02 | 1.06 | 0 | 1.11 | 1.25 | 0.89 | 0 | 1.65 | 0 | 1.16 | 0.10 | 1.53 |
| 4.75 | 1.15 | 1.74 | 1.09 | 1.05 | 1.03 | 0.01 | 0.89 | 1.16 | 0.90 | 0 | 1.20 | 0 | 0.89 | 0.03 | 0.84 |
| 4.85 | 1.51 | 1.10 | 1.33 | 1.04 | 1.06 | 0.06 | 0.88 | 0.87 | 0.89 | 0 | 0.70 | 0 | 0.87 | 0.02 | 0.70 |
| 4.95 | 1.66 | 0.64 | 1.43 | 1.12 | 0.98 | 0.25 | 0.85 | 0.65 | 0.83 | 0 | 0.46 | 0 | 0.74 | 0.01 | 0.78 |
| 5.05 | 1.61 | 0.50 | 1.46 | 1.26 | 1.08 | 0.58 | 0.52 | 0.58 | 0.79 | 0 | 0.70 | 0 | 0.67 | 0.03 | 0.51 |
| 5.15 | 1.40 | 0.50 | 1.24 | 1.14 | 1.02 | 1.15 | 0.52 | 0.60 | 0.87 | 0 | 0.70 | 0 | 0.82 | 0.01 | 0.62 |
| 5.25 | 1.22 | 0.60 | 1.15 | 1.12 | 0.96 | 1.53 | 0.39 | 0.77 | 0.94 | 0 | 1.22 | 0 | 0.83 | 0.02 | 0.59 |
| 5.35 | 1.01 | 0.68 | 1.04 | 1.06 | 1.00 | 1.73 | 0.39 | 0.84 | 1.08 | 0 | 0.99 | 0 | 1.19 | 0.01 | 0.76 |
| 5.45 | 0.94 | 0.69 | 0.83 | 0.97 | 1.04 | 1.88 | 0.76 | 0.90 | 1.22 | 0 | 1.45 | 0 | 1.26 | 0.02 | 0.82 |
| 5.55 | 0.94 | 0.62 | 0.72 | 0.96 | 1.12 | 1.67 | 1.26 | 0.92 | 1.28 | 0 | 1.18 | 0 | 1.34 | 0.09 | 0.83 |
| 5.65 | 0.95 | 0.59 | 0.68 | 0.92 | 1.15 | 1.39 | 1.90 | 1.00 | 1.21 | 0 | 1.27 | 0 | 1.29 | 0.10 | 1.15 |
| 5.75 | 0.90 | 0.58 | 0.56 | 0.96 | 1.20 | 1.38 | 1.80 | 1.08 | 1.14 | 0 | 1.10 | 0.02 | 1.16 | 0.19 | 1.31 |
| 5.85 | 0.86 | 0.62 | 0.61 | 0.95 | 1.24 | 1.39 | 2.35 | 1.05 | 1.00 | 0 | 0.81 | 0.04 | 1.24 | 0.30 | 1.22 |
| 5.95 | 0.80 | 0.72 | 0.71 | 0.94 | 1.25 | 1.23 | 2.22 | 1.02 | 0.99 | 0 | 0.86 | 0.07 | 0.84 | 0.42 | 1.20 |

At 475 K:

| r (Å) | H–H | H–Mg | H–K | H–Rb | H–Au | Mg–Mg | Mg–K | Mg–Rb | Mg–Au | K–K | K–Rb | K–Au | Rb–Rb | Rb–Au | Au–Au |
| --- | --- | --- | --- | --- | --- | --- | --- | --- | --- | --- | --- | --- | --- | --- | --- |
| 1.45 | 0 | 0 | 0 | 0 | 0.05 | 0 | 0 | 0 | 0 | 0 | 0 | 0 | 0 | 0 | 0 |
| 1.55 | 0 | 0 | 0 | 0 | 3.40 | 0 | 0 | 0 | 0 | 0 | 0 | 0 | 0 | 0 | 0 |
| 1.65 | 0 | 0.19 | 0 | 0 | 8.79 | 0 | 0 | 0 | 0 | 0 | 0 | 0 | 0 | 0 | 0 |
| 1.75 | 0 | 2.11 | 0 | 0 | 3.30 | 0 | 0 | 0 | 0 | 0 | 0 | 0 | 0 | 0 | 0 |
| 1.85 | 0 | 7.01 | 0 | 0 | 0.53 | 0 | 0 | 0 | 0 | 0 | 0 | 0 | 0 | 0 | 0 |
| 1.95 | 0 | 9.28 | 0 | 0 | 0.20 | 0 | 0 | 0 | 0 | 0 | 0 | 0 | 0 | 0 | 0 |
| 2.05 | 0.02 | 6.64 | 0 | 0 | 0.11 | 0 | 0 | 0 | 0 | 0 | 0 | 0 | 0 | 0 | 0 |
| 2.15 | 0.06 | 3.44 | 0 | 0 | 0.16 | 0 | 0 | 0 | 0 | 0 | 0 | 0 | 0 | 0 | 0 |
| 2.25 | 0.23 | 1.35 | 0.10 | 0 | 0.15 | 0 | 0 | 0 | 0 | 0 | 0 | 0 | 0 | 0 | 0 |
| 2.35 | 0.65 | 0.47 | 0.73 | 0.07 | 0.12 | 0 | 0 | 0 | 0 | 0 | 0 | 0 | 0 | 0 | 0 |
| 2.45 | 1.23 | 0.17 | 0.99 | 0.34 | 0.16 | 0 | 0 | 0 | 0.01 | 0 | 0 | 0 | 0 | 0 | 0 |
| 2.55 | 1.84 | 0.07 | 2.29 | 0.90 | 0.24 | 0 | 0 | 0 | 0.07 | 0 | 0 | 0 | 0 | 0 | 0 |
| 2.65 | 2.27 | 0.05 | 2.92 | 1.52 | 0.22 | 0.07 | 0 | 0 | 0.20 | 0 | 0 | 0 | 0 | 0 | 0 |
| 2.75 | 2.58 | 0.06 | 3.01 | 2.18 | 0.24 | 0.69 | 0 | 0 | 0.44 | 0 | 0 | 0 | 0 | 0 | 0 |
| 2.85 | 2.69 | 0.06 | 2.16 | 2.40 | 0.32 | 3.28 | 0 | 0 | 0.65 | 0 | 0 | 0 | 0 | 0 | 0 |
| 2.95 | 2.62 | 0.10 | 1.84 | 2.18 | 0.44 | 5.86 | 0 | 0 | 0.73 | 0 | 0 | 0.08 | 0 | 0.04 | 0.19 |
| 3.05 | 2.07 | 0.15 | 1.62 | 1.87 | 0.44 | 5.68 | 0 | 0 | 1.20 | 0 | 0 | 0.72 | 0 | 0.21 | 0.50 |
| 3.15 | 1.57 | 0.27 | 1.21 | 1.48 | 0.56 | 3.91 | 0 | 0 | 1.08 | 0 | 0.13 | 2.43 | 0 | 0.99 | 0.78 |
| 3.25 | 1.18 | 0.51 | 0.88 | 1.12 | 0.65 | 2.70 | 0.06 | 0.02 | 1.24 | 0 | 0.06 | 5.12 | 0.06 | 2.44 | 0.82 |
| 3.35 | 0.80 | 0.94 | 0.80 | 0.91 | 0.82 | 2.05 | 0.10 | 0.19 | 1.20 | 0 | 0 | 6.35 | 0.24 | 4.36 | 0.77 |
| 3.45 | 0.56 | 1.44 | 0.57 | 0.74 | 0.78 | 2.54 | 0.30 | 0.41 | 1.02 | 0 | 0.34 | 7.73 | 0.36 | 5.92 | 0.87 |
| 3.55 | 0.49 | 1.72 | 0.50 | 0.60 | 0.87 | 3.01 | 0.38 | 1.04 | 0.67 | 0 | 0.69 | 7.54 | 0.58 | 5.99 | 1.06 |
| 3.65 | 0.54 | 1.69 | 0.32 | 0.56 | 0.88 | 2.43 | 0.67 | 1.25 | 0.61 | 0 | 1.15 | 5.66 | 0.98 | 5.46 | 0.85 |
| 3.75 | 0.75 | 1.31 | 0.42 | 0.55 | 0.89 | 1.60 | 0.82 | 1.58 | 0.82 | 0 | 1.70 | 3.76 | 0.97 | 4.71 | 0.83 |
| 3.85 | 0.91 | 0.99 | 0.43 | 0.56 | 1.06 | 0.77 | 1.32 | 1.62 | 0.73 | 0 | 2.56 | 2.74 | 1.46 | 3.48 | 0.59 |
| 3.95 | 0.91 | 0.74 | 0.49 | 0.58 | 1.04 | 0.37 | 1.22 | 1.48 | 0.91 | 0 | 2.99 | 1.50 | 1.64 | 2.52 | 0.81 |
| 4.05 | 0.77 | 0.68 | 0.54 | 0.63 | 1.00 | 0.13 | 1.28 | 1.58 | 0.99 | 0 | 3.09 | 0.69 | 1.47 | 1.88 | 0.81 |
| 4.15 | 0.65 | 0.71 | 0.58 | 0.75 | 0.98 | 0.03 | 1.77 | 1.58 | 0.91 | 0 | 3.41 | 0.31 | 1.69 | 1.17 | 0.91 |
| 4.25 | 0.54 | 0.84 | 0.64 | 0.88 | 1.12 | 0.01 | 1.84 | 1.62 | 0.84 | 0 | 2.96 | 0.04 | 1.62 | 0.82 | 1.26 |
| 4.35 | 0.53 | 1.27 | 0.71 | 0.97 | 1.03 | 0.01 | 1.61 | 1.62 | 0.78 | 0 | 2.79 | 0.07 | 1.15 | 0.44 | 1.14 |
| 4.45 | 0.60 | 1.84 | 0.83 | 1.09 | 1.00 | 0 | 1.62 | 1.55 | 0.87 | 0 | 2.56 | 0 | 1.48 | 0.31 | 1.50 |
| 4.55 | 0.70 | 2.24 | 0.85 | 1.05 | 1.05 | 0.01 | 1.27 | 1.48 | 0.82 | 0 | 2.29 | 0.03 | 1.05 | 0.23 | 1.34 |
| 4.65 | 0.89 | 2.21 | 0.96 | 1.06 | 1.02 | 0.01 | 0.96 | 1.29 | 0.84 | 0 | 1.64 | 0 | 1.14 | 0.09 | 1.07 |
| 4.75 | 1.17 | 1.81 | 1.22 | 1.04 | 1.05 | 0.02 | 1.04 | 1.07 | 0.84 | 0 | 1.45 | 0 | 1.23 | 0.08 | 1.08 |
| 4.85 | 1.43 | 1.14 | 1.23 | 1.16 | 1.12 | 0.05 | 0.69 | 0.92 | 0.79 | 0 | 0.88 | 0 | 0.98 | 0.04 | 0.98 |
| 4.95 | 1.57 | 0.75 | 1.17 | 1.13 | 1.06 | 0.24 | 0.63 | 0.86 | 0.83 | 0 | 0.87 | 0 | 1.01 | 0.09 | 0.86 |
| 5.05 | 1.56 | 0.55 | 1.30 | 1.19 | 1.01 | 0.61 | 0.52 | 0.69 | 0.80 | 0 | 0.86 | 0 | 0.81 | 0.01 | 0.61 |
| 5.15 | 1.43 | 0.55 | 1.26 | 1.13 | 1.06 | 1.07 | 0.63 | 0.81 | 0.83 | 0 | 0.68 | 0 | 0.91 | 0.03 | 0.52 |
| 5.25 | 1.21 | 0.61 | 1.11 | 1.13 | 1.03 | 1.60 | 0.58 | 0.76 | 1.02 | 0 | 0.99 | 0 | 0.92 | 0.03 | 0.58 |
| 5.35 | 1.09 | 0.70 | 1.04 | 1.06 | 1.01 | 1.70 | 0.74 | 0.80 | 1.05 | 0 | 1.14 | 0 | 1.08 | 0.03 | 0.70 |
| 5.45 | 0.95 | 0.68 | 0.84 | 0.99 | 1.03 | 1.70 | 0.81 | 0.85 | 1.10 | 0 | 1.30 | 0 | 1.06 | 0.04 | 0.70 |
| 5.55 | 0.90 | 0.64 | 0.72 | 1.01 | 1.06 | 1.61 | 1.35 | 0.91 | 1.26 | 0 | 1.08 | 0 | 1.34 | 0.09 | 1.04 |
| 5.65 | 0.95 | 0.59 | 0.71 | 0.96 | 1.13 | 1.39 | 1.67 | 0.92 | 1.23 | 0 | 1.09 | 0.02 | 1.16 | 0.16 | 1.10 |
| 5.75 | 0.91 | 0.54 | 0.69 | 1.01 | 1.12 | 1.31 | 1.82 | 0.98 | 1.17 | 0 | 0.91 | 0.04 | 0.90 | 0.21 | 1.05 |
| 5.85 | 0.89 | 0.62 | 0.66 | 0.95 | 1.19 | 1.49 | 1.96 | 1.03 | 1.13 | 0 | 1.00 | 0 | 1.05 | 0.33 | 1.32 |
| 5.95 | 0.83 | 0.74 | 0.77 | 0.98 | 1.26 | 1.41 | 1.79 | 1.01 | 1.05 | 0 | 0.94 | 0.04 | 0.98 | 0.59 | 1.26 |

At 550 K:

| r (Å) | H–H | H–Mg | H–K | H–Rb | H–Au | Mg–Mg | Mg–K | Mg–Rb | Mg–Au | K–K | K–Rb | K–Au | Rb–Rb | Rb–Au | Au–Au |
| --- | --- | --- | --- | --- | --- | --- | --- | --- | --- | --- | --- | --- | --- | --- | --- |
| 1.45 | 0 | 0 | 0 | 0 | 0.05 | 0 | 0 | 0 | 0 | 0 | 0 | 0 | 0 | 0 | 0 |
| 1.55 | 0 | 0.01 | 0 | 0 | 3.69 | 0 | 0 | 0 | 0 | 0 | 0 | 0 | 0 | 0 | 0 |
| 1.65 | 0 | 0.30 | 0 | 0 | 8.90 | 0 | 0 | 0 | 0 | 0 | 0 | 0 | 0 | 0 | 0 |
| 1.75 | 0 | 2.58 | 0 | 0 | 3.05 | 0 | 0 | 0 | 0 | 0 | 0 | 0 | 0 | 0 | 0 |
| 1.85 | 0 | 6.67 | 0 | 0 | 0.53 | 0 | 0 | 0 | 0 | 0 | 0 | 0 | 0 | 0 | 0 |
| 1.95 | 0.01 | 8.70 | 0 | 0 | 0.18 | 0 | 0 | 0 | 0 | 0 | 0 | 0 | 0 | 0 | 0 |
| 2.05 | 0.05 | 6.36 | 0.02 | 0 | 0.15 | 0 | 0 | 0 | 0 | 0 | 0 | 0 | 0 | 0 | 0 |
| 2.15 | 0.07 | 3.41 | 0 | 0 | 0.12 | 0 | 0 | 0 | 0 | 0 | 0 | 0 | 0 | 0 | 0 |
| 2.25 | 0.25 | 1.52 | 0.23 | 0.01 | 0.16 | 0 | 0 | 0 | 0 | 0 | 0 | 0 | 0 | 0 | 0 |
| 2.35 | 0.67 | 0.76 | 0.60 | 0.07 | 0.19 | 0 | 0 | 0 | 0 | 0 | 0 | 0 | 0 | 0 | 0 |
| 2.45 | 1.22 | 0.25 | 1.38 | 0.41 | 0.19 | 0 | 0 | 0 | 0.01 | 0 | 0 | 0 | 0 | 0 | 0 |
| 2.55 | 1.78 | 0.18 | 1.97 | 0.87 | 0.18 | 0 | 0 | 0 | 0.08 | 0 | 0 | 0 | 0 | 0 | 0 |
| 2.65 | 2.26 | 0.09 | 2.40 | 1.63 | 0.25 | 0.16 | 0 | 0 | 0.30 | 0 | 0 | 0 | 0 | 0 | 0 |
| 2.75 | 2.52 | 0.07 | 3.01 | 2.06 | 0.22 | 1.02 | 0 | 0 | 0.47 | 0 | 0 | 0 | 0 | 0 | 0 |
| 2.85 | 2.63 | 0.08 | 2.26 | 2.27 | 0.32 | 3.26 | 0 | 0 | 0.73 | 0 | 0 | 0 | 0 | 0 | 0.04 |
| 2.95 | 2.46 | 0.08 | 1.88 | 2.22 | 0.38 | 5.27 | 0 | 0 | 0.85 | 0 | 0 | 0.23 | 0 | 0.06 | 0.15 |
| 3.05 | 2.07 | 0.17 | 1.61 | 1.82 | 0.46 | 5.30 | 0 | 0 | 1.00 | 0 | 0 | 0.86 | 0 | 0.50 | 0.72 |
| 3.15 | 1.62 | 0.29 | 1.35 | 1.41 | 0.55 | 3.79 | 0 | 0.01 | 1.23 | 0 | 0 | 1.76 | 0.07 | 1.00 | 0.91 |
| 3.25 | 1.28 | 0.52 | 0.91 | 1.19 | 0.69 | 2.76 | 0.06 | 0.06 | 0.96 | 0 | 0 | 4.84 | 0.09 | 2.94 | 0.61 |
| 3.35 | 0.85 | 0.91 | 0.81 | 1.01 | 0.72 | 2.47 | 0.16 | 0.20 | 1.10 | 0 | 0.18 | 7.07 | 0.09 | 3.77 | 1.04 |
| 3.45 | 0.61 | 1.29 | 0.59 | 0.70 | 0.89 | 2.50 | 0.35 | 0.50 | 0.94 | 0 | 0.17 | 8.36 | 0.34 | 5.38 | 0.73 |
| 3.55 | 0.52 | 1.60 | 0.49 | 0.63 | 0.86 | 2.68 | 0.47 | 0.98 | 0.81 | 0 | 0.43 | 6.67 | 0.56 | 6.22 | 1.01 |
| 3.65 | 0.57 | 1.65 | 0.44 | 0.54 | 0.85 | 2.38 | 0.74 | 1.21 | 0.66 | 0 | 0.76 | 5.40 | 0.88 | 4.88 | 0.94 |
| 3.75 | 0.71 | 1.34 | 0.43 | 0.58 | 0.89 | 1.60 | 0.83 | 1.56 | 0.69 | 0 | 1.19 | 4.51 | 1.31 | 4.94 | 0.79 |
| 3.85 | 0.87 | 1.05 | 0.48 | 0.58 | 0.98 | 0.96 | 1.39 | 1.57 | 0.89 | 0 | 2.23 | 2.40 | 1.50 | 3.71 | 0.59 |
| 3.95 | 0.84 | 0.80 | 0.47 | 0.66 | 1.02 | 0.53 | 1.38 | 1.66 | 0.84 | 0 | 3.41 | 1.34 | 1.72 | 2.56 | 0.82 |
| 4.05 | 0.76 | 0.73 | 0.41 | 0.75 | 1.08 | 0.29 | 1.48 | 1.60 | 0.79 | 0 | 2.83 | 0.57 | 1.45 | 1.56 | 0.66 |
| 4.15 | 0.69 | 0.72 | 0.66 | 0.75 | 1.05 | 0.10 | 1.77 | 1.53 | 0.82 | 0 | 2.93 | 0.55 | 1.35 | 1.03 | 0.95 |
| 4.25 | 0.60 | 0.95 | 0.68 | 0.87 | 1.10 | 0.04 | 1.54 | 1.69 | 0.98 | 0 | 3.35 | 0.19 | 1.45 | 0.88 | 1.21 |
| 4.35 | 0.55 | 1.20 | 0.74 | 1.02 | 1.02 | 0.02 | 1.50 | 1.47 | 0.91 | 0 | 2.77 | 0.11 | 1.46 | 0.65 | 1.21 |
| 4.45 | 0.58 | 1.77 | 0.89 | 0.95 | 1.01 | 0.01 | 1.30 | 1.74 | 0.76 | 0 | 2.41 | 0.03 | 1.24 | 0.47 | 1.26 |
| 4.55 | 0.72 | 2.06 | 0.83 | 1.12 | 1.06 | 0.01 | 1.13 | 1.46 | 0.79 | 0 | 2.05 | 0 | 1.28 | 0.24 | 1.11 |
| 4.65 | 0.85 | 2.12 | 1.07 | 1.05 | 1.04 | 0.02 | 1.33 | 1.35 | 0.84 | 0 | 2.46 | 0 | 1.23 | 0.20 | 1.17 |
| 4.75 | 1.12 | 1.72 | 1.04 | 1.08 | 1.02 | 0.04 | 0.97 | 1.23 | 0.82 | 0 | 1.10 | 0 | 1.10 | 0.19 | 1.06 |
| 4.85 | 1.36 | 1.30 | 1.23 | 1.12 | 1.03 | 0.08 | 0.90 | 1.00 | 0.84 | 0 | 1.00 | 0.03 | 0.84 | 0.08 | 1.10 |
| 4.95 | 1.50 | 0.87 | 1.25 | 1.16 | 0.99 | 0.25 | 0.70 | 0.76 | 0.89 | 0 | 0.99 | 0.03 | 0.95 | 0.06 | 0.84 |
| 5.05 | 1.54 | 0.62 | 1.22 | 1.13 | 1.03 | 0.62 | 0.64 | 0.72 | 0.86 | 0 | 0.98 | 0 | 1.00 | 0.05 | 0.69 |
| 5.15 | 1.45 | 0.55 | 1.26 | 1.18 | 1.03 | 0.94 | 0.56 | 0.69 | 0.91 | 0 | 0.79 | 0 | 0.80 | 0.04 | 0.53 |
| 5.25 | 1.26 | 0.59 | 1.19 | 1.09 | 1.06 | 1.35 | 0.64 | 0.78 | 0.98 | 0 | 1.10 | 0 | 0.95 | 0.04 | 0.61 |
| 5.35 | 1.13 | 0.63 | 1.07 | 1.03 | 0.97 | 1.64 | 0.85 | 0.75 | 1.09 | 0 | 1.13 | 0 | 1.07 | 0.05 | 0.77 |
| 5.45 | 1.01 | 0.67 | 0.85 | 0.95 | 1.05 | 1.60 | 1.15 | 0.79 | 1.18 | 0 | 1.34 | 0 | 1.20 | 0.06 | 0.69 |
| 5.55 | 0.94 | 0.65 | 0.74 | 0.98 | 1.12 | 1.67 | 1.20 | 0.99 | 1.20 | 0 | 1.33 | 0 | 1.12 | 0.08 | 0.89 |
| 5.65 | 0.93 | 0.60 | 0.72 | 0.98 | 1.14 | 1.46 | 1.59 | 0.87 | 1.18 | 0 | 0.97 | 0 | 1.20 | 0.11 | 1.09 |
| 5.75 | 0.93 | 0.59 | 0.81 | 0.97 | 1.20 | 1.50 | 1.57 | 0.91 | 1.15 | 0 | 0.82 | 0.04 | 0.93 | 0.21 | 1.19 |
| 5.85 | 0.87 | 0.65 | 0.72 | 0.97 | 1.19 | 1.42 | 1.64 | 1.11 | 1.14 | 0 | 0.87 | 0.04 | 0.92 | 0.34 | 1.29 |
| 5.95 | 0.84 | 0.68 | 0.80 | 1.00 | 1.26 | 1.24 | 1.82 | 1.06 | 1.09 | 0 | 0.99 | 0.15 | 0.83 | 0.51 | 1.35 |

At 650 K:

| r (Å) | H–H | H–Mg | H–K | H–Rb | H–Au | Mg–Mg | Mg–K | Mg–Rb | Mg–Au | K–K | K–Rb | K–Au | Rb–Rb | Rb–Au | Au–Au |
| --- | --- | --- | --- | --- | --- | --- | --- | --- | --- | --- | --- | --- | --- | --- | --- |
| 1.45 | 0 | 0 | 0 | 0 | 0.08 | 0 | 0 | 0 | 0 | 0 | 0 | 0 | 0 | 0 | 0 |
| 1.55 | 0 | 0.03 | 0 | 0 | 4.03 | 0 | 0 | 0 | 0 | 0 | 0 | 0 | 0 | 0 | 0 |
| 1.65 | 0 | 0.50 | 0 | 0 | 7.95 | 0 | 0 | 0 | 0 | 0 | 0 | 0 | 0 | 0 | 0 |
| 1.75 | 0 | 2.92 | 0 | 0 | 3.26 | 0 | 0 | 0 | 0 | 0 | 0 | 0 | 0 | 0 | 0 |
| 1.85 | 0 | 6.66 | 0 | 0 | 0.74 | 0 | 0 | 0 | 0 | 0 | 0 | 0 | 0 | 0 | 0 |
| 1.95 | 0.01 | 7.83 | 0 | 0 | 0.24 | 0 | 0 | 0 | 0 | 0 | 0 | 0 | 0 | 0 | 0 |
| 2.05 | 0.04 | 5.90 | 0 | 0 | 0.14 | 0 | 0 | 0 | 0 | 0 | 0 | 0 | 0 | 0 | 0 |
| 2.15 | 0.11 | 3.51 | 0.09 | 0.01 | 0.10 | 0 | 0 | 0 | 0 | 0 | 0 | 0 | 0 | 0 | 0 |
| 2.25 | 0.32 | 1.75 | 0.31 | 0.01 | 0.15 | 0 | 0 | 0 | 0 | 0 | 0 | 0 | 0 | 0 | 0 |
| 2.35 | 0.72 | 0.88 | 0.76 | 0.23 | 0.13 | 0 | 0 | 0 | 0 | 0 | 0 | 0 | 0 | 0 | 0 |
| 2.45 | 1.22 | 0.39 | 1.23 | 0.66 | 0.15 | 0 | 0 | 0 | 0.01 | 0 | 0 | 0 | 0 | 0 | 0 |
| 2.55 | 1.86 | 0.22 | 1.99 | 1.05 | 0.21 | 0 | 0 | 0 | 0.11 | 0 | 0 | 0 | 0 | 0 | 0 |
| 2.65 | 2.21 | 0.13 | 2.40 | 1.60 | 0.21 | 0.16 | 0 | 0 | 0.38 | 0 | 0 | 0 | 0 | 0 | 0 |
| 2.75 | 2.40 | 0.11 | 2.49 | 2.00 | 0.31 | 1.09 | 0 | 0 | 0.54 | 0 | 0 | 0 | 0 | 0 | 0.09 |
| 2.85 | 2.50 | 0.12 | 2.01 | 2.15 | 0.41 | 3.09 | 0 | 0 | 0.56 | 0 | 0 | 0.17 | 0 | 0 | 0.29 |
| 2.95 | 2.26 | 0.16 | 1.92 | 1.90 | 0.42 | 5.02 | 0 | 0 | 0.92 | 0 | 0 | 0.39 | 0 | 0.10 | 0.50 |
| 3.05 | 2.01 | 0.20 | 1.37 | 1.67 | 0.50 | 4.90 | 0 | 0 | 0.98 | 0 | 0 | 1.09 | 0 | 0.65 | 0.51 |
| 3.15 | 1.59 | 0.34 | 1.13 | 1.46 | 0.61 | 4.15 | 0 | 0.02 | 1.23 | 0 | 0.07 | 2.71 | 0.07 | 1.51 | 0.78 |
| 3.25 | 1.34 | 0.56 | 0.89 | 1.13 | 0.67 | 2.81 | 0 | 0.07 | 0.94 | 0 | 0.13 | 4.34 | 0.10 | 3.03 | 0.96 |
| 3.35 | 0.94 | 0.94 | 0.81 | 1.02 | 0.72 | 2.67 | 0.16 | 0.35 | 1.00 | 0 | 0.18 | 6.13 | 0.27 | 4.15 | 1.18 |
| 3.45 | 0.67 | 1.23 | 0.58 | 0.85 | 0.78 | 2.76 | 0.48 | 0.62 | 0.95 | 0 | 0.50 | 5.38 | 0.40 | 4.62 | 1.11 |
| 3.55 | 0.55 | 1.43 | 0.50 | 0.74 | 0.87 | 2.51 | 0.57 | 0.92 | 0.71 | 0 | 0.43 | 5.79 | 0.59 | 5.36 | 0.91 |
| 3.65 | 0.64 | 1.48 | 0.49 | 0.66 | 0.95 | 2.15 | 0.72 | 1.47 | 0.68 | 0 | 1.01 | 5.87 | 0.71 | 5.07 | 0.91 |
| 3.75 | 0.72 | 1.33 | 0.48 | 0.67 | 0.92 | 1.50 | 0.94 | 1.54 | 0.72 | 0 | 1.49 | 3.60 | 1.11 | 4.00 | 0.77 |
| 3.85 | 0.84 | 1.10 | 0.48 | 0.66 | 0.98 | 0.98 | 1.27 | 1.54 | 0.79 | 0 | 1.45 | 3.47 | 1.50 | 3.45 | 0.68 |
| 3.95 | 0.86 | 0.85 | 0.53 | 0.68 | 1.06 | 0.54 | 1.40 | 1.82 | 0.79 | 0 | 2.07 | 1.82 | 1.49 | 2.39 | 0.95 |
| 4.05 | 0.81 | 0.74 | 0.58 | 0.75 | 1.06 | 0.29 | 1.17 | 1.65 | 0.86 | 0 | 2.46 | 1.32 | 1.40 | 2.02 | 0.80 |
| 4.15 | 0.68 | 0.79 | 0.58 | 0.82 | 1.07 | 0.15 | 1.53 | 1.63 | 0.90 | 0 | 2.43 | 0.78 | 1.59 | 1.53 | 1.12 |
| 4.25 | 0.63 | 0.94 | 0.66 | 0.85 | 1.05 | 0.08 | 1.49 | 1.82 | 0.84 | 0 | 2.16 | 0.34 | 1.33 | 0.91 | 1.07 |
| 4.35 | 0.61 | 1.30 | 0.77 | 0.95 | 0.99 | 0.08 | 1.44 | 1.56 | 0.85 | 0 | 2.46 | 0.40 | 1.54 | 0.63 | 1.12 |
| 4.45 | 0.66 | 1.65 | 0.94 | 1.00 | 1.00 | 0.03 | 1.21 | 1.45 | 0.89 | 0 | 3.10 | 0.17 | 1.26 | 0.62 | 1.11 |
| 4.55 | 0.74 | 1.97 | 0.89 | 1.01 | 0.94 | 0.05 | 1.32 | 1.37 | 0.82 | 0 | 2.25 | 0.10 | 1.49 | 0.41 | 1.11 |
| 4.65 | 0.90 | 1.92 | 1.05 | 1.03 | 1.02 | 0.07 | 1.08 | 1.19 | 0.76 | 0 | 1.66 | 0.12 | 1.28 | 0.27 | 0.85 |
| 4.75 | 1.08 | 1.76 | 1.16 | 1.08 | 1.00 | 0.08 | 0.85 | 1.19 | 0.83 | 0 | 1.65 | 0.03 | 1.15 | 0.20 | 0.94 |
| 4.85 | 1.28 | 1.29 | 1.21 | 1.12 | 0.94 | 0.17 | 1.12 | 1.06 | 0.82 | 0 | 1.32 | 0 | 1.18 | 0.12 | 0.82 |
| 4.95 | 1.41 | 0.96 | 1.08 | 1.08 | 1.02 | 0.31 | 0.86 | 0.79 | 0.79 | 0 | 1.52 | 0 | 1.06 | 0.16 | 0.70 |
| 5.05 | 1.44 | 0.72 | 1.33 | 1.07 | 1.04 | 0.64 | 0.68 | 0.82 | 0.92 | 0 | 1.13 | 0 | 0.70 | 0.14 | 0.70 |
| 5.15 | 1.41 | 0.61 | 1.28 | 1.20 | 1.01 | 0.95 | 0.70 | 0.79 | 0.91 | 0 | 1.50 | 0.03 | 0.97 | 0.13 | 0.61 |
| 5.25 | 1.27 | 0.62 | 1.20 | 1.11 | 1.08 | 1.32 | 0.78 | 0.82 | 1.01 | 0 | 1.20 | 0 | 0.81 | 0.09 | 0.67 |
| 5.35 | 1.11 | 0.63 | 1.04 | 1.08 | 1.07 | 1.51 | 0.75 | 0.83 | 1.13 | 0 | 1.41 | 0.02 | 0.87 | 0.10 | 0.71 |
| 5.45 | 1.00 | 0.64 | 0.98 | 1.03 | 1.08 | 1.54 | 1.09 | 0.89 | 1.15 | 0 | 1.39 | 0.14 | 1.01 | 0.22 | 0.88 |
| 5.55 | 0.94 | 0.66 | 0.84 | 0.98 | 1.12 | 1.56 | 0.97 | 0.86 | 1.12 | 0 | 1.07 | 0.04 | 0.71 | 0.23 | 1.10 |
| 5.65 | 0.92 | 0.63 | 0.80 | 0.98 | 1.15 | 1.48 | 1.47 | 0.90 | 1.17 | 0 | 1.12 | 0.19 | 0.97 | 0.19 | 0.98 |
| 5.75 | 0.90 | 0.63 | 0.75 | 0.99 | 1.17 | 1.37 | 1.68 | 0.92 | 1.20 | 0 | 1.00 | 0.16 | 1.13 | 0.29 | 1.12 |
| 5.85 | 0.88 | 0.63 | 0.78 | 1.02 | 1.23 | 1.48 | 1.67 | 0.92 | 1.19 | 0 | 1.05 | 0.26 | 0.82 | 0.42 | 1.14 |
| 5.95 | 0.84 | 0.70 | 0.79 | 0.96 | 1.21 | 1.22 | 1.60 | 0.94 | 1.20 | 0 | 1.14 | 0.25 | 0.78 | 0.54 | 1.15 |

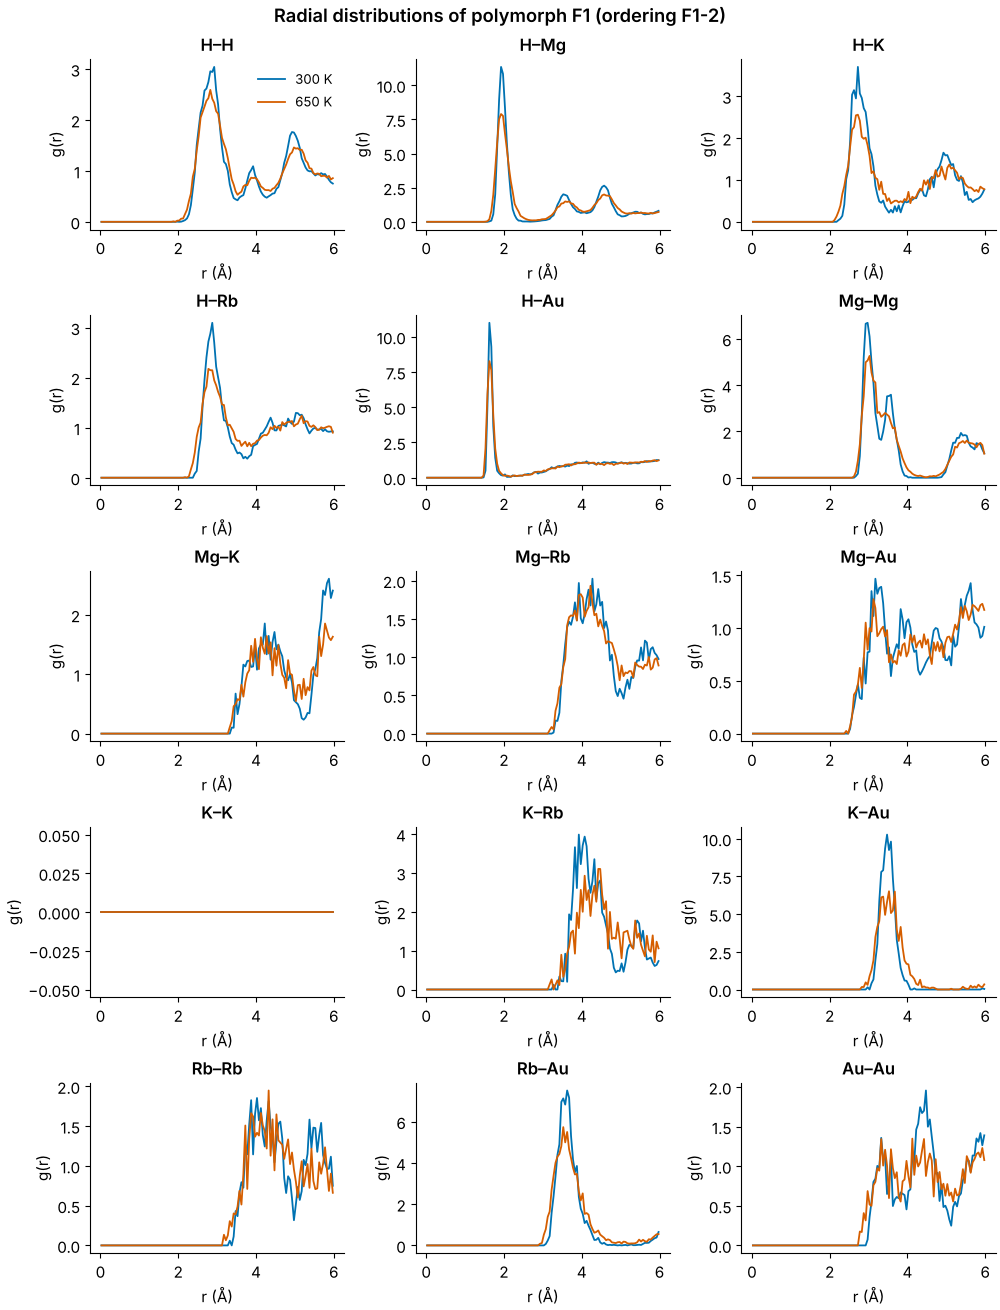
The radial distribution of each pair of elements in polymorph F1 (ordering F1-2), at 300 and 650 K.

The number of neighbours is the integral of 4πr²ρ g(r) out to the minimum after the first peak, on the finer steps. A peak under 0.8 doesn't count, and a pair is left out unless g(r), smoothed, then falls to under 1 and under 0.6 of the peak within the range gathered.

| T (K) | Pair | Peak (Å) | Height | Minimum (Å) | Of the second round the first | Of the first round the second |
| --- | --- | --- | --- | --- | --- | --- |
| 300 | H–H | 2.93 | 3.0 | 3.55 | 8.37 | 8.37 |
| 400 | H–H | 2.83 | 3.0 | 3.60 | 8.49 | 8.49 |
| 475 | H–H | 2.83 | 2.7 | 3.60 | 8.45 | 8.45 |
| 550 | H–H | 2.83 | 2.7 | 3.60 | 8.40 | 8.40 |
| 650 | H–H | 2.83 | 2.6 | 3.60 | 8.34 | 8.34 |
| 300 | H–Mg | 1.93 | 11.3 | 2.70 | 1.97 | 5.90 |
| 400 | H–Mg | 1.93 | 10.2 | 2.80 | 1.97 | 5.92 |
| 475 | H–Mg | 1.93 | 9.3 | 2.70 | 1.97 | 5.90 |
| 550 | H–Mg | 1.93 | 8.7 | 2.80 | 1.98 | 5.93 |
| 650 | H–Mg | 1.93 | 7.9 | 2.80 | 1.97 | 5.92 |
| 300 | H–K | 2.73 | 3.7 | 3.55 | 0.29 | 7.90 |
| 400 | H–K | 2.78 | 3.2 | 3.60 | 0.29 | 7.91 |
| 475 | H–K | 2.68 | 3.5 | 3.70 | 0.30 | 8.02 |
| 550 | H–K | 2.73 | 3.1 | 3.80 | 0.31 | 8.30 |
| 650 | H–K | 2.73 | 2.6 | 3.80 | 0.29 | 7.89 |
| 300 | H–Rb | 2.88 | 3.1 | 3.80 | 1.15 | 7.79 |
| 400 | H–Rb | 2.88 | 2.7 | 3.75 | 1.13 | 7.62 |
| 475 | H–Rb | 2.88 | 2.5 | 3.80 | 1.15 | 7.77 |
| 550 | H–Rb | 2.88 | 2.4 | 3.80 | 1.14 | 7.72 |
| 650 | H–Rb | 2.78 | 2.2 | 3.90 | 1.23 | 8.33 |
| 300 | H–Au | 1.62 | 11.0 | 2.20 | 0.33 | 2.24 |
| 400 | H–Au | 1.62 | 10.3 | 2.15 | 0.33 | 2.23 |
| 475 | H–Au | 1.62 | 9.5 | 2.10 | 0.33 | 2.20 |
| 550 | H–Au | 1.62 | 9.3 | 2.10 | 0.33 | 2.20 |
| 650 | H–Au | 1.62 | 8.3 | 2.20 | 0.33 | 2.21 |
| 475 | Mg–Mg | 2.98 | 6.4 | 4.45 | 6.00 | 6.00 |
| 550 | Mg–Mg | 3.03 | 5.4 | 4.55 | 5.99 | 5.99 |
| 650 | Mg–Mg | 3.03 | 5.3 | 4.50 | 5.97 | 5.97 |
| 300 | Mg–K | 4.23 | 1.9 | 5.25 | 0.66 | 5.95 |
| 400 | Mg–K | 4.23 | 1.9 | 5.30 | 0.67 | 6.00 |
| 475 | Mg–K | 4.23 | 2.2 | 5.10 | 0.60 | 5.38 |
| 550 | Mg–K | 4.17 | 2.0 | 5.15 | 0.62 | 5.60 |
| 650 | Mg–K | 4.28 | 1.6 | 5.10 | 0.60 | 5.40 |
| 300 | Mg–Rb | 4.28 | 2.0 | 5.05 | 2.85 | 6.41 |
| 400 | Mg–Rb | 4.38 | 1.9 | 5.10 | 2.88 | 6.49 |
| 475 | Mg–Rb | 3.83 | 1.7 | 5.10 | 2.83 | 6.37 |
| 550 | Mg–Rb | 3.93 | 1.7 | 5.15 | 2.93 | 6.60 |
| 650 | Mg–Rb | 4.23 | 1.9 | 5.10 | 2.91 | 6.55 |
| 300 | Mg–Au | 3.18 | 1.5 | 3.60 | 0.64 | 1.43 |
| 400 | Mg–Au | 3.23 | 1.5 | 3.70 | 0.69 | 1.56 |
| 475 | Mg–Au | 3.28 | 1.2 | 3.65 | 0.65 | 1.47 |
| 300 | K–Rb | 3.93 | 4.0 | 4.95 | 4.02 | 1.01 |
| 400 | K–Rb | 4.03 | 4.1 | 5.00 | 4.02 | 1.01 |
| 475 | K–Rb | 4.12 | 3.7 | 5.15 | 4.25 | 1.06 |
| 550 | K–Rb | 4.23 | 3.5 | 5.20 | 4.25 | 1.06 |
| 300 | K–Au | 3.48 | 10.3 | 4.35 | 4.00 | 1.00 |
| 400 | K–Au | 3.48 | 9.5 | 4.35 | 4.00 | 1.00 |
| 475 | K–Au | 3.53 | 8.8 | 4.70 | 4.00 | 1.00 |
| 550 | K–Au | 3.48 | 8.9 | 4.60 | 3.99 | 1.00 |
| 650 | K–Au | 3.53 | 6.5 | 4.90 | 3.99 | 1.00 |
| 300 | Rb–Rb | 4.03 | 1.9 | 5.00 | 2.42 | 2.42 |
| 400 | Rb–Rb | 3.98 | 2.0 | 5.05 | 2.48 | 2.48 |
| 475 | Rb–Rb | 4.28 | 1.8 | 5.15 | 2.72 | 2.72 |
| 650 | Rb–Rb | 3.88 | 1.7 | 5.10 | 2.65 | 2.65 |
| 300 | Rb–Au | 3.62 | 7.5 | 5.00 | 4.00 | 4.00 |
| 400 | Rb–Au | 3.43 | 6.6 | 5.20 | 4.00 | 4.00 |
| 475 | Rb–Au | 3.53 | 6.3 | 5.10 | 4.00 | 4.00 |
| 550 | Rb–Au | 3.53 | 6.5 | 5.15 | 4.00 | 4.00 |
| 650 | Rb–Au | 3.53 | 5.7 | 5.30 | 4.06 | 4.06 |
| 300 | Au–Au | 3.33 | 1.4 | 3.75 | 0.52 | 0.52 |
| 400 | Au–Au | 3.33 | 1.5 | 3.95 | 0.66 | 0.66 |
| 550 | Au–Au | 4.42 | 1.5 | 5.20 | 2.50 | 2.50 |

#### Vibrational spectra

Each element's spectrum is the power of the Fourier transform of its velocities, in overlapping windows of 4 ps, with the frequencies corrected for the time step. For comparison the 1080 harmonic modes of the same box were found at 0 K by finite displacements, up to 63.7 THz, and none is imaginary beyond 0.3i THz. The difference between the two is from expansion and anharmonic motion.

The spectrum of H in 1/THz, smoothed by a Gaussian of σ = 0.75 THz, up to 73.1 THz and without the empty rows:

| THz | Harmonic | 300 K | 400 K | 475 K | 550 K | 650 K |
| --- | --- | --- | --- | --- | --- | --- |
| 0.62 | 0.001 | 0.001 | 0.001 | 0.001 | 0.001 | 0.001 |
| 1.88 | 0.001 | 0.002 | 0.002 | 0.002 | 0.002 | 0.002 |
| 3.12 | 0.002 | 0.002 | 0.002 | 0.003 | 0.003 | 0.003 |
| 4.38 | 0.003 | 0.004 | 0.004 | 0.004 | 0.004 | 0.005 |
| 5.62 | 0.003 | 0.004 | 0.005 | 0.005 | 0.005 | 0.006 |
| 6.88 | 0.002 | 0.005 | 0.006 | 0.006 | 0.007 | 0.007 |
| 8.12 | 0.003 | 0.008 | 0.010 | 0.009 | 0.010 | 0.009 |
| 9.38 | 0.011 | 0.012 | 0.012 | 0.012 | 0.012 | 0.011 |
| 10.62 | 0.018 | 0.011 | 0.011 | 0.012 | 0.012 | 0.013 |
| 11.88 | 0.012 | 0.010 | 0.011 | 0.012 | 0.012 | 0.014 |
| 13.12 | 0.007 | 0.013 | 0.015 | 0.016 | 0.016 | 0.018 |
| 14.38 | 0.014 | 0.023 | 0.026 | 0.024 | 0.024 | 0.026 |
| 15.62 | 0.031 | 0.031 | 0.030 | 0.028 | 0.027 | 0.028 |
| 16.88 | 0.043 | 0.029 | 0.025 | 0.025 | 0.025 | 0.025 |
| 18.12 | 0.023 | 0.022 | 0.022 | 0.023 | 0.025 | 0.024 |
| 19.38 | 0.015 | 0.021 | 0.024 | 0.024 | 0.026 | 0.025 |
| 20.62 | 0.019 | 0.022 | 0.025 | 0.024 | 0.024 | 0.027 |
| 21.88 | 0.012 | 0.020 | 0.024 | 0.025 | 0.026 | 0.030 |
| 23.12 | 0.025 | 0.027 | 0.031 | 0.033 | 0.033 | 0.035 |
| 24.38 | 0.038 | 0.034 | 0.035 | 0.036 | 0.037 | 0.036 |
| 25.62 | 0.030 | 0.035 | 0.034 | 0.035 | 0.035 | 0.035 |
| 26.88 | 0.031 | 0.036 | 0.035 | 0.035 | 0.035 | 0.033 |
| 28.12 | 0.045 | 0.035 | 0.034 | 0.033 | 0.033 | 0.031 |
| 29.38 | 0.039 | 0.031 | 0.030 | 0.031 | 0.030 | 0.030 |
| 30.62 | 0.022 | 0.030 | 0.031 | 0.032 | 0.032 | 0.031 |
| 31.88 | 0.031 | 0.034 | 0.035 | 0.034 | 0.034 | 0.031 |
| 33.12 | 0.040 | 0.038 | 0.037 | 0.035 | 0.033 | 0.031 |
| 34.38 | 0.042 | 0.038 | 0.036 | 0.034 | 0.032 | 0.030 |
| 35.62 | 0.041 | 0.034 | 0.031 | 0.029 | 0.029 | 0.026 |
| 36.88 | 0.030 | 0.027 | 0.025 | 0.024 | 0.025 | 0.022 |
| 38.12 | 0.019 | 0.022 | 0.020 | 0.019 | 0.020 | 0.019 |
| 39.38 | 0.018 | 0.016 | 0.016 | 0.015 | 0.015 | 0.015 |
| 40.62 | 0.013 | 0.013 | 0.013 | 0.012 | 0.012 | 0.012 |
| 41.88 | 0.018 | 0.011 | 0.010 | 0.010 | 0.008 | 0.008 |
| 43.12 | 0.015 | 0.007 | 0.006 | 0.006 | 0.006 | 0.006 |
| 44.38 | 0.003 | 0.004 | 0.004 | 0.004 | 0.004 | 0.005 |
| 45.62 | 0.000 | 0.003 | 0.003 | 0.003 | 0.003 | 0.004 |
| 46.88 | 0.000 | 0.002 | 0.003 | 0.003 | 0.003 | 0.003 |
| 48.12 | 0.001 | 0.002 | 0.003 | 0.003 | 0.003 | 0.003 |
| 49.38 | 0.006 | 0.002 | 0.003 | 0.003 | 0.003 | 0.003 |
| 50.62 | 0.002 | 0.002 | 0.003 | 0.003 | 0.003 | 0.004 |
| 51.88 | 0.000 | 0.003 | 0.003 | 0.004 | 0.005 | 0.005 |
| 53.12 | 0.000 | 0.006 | 0.007 | 0.008 | 0.008 | 0.008 |
| 54.38 | 0.010 | 0.012 | 0.012 | 0.012 | 0.010 | 0.009 |
| 55.62 | 0.019 | 0.009 | 0.009 | 0.008 | 0.007 | 0.006 |
| 56.88 | 0.009 | 0.004 | 0.004 | 0.004 | 0.004 | 0.004 |
| 58.12 | 0.001 | 0.002 | 0.002 | 0.003 | 0.003 | 0.003 |
| 59.38 | 0.000 | 0.002 | 0.002 | 0.003 | 0.003 | 0.004 |
| 60.62 | 0.000 | 0.003 | 0.003 | 0.004 | 0.005 | 0.007 |
| 61.88 | 0.001 | 0.008 | 0.007 | 0.008 | 0.010 | 0.009 |
| 63.12 | 0.016 | 0.013 | 0.011 | 0.009 | 0.010 | 0.007 |
| 64.38 | 0.011 | 0.005 | 0.004 | 0.004 | 0.004 | 0.003 |
| 65.62 | 0.001 | 0.001 | 0.001 | 0.001 | 0.001 | 0.001 |
| 66.88 | 0.000 | 0.000 | 0.001 | 0.001 | 0.001 | 0.001 |
| 68.12 | 0.000 | 0.000 | 0.000 | 0.000 | 0.001 | 0.001 |

The spectrum of Mg in 1/THz, smoothed by a Gaussian of σ = 0.75 THz, up to 73.1 THz and without the empty rows:

| THz | Harmonic | 300 K | 400 K | 475 K | 550 K | 650 K |
| --- | --- | --- | --- | --- | --- | --- |
| 0.62 | 0.009 | 0.010 | 0.010 | 0.012 | 0.013 | 0.017 |
| 1.88 | 0.024 | 0.030 | 0.031 | 0.035 | 0.039 | 0.044 |
| 3.12 | 0.054 | 0.071 | 0.075 | 0.083 | 0.093 | 0.095 |
| 4.38 | 0.145 | 0.154 | 0.161 | 0.169 | 0.164 | 0.166 |
| 5.62 | 0.180 | 0.169 | 0.178 | 0.168 | 0.164 | 0.164 |
| 6.88 | 0.126 | 0.118 | 0.112 | 0.100 | 0.106 | 0.103 |
| 8.12 | 0.072 | 0.072 | 0.060 | 0.058 | 0.059 | 0.061 |
| 9.38 | 0.052 | 0.056 | 0.055 | 0.061 | 0.057 | 0.052 |
| 10.62 | 0.063 | 0.056 | 0.056 | 0.052 | 0.046 | 0.038 |
| 11.88 | 0.035 | 0.025 | 0.025 | 0.019 | 0.019 | 0.016 |
| 13.12 | 0.006 | 0.005 | 0.005 | 0.005 | 0.005 | 0.006 |
| 14.38 | 0.002 | 0.003 | 0.004 | 0.004 | 0.004 | 0.004 |
| 15.62 | 0.003 | 0.003 | 0.003 | 0.003 | 0.003 | 0.003 |
| 16.88 | 0.003 | 0.002 | 0.002 | 0.002 | 0.002 | 0.002 |
| 18.12 | 0.002 | 0.001 | 0.001 | 0.002 | 0.002 | 0.002 |
| 19.38 | 0.001 | 0.001 | 0.001 | 0.002 | 0.002 | 0.002 |
| 20.62 | 0.001 | 0.001 | 0.001 | 0.001 | 0.001 | 0.002 |
| 21.88 | 0.001 | 0.001 | 0.001 | 0.001 | 0.001 | 0.002 |
| 23.12 | 0.001 | 0.001 | 0.001 | 0.001 | 0.001 | 0.001 |
| 24.38 | 0.001 | 0.001 | 0.001 | 0.002 | 0.001 | 0.002 |
| 25.62 | 0.001 | 0.001 | 0.001 | 0.002 | 0.002 | 0.002 |
| 26.88 | 0.001 | 0.002 | 0.002 | 0.002 | 0.002 | 0.002 |
| 28.12 | 0.002 | 0.002 | 0.002 | 0.002 | 0.002 | 0.002 |
| 29.38 | 0.002 | 0.002 | 0.001 | 0.002 | 0.001 | 0.001 |
| 30.62 | 0.001 | 0.001 | 0.001 | 0.001 | 0.001 | 0.001 |
| 31.88 | 0.001 | 0.001 | 0.001 | 0.001 | 0.001 | 0.001 |
| 33.12 | 0.001 | 0.001 | 0.001 | 0.001 | 0.001 | 0.001 |
| 34.38 | 0.001 | 0.001 | 0.001 | 0.001 | 0.001 | 0.001 |
| 35.62 | 0.001 | 0.001 | 0.001 | 0.001 | 0.001 | 0.001 |
| 36.88 | 0.001 | 0.001 | 0.001 | 0.001 | 0.001 | 0.001 |
| 38.12 | 0.001 | 0.001 | 0.001 | 0.001 | 0.001 | 0.001 |
| 39.38 | 0.001 | 0.000 | 0.000 | 0.000 | 0.000 | 0.000 |

The spectrum of K in 1/THz, smoothed by a Gaussian of σ = 0.75 THz, up to 73.1 THz and without the empty rows:

| THz | Harmonic | 300 K | 400 K | 475 K | 550 K | 650 K |
| --- | --- | --- | --- | --- | --- | --- |
| 0.62 | 0.037 | 0.055 | 0.054 | 0.055 | 0.068 | 0.068 |
| 1.88 | 0.150 | 0.196 | 0.209 | 0.204 | 0.233 | 0.241 |
| 3.12 | 0.347 | 0.320 | 0.311 | 0.325 | 0.309 | 0.302 |
| 4.38 | 0.214 | 0.172 | 0.164 | 0.158 | 0.135 | 0.131 |
| 5.62 | 0.034 | 0.033 | 0.037 | 0.034 | 0.030 | 0.031 |
| 6.88 | 0.003 | 0.006 | 0.008 | 0.007 | 0.007 | 0.007 |
| 8.12 | 0.001 | 0.003 | 0.003 | 0.003 | 0.003 | 0.003 |
| 9.38 | 0.002 | 0.002 | 0.002 | 0.002 | 0.002 | 0.002 |
| 10.62 | 0.003 | 0.002 | 0.002 | 0.001 | 0.001 | 0.001 |
| 11.88 | 0.001 | 0.001 | 0.001 | 0.001 | 0.001 | 0.001 |
| 13.12 | 0.000 | 0.001 | 0.001 | 0.001 | 0.001 | 0.001 |
| 14.38 | 0.000 | 0.001 | 0.001 | 0.001 | 0.001 | 0.001 |
| 15.62 | 0.001 | 0.001 | 0.001 | 0.001 | 0.000 | 0.000 |
| 16.88 | 0.001 | 0.000 | 0.000 | 0.000 | 0.000 | 0.000 |

The spectrum of Rb in 1/THz, smoothed by a Gaussian of σ = 0.75 THz, up to 73.1 THz and without the empty rows:

| THz | Harmonic | 300 K | 400 K | 475 K | 550 K | 650 K |
| --- | --- | --- | --- | --- | --- | --- |
| 0.62 | 0.156 | 0.169 | 0.172 | 0.185 | 0.189 | 0.186 |
| 1.88 | 0.380 | 0.372 | 0.374 | 0.370 | 0.368 | 0.361 |
| 3.12 | 0.205 | 0.193 | 0.188 | 0.178 | 0.173 | 0.176 |
| 4.38 | 0.031 | 0.036 | 0.034 | 0.032 | 0.033 | 0.038 |
| 5.62 | 0.009 | 0.009 | 0.009 | 0.008 | 0.009 | 0.011 |
| 6.88 | 0.002 | 0.002 | 0.002 | 0.002 | 0.002 | 0.003 |
| 8.12 | 0.000 | 0.001 | 0.001 | 0.001 | 0.001 | 0.001 |
| 9.38 | 0.000 | 0.001 | 0.001 | 0.001 | 0.001 | 0.001 |
| 10.62 | 0.001 | 0.000 | 0.000 | 0.000 | 0.000 | 0.000 |

The spectrum of Au in 1/THz, smoothed by a Gaussian of σ = 0.75 THz, up to 73.1 THz and without the empty rows:

| THz | Harmonic | 300 K | 400 K | 475 K | 550 K | 650 K |
| --- | --- | --- | --- | --- | --- | --- |
| 0.62 | 0.316 | 0.337 | 0.344 | 0.352 | 0.356 | 0.359 |
| 1.88 | 0.352 | 0.323 | 0.318 | 0.313 | 0.302 | 0.291 |
| 3.12 | 0.072 | 0.069 | 0.066 | 0.062 | 0.063 | 0.063 |
| 4.38 | 0.011 | 0.012 | 0.011 | 0.011 | 0.011 | 0.012 |
| 5.62 | 0.004 | 0.003 | 0.003 | 0.003 | 0.003 | 0.004 |
| 6.88 | 0.001 | 0.001 | 0.001 | 0.001 | 0.001 | 0.002 |
| 8.12 | 0.000 | 0.001 | 0.001 | 0.001 | 0.001 | 0.001 |
| 9.38 | 0.000 | 0.000 | 0.000 | 0.000 | 0.000 | 0.001 |
| 16.88 | 0.001 | 0.000 | 0.000 | 0.000 | 0.000 | 0.000 |
| 23.12 | 0.000 | 0.000 | 0.000 | 0.000 | 0.000 | 0.001 |
| 24.38 | 0.001 | 0.001 | 0.000 | 0.000 | 0.000 | 0.000 |
| 54.38 | 0.001 | 0.001 | 0.001 | 0.001 | 0.001 | 0.000 |
| 55.62 | 0.001 | 0.000 | 0.000 | 0.000 | 0.000 | 0.000 |

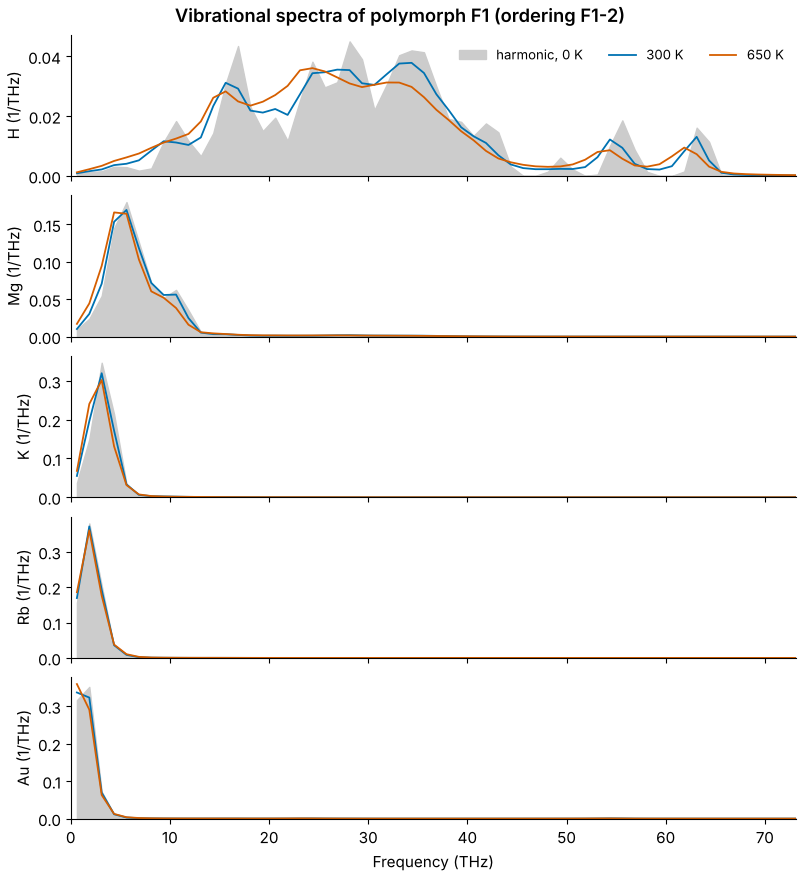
Each element's vibrational spectrum in polymorph F1 (ordering F1-2), from its velocities at 300 and 650 K, over the harmonic spectrum of the same box at 0 K (grey). Each curve has an area of 1.

Each element's mean frequency is the first moment of its spectrum before smoothing, from 0.2 THz to a quarter above the highest harmonic mode. Broad tails count in it, so it can rise while the peaks fall. The table has it in THz, with the error from the scatter between parts of the run, as a root mean square over the temperatures, and its change from the harmonic one.

| Element | Harmonic | 300 K | 400 K | 475 K | 550 K | 650 K |
| --- | --- | --- | --- | --- | --- | --- |
| H | 29.98 | 29.38 ± 0.17 (−2.0%) | 28.95 ± 0.17 (−3.4%) | 28.88 ± 0.17 (−3.7%) | 28.86 ± 0.17 (−3.7%) | 28.41 ± 0.17 (−5.2%) |
| Mg | 7.22 | 7.02 ± 0.07 (−2.8%) | 6.91 ± 0.07 (−4.2%) | 6.83 ± 0.07 (−5.3%) | 6.71 ± 0.07 (−7.0%) | 6.61 ± 0.07 (−8.4%) |
| K | 3.33 | 3.16 ± 0.07 (−4.9%) | 3.17 ± 0.07 (−4.7%) | 3.14 ± 0.07 (−5.6%) | 2.99 ± 0.07 (−10.2%) | 2.98 ± 0.07 (−10.4%) |
| Rb | 2.09 | 2.07 ± 0.01 (−0.9%) | 2.06 ± 0.01 (−1.4%) | 2.01 ± 0.01 (−4.1%) | 2.00 ± 0.01 (−4.6%) | 2.04 ± 0.01 (−2.3%) |
| Au | 1.70 | 1.63 ± 0.04 (−4.0%) | 1.61 ± 0.04 (−5.3%) | 1.58 ± 0.04 (−7.0%) | 1.57 ± 0.04 (−7.6%) | 1.56 ± 0.04 (−8.1%) |

### Over the orderings

Averaged over these orderings, with their spread and their mean error in quadrature, the volume at 300 K is 15.212 ± 0.053 Å³ per atom, the volume's expansion is 88 ± 39 × 10⁻⁶/K and the heat capacity is 3.24 ± 0.16 k per atom.

## NMR shieldings of KRb4Mg9Au4H27, polymorph F1

A magnetic field drives currents in the electrons, whose own field at a nucleus is −σB. The shielding tensor σ has principal values σ₁₁ ≤ σ₂₂ ≤ σ₃₃. Their mean is the isotropic shielding, which places a line under fast spinning. The span σ₃₃ − σ₁₁ and the skew, 3(mean − σ₂₂)/span, give the shape of a powder's line at rest. A spectrum shows shifts and not shieldings, δ = σ(reference) − σ, so each reference here is calculated too.

VASP finds the currents by linear response with gauge-including projectors (GIPAW), at a cutoff of 600 eV and with scalar relativity. It has that response neither for hybrids nor with the kinetic-energy density, so the functional is r²SCAN-L, the form of r²SCAN that takes the density's Laplacian in its place, on the structures as r²SCAN+rVV10 relaxed them. Its gaps are too narrow, which tends to stretch the differences between sites. The k-meshes are moved off Γ, which makes them converge faster, and each crystal is run on two. Their difference is the error bar, which leaves out the functional's error, vibrations and spin–orbit coupling. That last omission matters at and beside Au.

VASP lists each atom's tensor without and with the field of the sample's own magnetisation. The first is used here, and that field is added for a sphere from the valence electrons' susceptibility, since spherical cores add nothing to another nucleus's isotropic shielding. VASP has two approximations to that susceptibility, and this is the one called vGv, whereas its own second column takes pGv. The tensors are then averaged over the crystal's symmetry, of which VASP may use only a part.

Orderings of polymorph F1: F1-1, P1, 45 atoms, standing for orderings with 59% of the polymorph's weight at 300 K; F1-2, P1, 45 atoms, standing for orderings with 33% of the polymorph's weight at 300 K. Taken as metals: MgAu. Rb has a softer PAW file than is usual for shieldings, and ± leaves out any error from that.

For reference, RbMgH3, H2, MgAu and KMgH3 are relaxed in the same way and put through the same calculation. They made up the lowest mixture of competing phases at 0 K in the learned potential of the structure search. DFT may favour another mixture, so a sample that split could hold other phases, with other spectra.

### KRb4Mg9Au4H27, polymorph F1, ordering F1-1

Within 0.02 Å its space group is P1, and its cell of 45 atoms has these vectors in Å, which fix x, y and z: a₁ = (8.7342, 0.0000, 0.0000); a₂ = (-0.3722, 9.4151, 0.0000); a₃ = (-4.3646, -2.7765, 8.0828). Each atom's number in VASP's tables for this cell (a supercell has its own), its site and its fractional coordinates are:

```
  1 H1    0.69872 0.73840 0.00378
  2 H2    0.45056 0.48247 0.54466
  3 H3    0.74473 0.02219 0.06661
  4 H4    0.03880 0.73835 0.00809
  5 H5    0.82106 0.58721 0.64692
  6 H6    0.06107 0.01635 0.03449
  7 H7    0.37189 0.74234 0.01009
  8 H8    0.15776 0.28534 0.40758
  9 H9    0.39823 0.02218 0.04710
 10 H10   0.96677 0.59881 0.20888
 11 H11   0.95177 0.30163 0.93087
 12 H12   0.99547 0.87960 0.25044
 13 H13   0.28931 0.59547 0.19218
 14 H14   0.64420 0.25799 0.35854
 15 H15   0.33397 0.88163 0.25200
 16 H16   0.62642 0.58999 0.20089
 17 H17   0.40360 0.30261 0.94109
 18 H18   0.66466 0.87658 0.25288
 19 H19   0.43354 0.83799 0.77866
 20 H20   0.08256 0.54999 0.53662
 21 H21   0.29162 0.79966 0.47995
 22 H22   0.74111 0.81570 0.77417
 23 H23   0.82775 0.99685 0.61376
 24 H24   0.59026 0.75354 0.47494
 25 H25   0.08890 0.80371 0.77223
 26 H26   0.17089 0.99843 0.62847
 27 H27   0.93164 0.77704 0.47274
 28 Mg1   0.54600 0.88657 0.01674
 29 Mg2   0.87856 0.88193 0.01537
 30 Mg3   0.21390 0.88492 0.01698
 31 Mg4   0.81261 0.72519 0.22949
 32 Mg5   0.15218 0.73257 0.23865
 33 Mg6   0.48649 0.72926 0.23917
 34 Mg7   0.18254 0.78440 0.61744
 35 Mg8   0.49949 0.71951 0.61958
 36 Mg9   0.84069 0.79102 0.62548
 37 K1    0.92562 0.11517 0.43060
 38 Rb1   0.46359 0.13543 0.54170
 39 Rb2   0.29270 0.29947 0.17854
 40 Rb3   0.13420 0.48325 0.82547
 41 Rb4   0.77466 0.32615 0.12592
 42 Au1   0.72832 0.42456 0.49661
 43 Au2   0.24710 0.48010 0.51972
 44 Au3   0.28856 0.14554 0.79436
 45 Au4   0.90026 0.14404 0.78261
```

| Site | Atoms in the cell | Neighbours (within 1.2 times either atom's nearest, as they are or scaled by covalent radii, with no atom but hydrogen between; a cation among anions lists only those) |
| --- | --- | --- |
| H1 | 1 | 3 Mg at 1.97–1.99 Å |
| H2 | 1 | 1 Au at 1.68 Å; 1 Mg at 2.11 Å; 2 Rb at 3.06–3.27 Å |
| H3 | 1 | 2 Mg at 1.90–1.91 Å; 1 Rb at 2.74 Å; 1 K at 2.95 Å |
| H4 | 1 | 3 Mg at 1.98–2.00 Å; 1 Rb at 2.96 Å |
| H5 | 1 | 1 Au at 1.65 Å; 1 Mg at 2.00 Å; 1 Rb at 2.87 Å |
| H6 | 1 | 2 Mg at 1.89–1.90 Å; 1 Rb at 2.85 Å |
| H7 | 1 | 3 Mg at 1.97–2.00 Å; 1 Rb at 2.70 Å |
| H8 | 1 | 1 Au at 1.79 Å; 1 K at 2.66 Å; 2 Rb at 2.96–2.99 Å |
| H9 | 1 | 2 Mg at 1.89–1.91 Å; 1 Rb at 2.95 Å |
| H10 | 1 | 2 Mg at 1.87 Å; 1 Rb at 2.72 Å |
| H11 | 1 | 1 Au at 1.63 Å; 3 Rb at 2.85–2.95 Å |
| H12 | 1 | 3 Mg at 2.00–2.02 Å; 1 K at 2.70 Å |
| H13 | 1 | 2 Mg at 1.89–1.90 Å; 2 Rb at 2.76–2.98 Å |
| H14 | 1 | 1 Au at 1.63 Å; 1 K at 2.75 Å; 3 Rb at 2.86–3.22 Å |
| H15 | 1 | 3 Mg at 2.01–2.02 Å; 1 Rb at 2.84 Å |
| H16 | 1 | 2 Mg at 1.89–1.90 Å; 1 Rb at 2.92 Å |
| H17 | 1 | 1 Au at 1.63 Å; 3 Rb at 2.86–2.94 Å |
| H18 | 1 | 3 Mg at 1.98–2.05 Å; 1 K at 2.67 Å |
| H19 | 1 | 3 Mg at 1.94–1.96 Å |
| H20 | 1 | 1 Au at 1.66 Å; 1 Mg at 2.13 Å; 1 Rb at 2.85 Å |
| H21 | 1 | 3 Mg at 1.96–2.03 Å; 1 Rb at 3.23 Å |
| H22 | 1 | 3 Mg at 1.94–1.95 Å |
| H23 | 1 | 1 Au at 1.65 Å; 1 Mg at 1.98 Å; 1 K at 2.72 Å; 1 Rb at 3.33 Å |
| H24 | 1 | 3 Mg at 1.95–1.97 Å |
| H25 | 1 | 3 Mg at 1.95–1.98 Å; 1 Rb at 3.21 Å |
| H26 | 1 | 1 Au at 1.65 Å; 1 Mg at 2.00 Å; 1 K at 2.65 Å; 1 Rb at 3.34 Å |
| H27 | 1 | 3 Mg at 1.94–1.98 Å |
| Mg1 | 1 | 6 H at 1.90–2.05 Å |
| Mg2 | 1 | 6 H at 1.90–2.02 Å |
| Mg3 | 1 | 6 H at 1.89–2.02 Å |
| Mg4 | 1 | 6 H at 1.87–2.02 Å |
| Mg5 | 1 | 6 H at 1.87–2.01 Å |
| Mg6 | 1 | 6 H at 1.89–2.01 Å |
| Mg7 | 1 | 6 H at 1.96–2.13 Å |
| Mg8 | 1 | 5 H at 1.94–2.11 Å |
| Mg9 | 1 | 6 H at 1.94–2.00 Å |
| K1 | 1 | 7 H at 2.65–2.95 Å |
| Rb1 | 1 | 7 H at 2.84–3.34 Å |
| Rb2 | 1 | 8 H at 2.76–3.06 Å |
| Rb3 | 1 | 8 H at 2.70–3.21 Å |
| Rb4 | 1 | 6 H at 2.72–3.12 Å |
| Au1 | 1 | 2 H at 1.63–1.65 Å |
| Au2 | 1 | 3 H at 1.66–1.79 Å |
| Au3 | 1 | 2 H at 1.63–1.65 Å |
| Au4 | 1 | 2 H at 1.63–1.65 Å |

The main mesh makes the crystal repeat after at least 17.5 Å, with 8 k-points. On it r²SCAN-L's least direct gap is 2.69 eV. VASP's susceptibility, in 10⁻⁶ cm³ per mole of cells, and its tensors, in ppm, are:

```
Approximate magnetic susceptibility, vGv (10^-6 cm^3/mole)
     1       -280.696989         -1.079603          1.222507
     2         -0.998989       -276.828568         13.464229
     3          1.114032         13.300444       -278.333852

CSA tensor (J. Mason, Solid State Nucl. Magn. Reson. 2, 285 (1993))
  for chemical shielding  (including the isotropic core contribution)
  BDIR labels direction of applied magnetic field (i.e. B0)
  For BDIR==1, B0 along x-axis, etc.
  Induced field listed along cartesian directions for each BDIR
 ------------------------------------------------------------------------------------------
                 EXCLUDING G=0 CONTRIBUTION              INCLUDING G=0 CONTRIBUTION
 ------------------------------------------------------------------------------------------
  ion  BDIR            X           Y           Z                X           Y           Z
          (   iso_shield        span        skew ) (   iso_shield        span        skew )
 ------------------------------------------------------------------------------------------
    1     1      19.1900      0.1937      0.0116          26.6853      0.2037     -0.0156
          2       0.2475     19.2821      0.0518           0.2724     26.7068     -0.1681
          3       0.1824      0.3126     20.6341           0.1621      0.0623     28.1284
          (      19.7020      1.6593      0.4964 ) (      27.1735      1.6804      0.4273 )
    2     1      36.3666      0.3807      1.3591          43.8618      0.3907      1.3319
          2      -3.7069     11.1100     -1.9549          -3.6821     18.5347     -2.1748
          3       0.0153     -1.2577     11.9856          -0.0049     -1.5080     19.4800
          (      19.8207     26.6500      0.7555 ) (      27.2922     26.9176      0.7227 )
    3     1      19.3955     -0.1159     -0.0976          26.8908     -0.1059     -0.1248
          2      -0.1213     21.2259      1.0274          -0.0964     28.6507      0.8075
          3      -0.0569      0.9799     18.9262          -0.0772      0.7296     26.4206
          (      19.8492      3.0623      0.4518 ) (      27.3207      2.7227      0.4757 )
    4     1      18.2955     -0.9123     -0.7678          25.7908     -0.9023     -0.7950
          2      -0.8840     20.1514      0.5001          -0.8591     27.5761      0.2802
          3      -0.9548      0.6607     19.9327          -0.9751      0.4104     27.4271
          (      19.4599      3.4141      0.0046 ) (      26.9313      3.2387     -0.2058 )
    5     1      16.1337     -0.3970      2.1587          23.6290     -0.3870      2.1315
          2       0.1537     27.2000     12.6214           0.1786     34.6247     12.4015
          3       2.0282     12.2145     24.9234           2.0080     11.9642     32.4178
          (      22.7524     25.8260      0.6841 ) (      30.2239     25.3692      0.6916 )
    6     1      17.2576      0.5076      0.2826          24.7529      0.5176      0.2554
          2       0.6126     20.2718     -2.6163           0.6375     27.6966     -2.8362
          3       0.3630     -2.3843     18.4557           0.3427     -2.6346     25.9501
          (      18.6617      5.7108      0.5491 ) (      26.1332      6.0691      0.5380 )
    7     1      18.0679      0.9724      1.0049          25.5632      0.9824      0.9777
          2       1.0464     20.7363      1.1719           1.0713     28.1610      0.9520
          3       1.1081      1.5916     20.2325           1.0878      1.3413     27.7269
          (      19.6789      4.8161      0.3637 ) (      27.1504      4.5925      0.2379 )
    8     1      12.1531      3.5674     -0.1216          19.6484      3.5774     -0.1488
          2       3.5893     25.8258      4.7716           3.6142     33.2506      4.5517
          3       0.0773      4.3122     19.8781           0.0571      4.0619     27.3725
          (      19.2857     17.7680      0.2394 ) (      26.7572     17.5369      0.2103 )
    9     1      16.7990     -0.5700      0.3389          24.2943     -0.5600      0.3117
          2      -0.7645     20.2326     -2.5542          -0.7396     27.6574     -2.7741
          3       0.2326     -2.3534     18.8825           0.2124     -2.6037     26.3769
          (      18.6380      5.5674      0.8328 ) (      26.1095      5.8262      0.8649 )
   10     1      19.0703      0.6086      0.1009          26.5656      0.6186      0.0737
          2       0.2668     21.5378     -0.4735           0.2917     28.9626     -0.6934
          3       0.6182     -0.6445     18.5208           0.5979     -0.8948     26.0152
          (      19.7096      3.4932      0.4028 ) (      27.1811      3.6050      0.3813 )
   11     1      17.7456     -1.8077     -3.4650          25.2409     -1.7977     -3.4922
          2      -1.8853     22.2235      9.3579          -1.8604     29.6483      9.1380
          3      -3.5659     10.2372     29.5661          -3.5861      9.9869     37.0605
          (      23.1784     21.8636      0.8365 ) (      30.6499     21.4826      0.8474 )
   12     1      18.8139     -0.7844     -0.7777          26.3092     -0.7744     -0.8049
          2      -0.9155     19.8382      0.7417          -0.8906     27.2630      0.5218
          3      -0.8058      0.6579     19.6298          -0.8261      0.4076     27.1242
          (      19.4273      2.8373      0.4220 ) (      26.8988      2.6962      0.1915 )
   13     1      18.0676     -0.1196     -0.4952          25.5628     -0.1096     -0.5224
          2       0.2281     21.6565     -0.0343           0.2530     29.0812     -0.2542
          3      -0.8057     -0.2984     19.9702          -0.8260     -0.5487     27.4645
          (      19.8981      3.8104     -0.1991 ) (      27.3695      3.8428     -0.1574 )
   14     1      16.7953      0.1683      1.8471          24.2906      0.1783      1.8199
          2       0.0126     25.5400     10.0049           0.0374     32.9648      9.7850
          3       1.3892     10.1843     26.9281           1.3690      9.9340     34.4224
          (      23.0878     21.0944      0.7954 ) (      30.5593     20.6749      0.8019 )
   15     1      17.9957      0.1545     -0.2807          25.4910      0.1646     -0.3079
          2       0.0961     20.0216      1.4732           0.1210     27.4464      1.2533
          3      -0.3774      1.2164     20.5688          -0.3977      0.9661     28.0632
          (      19.5287      3.7793      0.4091 ) (      27.0002      3.5258      0.2631 )
   16     1      18.6745     -0.3111      0.3107          26.1698     -0.3011      0.2835
          2      -0.4142     20.9643     -0.3456          -0.3894     28.3891     -0.5655
          3       0.2664     -0.2915     18.4353           0.2462     -0.5418     25.9297
          (      19.3581      2.8288      0.6304 ) (      26.8295      2.8504      0.6691 )
   17     1      18.0800      2.2867      3.9914          25.5752      2.2967      3.9642
          2       2.2264     22.5051      9.3476           2.2513     29.9299      9.1277
          3       4.0926      9.9384     29.5808           4.0723      9.6881     37.0752
          (      23.3886     21.7911      0.8613 ) (      30.8601     21.3715      0.8782 )
   18     1      18.7280      0.6615      1.0645          26.2233      0.6715      1.0373
          2       0.6920     20.2098      1.1755           0.7168     27.6346      0.9555
          3       1.0076      1.1923     20.0867           0.9874      0.9420     27.5811
          (      19.6749      3.6412      0.5163 ) (      27.1463      3.4062      0.3887 )
   19     1      18.5271     -1.9934      0.9008          26.0223     -1.9834      0.8736
          2      -1.5369     20.2797      4.2473          -1.5120     27.7045      4.0274
          3       0.5706      4.2467     16.3616           0.5503      3.9964     23.8560
          (      18.3895     10.0910     -0.1022 ) (      25.8609      9.6520     -0.1068 )
   20     1      31.1203     -6.1453     -3.1751          38.6156     -6.1353     -3.2023
          2      -3.0534     16.5877     -1.3950          -3.0285     24.0124     -1.6149
          3      -1.3087     -2.1476     14.6430          -1.3290     -2.3979     22.1374
          (      20.7836     20.0857      0.5327 ) (      28.2551     20.3114      0.4943 )
   21     1      17.9915      0.3446     -1.3060          25.4868      0.3546     -1.3332
          2       0.1405     22.9108      0.8637           0.1654     30.3356      0.6438
          3      -1.1181     -0.8579     14.4367          -1.1383     -1.1082     21.9311
          (      18.4464      8.8610      0.0314 ) (      25.9178      8.8190      0.0225 )
   22     1      19.5298      1.3500     -0.4226          27.0251      1.3600     -0.4498
          2       1.2410     20.4801      1.5725           1.2658     27.9049      1.3526
          3      -0.1786      1.7355     19.2325          -0.1989      1.4852     26.7269
          (      19.7475      4.4398      0.0257 ) (      27.2190      4.1072      0.0040 )
   23     1      17.0484     -0.8410     -1.7510          24.5436     -0.8310     -1.7782
          2      -0.5041     24.5141     11.5393          -0.4793     31.9388     11.3194
          3      -1.0796     10.4847     28.6825          -1.0999     10.2344     36.1769
          (      23.4150     22.6157      0.8473 ) (      30.8864     22.1926      0.8575 )
   24     1      19.2455      0.0021      1.0663          26.7408      0.0122      1.0391
          2       0.4182     21.2090      1.0219           0.4431     28.6337      0.8020
          3       0.5266      0.6452     18.9711           0.5064      0.3948     26.4654
          (      19.8085      3.3714      0.1504 ) (      27.2800      3.0941      0.0941 )
   25     1      18.3359      0.0588      0.1214          25.8312      0.0688      0.0942
          2      -0.0539     22.4066      0.9017          -0.0291     29.8313      0.6818
          3      -0.0427      1.1455     18.4496          -0.0630      0.8952     25.9440
          (      19.7307      4.4650      0.9306 ) (      27.2022      4.1981      0.9776 )
   26     1      17.6017      0.6737      2.8213          25.0970      0.6837      2.7941
          2       0.6012     24.2853     11.8858           0.6261     31.7100     11.6659
          3       2.2317     10.6589     27.4853           2.2114     10.4086     34.9797
          (      23.1241     23.4625      0.6872 ) (      30.5956     23.0099      0.6980 )
   27     1      18.7060     -0.2057      0.2416          26.2013     -0.1956      0.2144
          2      -0.4644     21.4965      1.2219          -0.4395     28.9212      1.0020
          3       0.4473      0.7658     19.0040           0.4270      0.5155     26.4984
          (      19.7355      3.6183      0.5188 ) (      27.2070      3.3204      0.5209 )
   28     1     567.2721      1.6262      0.3288         574.7674      1.6362      0.3016
          2       1.2109    548.7910     -1.6068           1.2357    556.2158     -1.8267
          3      -3.7437     -4.2400    561.2601          -3.7640     -4.4903    568.7545
          (     559.1077     19.8826     -0.3262 ) (     566.5792     20.0826     -0.3361 )
   29     1     567.7477     -4.0079     -2.1476         575.2430     -3.9978     -2.1748
          2      -4.3158    554.8820     -1.8203          -4.2909    562.3068     -2.0402
          3       2.1867     -3.2570    564.4188           2.1665     -3.5073    571.9131
          (     562.3495     15.9743     -0.4633 ) (     569.8210     16.1281     -0.4784 )
   30     1     563.9983      0.3840      0.4019         571.4936      0.3940      0.3747
          2      -0.4179    554.4611      6.0613          -0.3930    561.8859      5.8414
          3       1.6452     -0.2515    557.4524           1.6249     -0.5018    564.9468
          (     558.6373     11.5128     -0.1137 ) (     566.1088     11.3444     -0.0636 )
   31     1     556.9531     -2.4560      0.5794         564.4484     -2.4460      0.5522
          2      -3.1666    550.9790      1.1960          -3.1417    558.4038      0.9760
          3      -1.5285     -3.3060    549.2517          -1.5488     -3.5563    556.7461
          (     552.3946      9.7062      0.5073 ) (     559.8661      9.9253      0.4312 )
   32     1     564.1266     -1.8417      0.0997         571.6219     -1.8317      0.0725
          2      -3.6182    549.9461      1.1046          -3.5933    557.3708      0.8847
          3       1.7365     -1.1525    565.9163           1.7163     -1.4028    573.4107
          (     559.9963     16.9495     -0.7378 ) (     567.4678     17.0235     -0.7347 )
   33     1     562.8081      1.5980      1.3720         570.3034      1.6080      1.3448
          2       2.8272    549.0564      0.3216           2.8521    556.4811      0.1017
          3      -1.7454     -2.0511    559.6949          -1.7657     -2.3014    567.1893
          (     557.1865     14.5373     -0.5243 ) (     564.6579     14.6654     -0.5296 )
   34     1     577.3581     -4.5047     -3.3228         584.8534     -4.4947     -3.3500
          2       0.3040    578.3517      8.6601           0.3288    585.7765      8.4402
          3      -0.5404      6.3168    558.6949          -0.5606      6.0665    566.1893
          (     571.4682     26.1735     -0.5223 ) (     578.9397     25.8745     -0.5278 )
   35     1     547.6719     13.6755     11.5344         555.1672     13.6855     11.5072
          2      11.4443    573.0102     24.6258          11.4691    580.4350     24.4059
          3       4.7092     16.2686    517.9705           4.6890     16.0182    525.4648
          (     546.2175     74.5757      0.1494 ) (     553.6890     74.2703      0.1500 )
   36     1     568.5968      2.8129      1.6317         576.0921      2.8229      1.6045
          2       1.9019    573.2968      1.2094           1.9267    580.7215      0.9894
          3       1.1753      2.6887    562.0733           1.1551      2.4384    569.5676
          (     567.9889     13.1173      0.0741 ) (     575.4604     12.9321      0.0722 )
   37     1    1161.3975     -5.3425      3.1472        1168.8928     -5.3325      3.1200
          2      -2.1927   1168.5672     10.9838          -2.1678   1175.9919     10.7638
          3       2.2309     11.6621   1164.2455           2.2106     11.4117   1171.7399
          (    1164.7367     25.4314      0.1347 ) (    1172.2082     24.9768      0.1324 )
   38     1    3182.9350     -7.4765      7.7315        3190.4303     -7.4665      7.7043
          2     -26.4343   3128.8637     11.0674         -26.4094   3136.2884     10.8475
          3      29.2214      7.6853   3135.6748          29.2011      7.4350   3143.1692
          (    3149.1578     78.5843      0.2794 ) (    3156.6293     78.4058      0.2891 )
   39     1    3079.4705    -23.2724     14.7926        3086.9658    -23.2624     14.7654
          2      -0.4073   3045.3709     15.2265          -0.3824   3052.7956     15.0066
          3      -5.5842     19.9638   3109.4269          -5.6045     19.7135   3116.9213
          (    3078.0894     76.9140     -0.1976 ) (    3085.5609     76.7409     -0.1985 )
   40     1    3039.3990    -17.2520     26.3077        3046.8943    -17.2420     26.2805
          2     -12.9303   3115.7147     17.4126         -12.9054   3123.1395     17.1927
          3       4.7634     25.3191   3081.0333           4.7431     25.0688   3088.5276
          (    3078.7156     97.6212     -0.0632 ) (    3086.1871     97.3287     -0.0672 )
   41     1    3115.7953      8.0806     -7.8789        3123.2906      8.0907     -7.9061
          2       5.0138   3150.9369     22.9758           5.0386   3158.3617     22.7559
          3      -3.1339     31.9193   3123.4230          -3.1541     31.6690   3130.9173
          (    3130.0517     66.2789      0.4374 ) (    3137.5232     65.9013      0.4356 )
   42     1    5937.4212    103.7356    199.0588        5944.9165    103.7456    199.0316
          2     104.6719   7875.8653   1911.8729         104.6968   7883.2900   1911.6530
          3     198.9694   1913.8376   7683.9110         198.9491   1913.5872   7691.4053
          (    7165.7325   3890.5394      0.9194 ) (    7173.2039   3890.1004      0.9194 )
   43     1    5809.6587    -17.6088    -98.7957        5817.1540    -17.5987    -98.8229
          2       7.4373   6017.3661     51.5031           7.4622   6024.7909     51.2832
          3      15.6913    103.0404   5732.1885          15.6710    102.7901   5739.6829
          (    5853.0711    339.2073      0.2708 ) (    5860.5426    338.9529      0.2704 )
   44     1    5933.0056    387.6055    434.7746        5940.5009    387.6155    434.7474
          2     376.6848   7213.5507   1689.7146         376.7097   7220.9754   1689.4947
          3     466.4183   1670.4574   7907.4807         466.3980   1670.2071   7914.9751
          (    7018.0123   3552.3339      0.9850 ) (    7025.4838   3552.0729      0.9849 )
   45     1    5917.6785   -301.5256   -353.3825        5925.1738   -301.5156   -353.4097
          2    -278.6853   7243.2184   1698.8444        -278.6604   7250.6432   1698.6245
          3    -382.7898   1716.2540   7964.3760        -382.8100   1716.0036   7971.8704
          (    7041.7576   3561.8541      0.9925 ) (    7049.2291   3561.5561      0.9924 )
```

The susceptibility's mean is -278.6. For a cell of 664.7 Å³ that is -0.696×10⁻⁶ by volume, so the sample's own field adds −(8π/3) × (-0.696) = 5.83 ppm. Atom 1's tensor without that term has the diagonal 19.19, 19.28, 20.63, whose mean is 19.70. With the term, and averaged over like atoms, H1 has 25.53 ppm. Like atoms differ by at most 0.00 ppm before they are averaged.

| Site | σ₁₁ | σ₂₂ | σ₃₃ | Isotropic |
| --- | --- | --- | --- | --- |
| H1 | 24.8 | 25.3 | 26.5 | 25.5 |
| H2 | 15.4 | 19.2 | 42.4 | 25.7 |
| H3 | 24.5 | 25.3 | 27.2 | 25.7 |
| H4 | 23.6 | 25.5 | 26.8 | 25.3 |
| H5 | 18.9 | 22.8 | 44.1 | 28.6 |
| H6 | 22.0 | 23.4 | 28.1 | 24.5 |
| H7 | 23.4 | 25.2 | 27.9 | 25.5 |
| H8 | 17.0 | 23.9 | 34.5 | 25.1 |
| H9 | 22.4 | 22.8 | 28.3 | 24.5 |
| H10 | 23.9 | 25.1 | 27.6 | 25.5 |
| H11 | 21.3 | 23.0 | 42.7 | 29.0 |
| H12 | 24.0 | 25.1 | 26.7 | 25.3 |
| H13 | 23.7 | 25.9 | 27.6 | 25.7 |
| H14 | 21.4 | 23.4 | 42.0 | 28.9 |
| H15 | 23.8 | 25.1 | 27.2 | 25.4 |
| H16 | 24.1 | 24.6 | 27.0 | 25.2 |
| H17 | 21.7 | 23.0 | 43.0 | 29.2 |
| H18 | 24.0 | 25.1 | 27.4 | 25.5 |
| H19 | 19.2 | 24.6 | 28.8 | 24.2 |
| H20 | 18.1 | 23.3 | 38.5 | 26.6 |
| H21 | 19.9 | 24.2 | 28.7 | 24.3 |
| H22 | 23.6 | 25.6 | 27.6 | 25.6 |
| H23 | 21.4 | 22.9 | 43.5 | 29.2 |
| H24 | 24.1 | 25.6 | 27.2 | 25.6 |
| H25 | 24.1 | 24.2 | 28.3 | 25.6 |
| H26 | 20.2 | 23.6 | 43.1 | 29.0 |
| H27 | 24.2 | 25.0 | 27.5 | 25.6 |
| Mg1 | 553.8 | 567.2 | 573.9 | 564.9 |
| Mg2 | 558.8 | 570.7 | 575.0 | 568.2 |
| Mg3 | 558.7 | 564.7 | 570.0 | 564.5 |
| Mg4 | 553.9 | 556.8 | 563.9 | 558.2 |
| Mg5 | 555.2 | 570.0 | 572.2 | 565.8 |
| Mg6 | 554.4 | 565.6 | 569.1 | 563.0 |
| Mg7 | 562.1 | 581.9 | 587.9 | 577.3 |
| Mg8 | 516.8 | 548.4 | 591.0 | 552.0 |
| Mg9 | 567.5 | 573.5 | 580.4 | 573.8 |
| K1 | 1158.7 | 1169.5 | 1183.6 | 1170.6 |
| Rb1 | 3119.6 | 3147.4 | 3198.0 | 3155.0 |
| Rb2 | 3043.0 | 3089.0 | 3119.7 | 3083.9 |
| Rb3 | 3034.8 | 3086.7 | 3132.1 | 3084.5 |
| Rb4 | 3107.7 | 3126.3 | 3173.6 | 3135.9 |
| Au1 | 5822.7 | 5979.3 | 9712.7 | 7171.6 |
| Au2 | 5704.7 | 5828.4 | 6043.6 | 5858.9 |
| Au3 | 5830.9 | 5857.7 | 9382.9 | 7023.8 |
| Au4 | 5855.9 | 5869.4 | 9417.4 | 7047.6 |

The coarser mesh makes the crystal repeat after at least 9.4 Å, with 2 k-points. On it r²SCAN-L's least direct gap is 2.79 eV. VASP's susceptibility, in 10⁻⁶ cm³ per mole of cells, and its tensors, in ppm, are:

```
Approximate magnetic susceptibility, vGv (10^-6 cm^3/mole)
     1       -238.063814        -18.848908         15.405382
     2        -18.948168       -197.924447         42.943748
     3         15.945948         42.735704       -271.891538

CSA tensor (J. Mason, Solid State Nucl. Magn. Reson. 2, 285 (1993))
  for chemical shielding  (including the isotropic core contribution)
  BDIR labels direction of applied magnetic field (i.e. B0)
  For BDIR==1, B0 along x-axis, etc.
  Induced field listed along cartesian directions for each BDIR
 ------------------------------------------------------------------------------------------
                 EXCLUDING G=0 CONTRIBUTION              INCLUDING G=0 CONTRIBUTION
 ------------------------------------------------------------------------------------------
  ion  BDIR            X           Y           Z                X           Y           Z
          (   iso_shield        span        skew ) (   iso_shield        span        skew )
 ------------------------------------------------------------------------------------------
    1     1      18.6177      0.2021     -0.2987          25.2618      0.6122     -0.6689
          2       0.2873     19.3688      0.1505           0.6776     25.1660     -0.7419
          3      -0.2032      0.1524     20.7091          -0.5420     -0.6655     28.1477
          (      19.5652      2.2414      0.1709 ) (      26.1918      3.9123      0.5028 )
    2     1      36.3271      0.3682      1.3193          42.9713      0.7783      0.9491
          2      -3.8841     10.8302     -1.9511          -3.4939     16.6274     -2.8435
          3       0.3221     -1.8364     12.7153          -0.0166     -2.6543     20.1539
          (      19.9576     26.8717      0.6905 ) (      26.5842     27.9663      0.5342 )
    3     1      20.4121     -0.2851     -0.0205          27.0562      0.1250     -0.3907
          2      -0.0497     21.6061      0.8243           0.3406     27.4033     -0.0680
          3      -0.1134      0.7705     19.3033          -0.4522     -0.0474     26.7418
          (      20.4405      2.8234      0.0535 ) (      27.0671      1.1642     -0.2260 )
    4     1      17.7370     -0.9222     -0.6543          24.3811     -0.5121     -1.0246
          2      -0.9102     20.1836      0.6864          -0.5199     25.9808     -0.2060
          3      -1.2502      0.8983     19.7655          -1.5890      0.0804     27.2041
          (      19.2287      4.0418      0.0432 ) (      25.8553      3.9711     -0.1734 )
    5     1      15.9915     -0.3684      2.0369          22.6356      0.0417      1.6667
          2       0.2736     26.9512     12.7974           0.6639     32.7483     11.9050
          3       2.0931     12.2771     24.7687           1.7543     11.4592     32.2073
          (      22.5704     25.9701      0.6865 ) (      29.1971     23.9032      0.7810 )
    6     1      18.0576      0.6418      0.1521          24.7018      1.0519     -0.2181
          2       0.5469     20.4540     -2.6191           0.9371     26.2512     -3.5115
          3       0.2512     -2.2248     18.7703          -0.0876     -3.0427     26.2089
          (      19.0940      5.3768      0.4762 ) (      25.7206      6.8803      0.4201 )
    7     1      17.3376      0.7259      0.5366          23.9817      1.1360      0.1664
          2       1.0131     20.9522      1.2957           1.4034     26.7494      0.4034
          3       0.9148      1.8140     20.0903           0.5760      0.9961     27.5289
          (      19.4601      5.3054      0.3115 ) (      26.0867      4.7015     -0.3198 )
    8     1      11.3254      3.7030     -0.0631          17.9696      4.1131     -0.4333
          2       3.5251     25.6334      4.7528           3.9154     31.4306      3.8605
          3       0.3300      5.0301     18.9847          -0.0088      4.2122     26.4233
          (      18.6479     18.5106      0.3023 ) (      25.2745     17.7241      0.0892 )
    9     1      17.6510     -0.2841      0.6386          24.2952      0.1260      0.2684
          2      -0.7030     20.1973     -2.8448          -0.3127     25.9945     -3.7372
          3       0.2060     -2.1129     19.0671          -0.1328     -2.9308     26.5056
          (      18.9718      5.1773      0.8176 ) (      25.5984      6.6904      0.5853 )
   10     1      19.6766      0.8089      0.4604          26.3207      1.2190      0.0901
          2       0.2393     21.7794     -0.7385           0.6296     27.5766     -1.6308
          3       0.3855     -0.5976     18.8803           0.0467     -1.4155     26.3189
          (      20.1121      3.5146      0.2316 ) (      26.7387      3.7998      0.2822 )
   11     1      18.3148     -1.4817     -3.2896          24.9589     -1.0716     -3.6598
          2      -2.0491     22.3678      9.2431          -1.6588     28.1650      8.3508
          3      -3.4254     10.5067     29.5815          -3.7642      9.6888     37.0200
          (      23.4213     21.8748      0.7893 ) (      30.0480     21.2310      0.7882 )
   12     1      18.3512     -0.7902     -0.5857          24.9953     -0.3800     -0.9559
          2      -0.8269     19.8922      1.0659          -0.4367     25.6894      0.1735
          3      -1.0444      0.7185     19.3669          -1.3832     -0.0994     26.8054
          (      19.2034      3.1979      0.4481 ) (      25.8301      3.0761      0.0746 )
   13     1      18.5241     -0.1460     -0.3834          25.1682      0.2641     -0.7536
          2       0.0608     21.7045     -0.3781           0.4511     27.5017     -1.2704
          3      -0.6850     -0.0685     19.8768          -1.0238     -0.8864     27.3153
          (      20.0351      3.3968     -0.0035 ) (      26.6618      3.8587      0.1793 )
   14     1      16.8571      0.2718      1.7458          23.5012      0.6819      1.3755
          2       0.0557     25.7090     10.0842           0.4460     31.5062      9.1919
          3       1.0902     10.2497     26.8258           0.7514      9.4318     34.2644
          (      23.1306     21.0027      0.8239 ) (      29.7573     19.1897      0.9441 )
   15     1      17.0656      0.3582     -0.4815          23.7097      0.7683     -0.8518
          2       0.1771     19.9891      1.4945           0.5673     25.7863      0.6021
          3      -0.4336      1.1788     20.2956          -0.7724      0.3609     27.7342
          (      19.1168      4.5699      0.1210 ) (      25.7434      4.6275     -0.1384 )
   16     1      18.8702     -0.2018     -0.0081          25.5143      0.2083     -0.3783
          2      -0.4470     21.2071     -0.6253          -0.0568     27.0042     -1.5177
          3       0.0849     -0.2154     18.7414          -0.2539     -1.0333     26.1800
          (      19.6062      2.6500      0.8808 ) (      26.2328      2.8286      0.6588 )
   17     1      18.2006      2.4407      3.9025          24.8447      2.8508      3.5323
          2       1.9612     22.4515      9.5739           2.3515     28.2487      8.6816
          3       4.2651     10.0845     29.3511           3.9263      9.2666     36.7897
          (      23.3344     22.1086      0.8233 ) (      29.9610     21.0135      0.8829 )
   18     1      18.1880      0.6043      0.6588          24.8321      1.0145      0.2886
          2       0.6191     20.2657      1.3735           1.0094     26.0629      0.4812
          3       0.9608      1.2933     20.1026           0.6220      0.4754     27.5412
          (      19.5188      3.9154      0.4928 ) (      26.1454      3.6227     -0.1314 )
   19     1      17.7733     -2.3236      1.0070          24.4174     -1.9134      0.6367
          2      -1.2506     19.5163      4.2634          -0.8603     25.3135      3.3710
          3      -0.1265      4.2289     15.6918          -0.4653      3.4110     23.1303
          (      17.6605     10.0142     -0.0382 ) (      24.2871      7.6508     -0.0065 )
   20     1      30.7201     -6.2020     -3.4755          37.3642     -5.7919     -3.8457
          2      -3.2500     16.6663     -1.7704          -2.8597     22.4635     -2.6628
          3      -0.9870     -1.5106     12.6705          -1.3258     -2.3285     20.1091
          (      20.0190     21.0159      0.5071 ) (      26.6456     21.2506      0.4086 )
   21     1      17.1775      0.1946     -1.0740          23.8216      0.6047     -1.4443
          2       0.1199     22.2221      0.7484           0.5101     28.0193     -0.1440
          3      -0.7288     -1.0191     13.8264          -1.0676     -1.8370     21.2649
          (      17.7420      8.6320      0.1198 ) (      24.3686      7.6050      0.0909 )
   22     1      19.1210      1.4965     -0.4862          25.7651      1.9066     -0.8564
          2       1.1822     19.8498      1.4200           1.5725     25.6470      0.5277
          3      -0.4284      1.4330     19.3760          -0.7672      0.6151     26.8146
          (      19.4489      4.0637     -0.1837 ) (      26.0756      3.8621     -0.7481 )
   23     1      17.3508     -0.5073     -1.7607          23.9950     -0.0971     -2.1309
          2      -0.3110     24.2460     11.7297           0.0792     30.0432     10.8373
          3      -1.0532     10.4205     29.1028          -1.3920      9.6026     36.5414
          (      23.5666     22.9166      0.8054 ) (      30.1932     22.1117      0.7784 )
   24     1      18.5899      0.1533      0.9401          25.2340      0.5634      0.5699
          2       0.4721     20.3348      0.8765           0.8624     26.1320     -0.0159
          3       0.2741      0.5538     18.9359          -0.0647     -0.2641     26.3745
          (      19.2869      2.6540      0.3464 ) (      25.9135      1.7376     -0.8866 )
   25     1      17.5929     -0.0062      0.1964          24.2371      0.4039     -0.1738
          2       0.1116     21.8608      0.6517           0.5019     27.6579     -0.2407
          3      -0.0530      1.2720     18.1332          -0.3918      0.4541     25.5717
          (      19.1956      4.5137      0.8545 ) (      25.8222      3.6007      0.1609 )
   26     1      17.0664      0.4519      3.3465          23.7105      0.8621      2.9762
          2       0.7902     24.1616     12.2341           1.1804     29.9588     11.3418
          3       2.0790     10.6341     27.2398           1.7402      9.8162     34.6784
          (      22.8226     23.9132      0.6908 ) (      29.4492     22.2018      0.7888 )
   27     1      17.6448     -0.2499      0.1488          24.2889      0.1602     -0.2215
          2      -0.4046     21.2746      1.0890          -0.0144     27.0718      0.1966
          3       0.0882      0.5213     18.6804          -0.2506     -0.2966     26.1190
          (      19.1999      3.9478      0.5334 ) (      25.8266      2.8197     -0.3390 )
   28     1     568.0025     -6.8222      5.0867         574.6466     -6.4121      4.7165
          2      -0.8653    575.3131      3.4163          -0.4750    581.1103      2.5239
          3       5.3981     -0.4490    554.3126           5.0594     -1.2669    561.7511
          (     565.8761     24.7606     -0.3076 ) (     572.5027     22.7328     -0.3082 )
   29     1     564.7923    -11.3171      0.9006         571.4365    -10.9070      0.5304
          2     -14.4186    578.7055      6.0657         -14.0284    584.5027      5.1733
          3       0.0763     -0.0267    554.8196          -0.2625     -0.8446    562.2581
          (     566.1058     32.9852      0.7189 ) (     572.7324     30.6383      0.8029 )
   30     1     552.7758      0.5567      5.0687         559.4199      0.9669      4.6985
          2      -3.0952    578.2910     11.9783          -2.7049    584.0882     11.0860
          3       0.0779      8.9157    555.6452          -0.2609      8.0978    563.0837
          (     562.2373     33.1306      0.6472 ) (     568.8639     30.8010      0.6905 )
   31     1     555.4356     -6.7985      1.9311         562.0797     -6.3884      1.5609
          2      -6.6247    572.0228      8.7297          -6.2345    577.8200      7.8373
          3      -4.2228      9.2088    553.3347          -4.5616      8.3909    560.7732
          (     560.2643     28.3687      0.6734 ) (     566.8910     25.7949      0.7548 )
   32     1     579.5859     -9.9811      5.0333         586.2301     -9.5710      4.6631
          2      -9.3027    572.4612      8.7271          -8.9125    578.2584      7.8347
          3       4.1554      3.5687    560.5223           3.8166      2.7508    567.9608
          (     570.8565     31.2763     -0.0363 ) (     577.4831     29.3394      0.0356 )
   33     1     572.0900      4.3375      4.3904         578.7341      4.7476      4.0202
          2      -2.1632    567.7992      5.4047          -1.7730    573.5964      4.5123
          3       2.8111      5.0133    558.3308           2.4723      4.1954    565.7694
          (     566.0734     18.5377     -0.4150 ) (     572.7000     17.0620     -0.2529 )
   34     1     572.7285     -4.2158     -1.9859         579.3727     -3.8057     -2.3561
          2       2.5153    584.4823     16.4569           2.9055    590.2795     15.5646
          3       1.2982     10.2641    541.3572           0.9594      9.4462    548.7958
          (     566.1894     50.7860     -0.3831 ) (     572.8160     48.4756     -0.4047 )
   35     1     569.1946     12.7832     18.7048         575.8387     13.1933     18.3345
          2      15.2344    579.9501     19.9262          15.6246    585.7473     19.0338
          3      14.4262     14.3871    544.6864          14.0874     13.5692    552.1250
          (     564.6103     65.6007      0.2099 ) (     571.2370     63.6902      0.2465 )
   36     1     571.3210      0.0282      2.0927         577.9652      0.4384      1.7225
          2       2.0173    580.4267      8.2709           2.4076    586.2239      7.3786
          3       3.7230      6.7427    563.0916           3.3842      5.9248    570.5302
          (     571.6131     23.7515      0.0156 ) (     578.2397     21.3844      0.0503 )
   37     1    1189.3057    -44.4385     -4.1699        1195.9498    -44.0283     -4.5402
          2       0.3120   1151.1907     -8.1437           0.7023   1156.9878     -9.0361
          3      -8.4027     89.6863   1167.9529          -8.7415     88.8684   1175.3915
          (    1169.4831    100.1408     -0.2359 ) (    1176.1097     98.8372     -0.2335 )
   38     1    3184.2682    -35.0014     41.5762        3190.9124    -34.5912     41.2060
          2     -27.2301   3145.9312     34.8859         -26.8398   3151.7284     33.9935
          3      89.1654    -20.8638   3044.6096          88.8266    -21.6817   3052.0482
          (    3124.9363    203.4900     -0.2052 ) (    3131.5630    202.0629     -0.1931 )
   39     1    3033.2311    -55.9246     21.6915        3039.8753    -55.5145     21.3213
          2       6.5679   3095.0985     16.5216           6.9582   3100.8957     15.6293
          3      13.6056     40.6074   3024.9238          13.2668     39.7895   3032.3623
          (    3051.0845    113.0515      0.1037 ) (    3057.7111    110.5908      0.1064 )
   40     1    3082.9018    -79.5008     92.5599        3089.5459    -79.0907     92.1897
          2     -37.4319   3204.3383     19.0837         -37.0417   3210.1355     18.1913
          3      63.4190    144.8632   2885.5454          63.0802    144.0453   2892.9840
          (    3057.5952    402.3896     -0.3474 ) (    3064.2218    399.9361     -0.3485 )
   41     1    3107.3538    -24.3810     -9.9027        3113.9979    -23.9709    -10.2730
          2      37.6859   3184.2698     49.2637          38.0762   3190.0670     48.3714
          3     -26.4250     11.7506   2992.0683         -26.7638     10.9327   2999.5069
          (    3094.5640    204.7616     -0.2277 ) (    3101.1906    202.8723     -0.2316 )
   42     1    5872.1545    106.2579    181.2947        5878.7986    106.6681    180.9245
          2     136.5300   7963.5471   1908.0378         136.9203   7969.3442   1907.1454
          3     201.7032   1860.7821   7729.6411         201.3644   1859.9642   7737.0797
          (    7188.4476   3912.8721      0.9234 ) (    7195.0742   3911.3805      0.9235 )
   43     1    5933.5948      3.2359   -125.2026        5940.2389      3.6460   -125.5728
          2     -22.8785   6116.0863     94.1152         -22.4882   6121.8835     93.2228
          3     173.6736    154.4798   6109.3395         173.3348    153.6619   6116.7781
          (    6053.0069    313.2281      0.5317 ) (    6059.6335    311.8715      0.5303 )
   44     1    6394.1736    299.9943    499.9255        6400.8177    300.4044    499.5552
          2     379.6885   7289.3925   1800.9172         380.0788   7295.1897   1800.0249
          3     591.1402   1723.7991   8038.7939         590.8014   1722.9812   8046.2325
          (    7240.7867   3745.2008      0.7685 ) (    7247.4133   3743.6671      0.7690 )
   45     1    5947.2559   -219.5151   -270.6371        5953.9000   -219.1050   -271.0074
          2    -322.9936   7288.1270   1812.2044        -322.6033   7293.9242   1811.3120
          3    -269.0412   1710.0977   7993.6293        -269.3800   1709.2798   8001.0679
          (    7076.3374   3651.8568      0.9460 ) (    7082.9640   3650.3021      0.9466 )
```

The susceptibility's mean is -236.0. For a cell of 664.7 Å³ that is -0.589×10⁻⁶ by volume, so the sample's own field adds −(8π/3) × (-0.589) = 4.94 ppm. Atom 1's tensor without that term has the diagonal 18.62, 19.37, 20.71, whose mean is 19.57. With the term, and averaged over like atoms, H1 has 24.50 ppm. Like atoms differ by at most 0.00 ppm before they are averaged.

| Site | σ₁₁ | σ₂₂ | σ₃₃ | Isotropic |
| --- | --- | --- | --- | --- |
| H1 | 22.9 | 23.9 | 26.7 | 24.5 |
| H2 | 13.4 | 19.9 | 41.4 | 24.9 |
| H3 | 24.7 | 25.4 | 25.9 | 25.4 |
| H4 | 22.1 | 24.4 | 26.0 | 24.2 |
| H5 | 18.7 | 21.3 | 42.5 | 27.5 |
| H6 | 21.0 | 23.1 | 28.0 | 24.0 |
| H7 | 21.8 | 24.9 | 26.4 | 24.4 |
| H8 | 15.0 | 23.0 | 32.7 | 23.6 |
| H9 | 21.2 | 22.6 | 27.9 | 23.9 |
| H10 | 23.3 | 24.7 | 27.2 | 25.1 |
| H11 | 20.6 | 22.8 | 41.7 | 28.4 |
| H12 | 22.7 | 24.1 | 25.6 | 24.1 |
| H13 | 23.2 | 24.7 | 27.0 | 25.0 |
| H14 | 21.5 | 22.1 | 40.6 | 28.1 |
| H15 | 21.7 | 24.3 | 26.2 | 24.1 |
| H16 | 23.4 | 23.9 | 26.3 | 24.5 |
| H17 | 20.9 | 22.1 | 41.8 | 28.3 |
| H18 | 22.6 | 24.6 | 26.1 | 24.5 |
| H19 | 18.8 | 22.6 | 26.4 | 22.6 |
| H20 | 15.7 | 22.1 | 37.1 | 25.0 |
| H21 | 19.0 | 22.4 | 26.6 | 22.7 |
| H22 | 22.0 | 25.3 | 25.9 | 24.4 |
| H23 | 20.4 | 22.8 | 42.4 | 28.5 |
| H24 | 23.1 | 24.7 | 24.9 | 24.2 |
| H25 | 22.5 | 23.9 | 26.1 | 24.1 |
| H26 | 19.6 | 22.0 | 41.7 | 27.8 |
| H27 | 22.6 | 24.4 | 25.4 | 24.1 |
| Mg1 | 558.2 | 573.2 | 581.1 | 570.8 |
| Mg2 | 559.8 | 562.9 | 590.5 | 571.0 |
| Mg3 | 555.3 | 560.1 | 586.1 | 567.2 |
| Mg4 | 555.5 | 558.7 | 581.3 | 565.2 |
| Mg5 | 561.3 | 575.4 | 590.7 | 575.8 |
| Mg6 | 561.7 | 572.5 | 578.8 | 571.0 |
| Mg7 | 543.6 | 577.7 | 592.1 | 571.1 |
| Mg8 | 540.3 | 564.4 | 604.0 | 569.5 |
| Mg9 | 566.0 | 576.2 | 587.4 | 576.6 |
| K1 | 1121.2 | 1182.1 | 1220.0 | 1174.4 |
| Rb1 | 3022.3 | 3142.9 | 3224.4 | 3129.9 |
| Rb2 | 3002.7 | 3052.1 | 3113.3 | 3056.0 |
| Rb3 | 2839.3 | 3109.0 | 3239.3 | 3062.5 |
| Rb4 | 2990.2 | 3115.2 | 3193.1 | 3099.5 |
| Au1 | 5839.7 | 5989.4 | 9751.1 | 7193.4 |
| Au2 | 5929.6 | 6002.9 | 6241.4 | 6057.9 |
| Au3 | 5853.7 | 6286.1 | 9597.3 | 7245.7 |
| Au4 | 5832.0 | 5929.5 | 9482.2 | 7081.3 |

| Site | Atoms | Isotropic shielding (ppm) | Span (ppm) | Skew |
| --- | --- | --- | --- | --- |
| H1 | 1 | 25.5 ± 1.0 | 1.6 ± 2.2 | +0.40 |
| H2 | 1 | 25.7 ± 0.8 | 27.0 ± 1.0 | +0.72 |
| H3 | 1 | 25.7 ± 0.3 | 2.7 ± 1.5 | +0.46 |
| H4 | 1 | 25.3 ± 1.1 | 3.2 ± 0.7 | -0.24 |
| H5 | 1 | 28.6 ± 1.1 | 25.3 ± 1.4 | +0.69 |
| H6 | 1 | 24.5 ± 0.5 | 6.2 ± 0.8 | +0.53 |
| H7 | 1 | 25.5 ± 1.1 | 4.5 ± 0.1 | +0.22 |
| H8 | 1 | 25.1 ± 1.5 | 17.5 ± 0.2 | +0.21 |
| H9 | 1 | 24.5 ± 0.6 | 5.9 ± 0.9 | +0.87 |
| H10 | 1 | 25.5 ± 0.5 | 3.7 ± 0.2 | +0.37 |
| H11 | 1 | 29.0 ± 0.6 | 21.4 ± 0.3 | +0.85 |
| H12 | 1 | 25.3 ± 1.1 | 2.7 ± 0.3 | +0.16 |
| H13 | 1 | 25.7 ± 0.8 | 3.9 ± <0.1 | -0.12 |
| H14 | 1 | 28.9 ± 0.9 | 20.6 ± 1.5 | +0.80 |
| H15 | 1 | 25.4 ± 1.3 | 3.4 ± 1.1 | +0.23 |
| H16 | 1 | 25.2 ± 0.6 | 2.9 ± <0.1 | +0.65 |
| H17 | 1 | 29.2 ± 0.9 | 21.3 ± 0.4 | +0.88 |
| H18 | 1 | 25.5 ± 1.0 | 3.4 ± 0.2 | +0.36 |
| H19 | 1 | 24.2 ± 1.6 | 9.6 ± 2.0 | -0.11 |
| H20 | 1 | 26.6 ± 1.7 | 20.4 ± 0.9 | +0.49 |
| H21 | 1 | 24.3 ± 1.6 | 8.9 ± 1.2 | +0.02 |
| H22 | 1 | 25.6 ± 1.2 | 4.1 ± 0.2 | +0.01 |
| H23 | 1 | 29.2 ± 0.7 | 22.1 ± 0.1 | +0.86 |
| H24 | 1 | 25.6 ± 1.4 | 3.1 ± 1.3 | +0.08 |
| H25 | 1 | 25.6 ± 1.4 | 4.2 ± 0.6 | +0.96 |
| H26 | 1 | 29.0 ± 1.2 | 22.9 ± 0.8 | +0.70 |
| H27 | 1 | 25.6 ± 1.4 | 3.3 ± 0.5 | +0.52 |
| Mg1 | 1 | 564.9 ± 5.9 | 20.1 ± 2.7 | -0.33 |
| Mg2 | 1 | 568.2 ± 2.9 | 16.2 ± 14.5 | -0.48 |
| Mg3 | 1 | 564.5 ± 2.7 | 11.3 ± 19.5 | -0.05 |
| Mg4 | 1 | 558.2 ± 7.0 | 10.0 ± 15.8 | +0.42 |
| Mg5 | 1 | 565.8 ± 10.0 | 17.0 ± 12.4 | -0.74 |
| Mg6 | 1 | 563.0 ± 8.0 | 14.7 ± 2.4 | -0.52 |
| Mg7 | 1 | 577.3 ± 6.2 | 25.9 ± 22.7 | -0.53 |
| Mg8 | 1 | 552.0 ± 17.5 | 74.3 ± 10.5 | +0.15 |
| Mg9 | 1 | 573.8 ± 2.7 | 12.9 ± 8.5 | +0.07 |
| K1 | 1 | 1170.6 ± 3.9 | 24.9 ± 73.9 | +0.13 |
| Rb1 | 1 | 3155.0 ± 25.1 | 78.4 ± 123.8 | +0.29 |
| Rb2 | 1 | 3083.9 ± 27.9 | 76.7 ± 34.0 | -0.20 |
| Rb3 | 1 | 3084.5 ± 22.0 | 97.3 ± 302.7 | -0.07 |
| Rb4 | 1 | 3135.9 ± 36.4 | 65.8 ± 137.1 | +0.44 |
| Au1 | 1 | 7171.6 ± 21.8 | 3890.0 ± 21.3 | +0.92 |
| Au2 | 1 | 5858.9 ± 199.0 | 338.9 ± 27.1 | +0.27 |
| Au3 | 1 | 7023.8 ± 221.9 | 3552.0 ± 191.6 | +0.98 |
| Au4 | 1 | 7047.6 ± 33.7 | 3561.5 ± 88.7 | +0.99 |

### KRb4Mg9Au4H27, polymorph F1, ordering F1-2

Within 0.02 Å its space group is P1, and its cell of 45 atoms has these vectors in Å, which fix x, y and z: a₁ = (-8.7421, 0.0000, 0.0000); a₂ = (0.2812, 9.4071, 0.0000); a₃ = (-4.3670, -2.7685, -8.0940). Each atom's number in VASP's tables for this cell (a supercell has its own), its site and its fractional coordinates are:

```
  1 H1    0.69737 0.73561 0.00322
  2 H2    0.91720 0.48316 0.53502
  3 H3    0.67917 0.01959 0.06123
  4 H4    0.03228 0.73605 0.00786
  5 H5    0.17961 0.58734 0.64222
  6 H6    0.02634 0.01561 0.03431
  7 H7    0.36331 0.73848 0.00883
  8 H8    0.77361 0.28567 0.39125
  9 H9    0.35008 0.02023 0.04612
 10 H10   0.75924 0.59749 0.21044
 11 H11   0.01940 0.30317 0.94439
 12 H12   0.74787 0.87744 0.24828
 13 H13   0.09975 0.58947 0.19278
 14 H14   0.26886 0.26722 0.34610
 15 H15   0.08282 0.87741 0.25120
 16 H16   0.42946 0.59018 0.20457
 17 H17   0.44010 0.30613 0.95604
 18 H18   0.41201 0.87417 0.25028
 19 H19   0.65630 0.83329 0.77799
 20 H20   0.55084 0.54630 0.53438
 21 H21   0.81236 0.79955 0.48023
 22 H22   0.96799 0.81410 0.77376
 23 H23   0.20449 0.99986 0.62406
 24 H24   0.11669 0.75752 0.47542
 25 H25   0.31755 0.80106 0.77239
 26 H26   0.54749 0.00137 0.63844
 27 H27   0.46047 0.78162 0.47496
 28 Mg1   0.53014 0.88309 0.01491
 29 Mg2   0.86408 0.87985 0.01400
 30 Mg3   0.19632 0.88285 0.01818
 31 Mg4   0.58502 0.72591 0.23075
 32 Mg5   0.91540 0.72930 0.23878
 33 Mg6   0.25005 0.72440 0.23760
 34 Mg7   0.56643 0.78294 0.61831
 35 Mg8   0.88354 0.71834 0.61814
 36 Mg9   0.21611 0.79228 0.62609
 37 K1    0.10966 0.29495 0.17423
 38 Rb1   0.92184 0.13250 0.54174
 39 Rb2   0.49168 0.12737 0.43415
 40 Rb3   0.30503 0.48319 0.82228
 41 Rb4   0.64708 0.32628 0.12146
 42 Au1   0.22315 0.43061 0.48771
 43 Au2   0.73712 0.47891 0.51166
 44 Au3   0.48541 0.14846 0.80678
 45 Au4   0.11186 0.14538 0.79525
```

| Site | Atoms in the cell | Neighbours (within 1.2 times either atom's nearest, as they are or scaled by covalent radii, with no atom but hydrogen between; a cation among anions lists only those) |
| --- | --- | --- |
| H1 | 1 | 3 Mg at 1.98–1.99 Å |
| H2 | 1 | 1 Au at 1.69 Å; 1 Mg at 2.09 Å; 1 K at 3.02 Å; 1 Rb at 3.32 Å |
| H3 | 1 | 2 Mg at 1.90–1.91 Å; 2 Rb at 2.76–3.02 Å |
| H4 | 1 | 3 Mg at 1.98–2.00 Å; 1 Rb at 2.91 Å |
| H5 | 1 | 1 Au at 1.65 Å; 1 Mg at 1.99 Å; 1 Rb at 2.82 Å |
| H6 | 1 | 2 Mg at 1.89–1.92 Å; 1 K at 2.81 Å |
| H7 | 1 | 3 Mg at 1.97–2.00 Å; 1 Rb at 2.72 Å |
| H8 | 1 | 1 Au at 1.78 Å; 1 K at 2.74 Å; 2 Rb at 2.77–2.99 Å |
| H9 | 1 | 2 Mg at 1.89–1.92 Å; 1 K at 2.94 Å |
| H10 | 1 | 2 Mg at 1.87 Å; 1 Rb at 2.74 Å |
| H11 | 1 | 1 Au at 1.63 Å; 1 K at 2.68 Å; 2 Rb at 2.88–2.96 Å |
| H12 | 1 | 3 Mg at 2.01–2.01 Å; 1 Rb at 2.81 Å |
| H13 | 1 | 2 Mg at 1.90–1.91 Å; 1 K at 2.72 Å; 1 Rb at 3.01 Å |
| H14 | 1 | 1 Au at 1.63 Å; 1 K at 2.66 Å; 3 Rb at 2.93–3.22 Å |
| H15 | 1 | 3 Mg at 2.01–2.02 Å; 1 Rb at 2.85 Å |
| H16 | 1 | 2 Mg at 1.89–1.89 Å; 1 Rb at 2.85 Å |
| H17 | 1 | 1 Au at 1.63 Å; 1 K at 2.71 Å; 2 Rb at 2.87–2.93 Å |
| H18 | 1 | 3 Mg at 1.98–2.04 Å; 1 Rb at 2.79 Å |
| H19 | 1 | 3 Mg at 1.93–1.96 Å |
| H20 | 1 | 1 Au at 1.66 Å; 1 Mg at 2.15 Å; 1 Rb at 2.85 Å |
| H21 | 1 | 3 Mg at 1.96–2.03 Å; 1 Rb at 3.21 Å |
| H22 | 1 | 3 Mg at 1.93–1.95 Å |
| H23 | 1 | 1 Au at 1.65 Å; 1 Mg at 1.97 Å; 1 Rb at 2.84 Å; 1 Rb at 3.29 Å |
| H24 | 1 | 3 Mg at 1.95–1.97 Å |
| H25 | 1 | 3 Mg at 1.96–1.99 Å; 1 Rb at 3.16 Å |
| H26 | 1 | 1 Au at 1.65 Å; 1 Mg at 2.01 Å; 1 Rb at 2.79 Å; 1 Rb at 3.28 Å |
| H27 | 1 | 3 Mg at 1.95–1.98 Å; 1 Rb at 3.38 Å |
| Mg1 | 1 | 6 H at 1.90–2.04 Å |
| Mg2 | 1 | 6 H at 1.91–2.01 Å |
| Mg3 | 1 | 6 H at 1.89–2.01 Å |
| Mg4 | 1 | 6 H at 1.88–2.01 Å |
| Mg5 | 1 | 6 H at 1.87–2.01 Å |
| Mg6 | 1 | 6 H at 1.89–2.02 Å |
| Mg7 | 1 | 6 H at 1.96–2.15 Å |
| Mg8 | 1 | 5 H at 1.93–2.09 Å |
| Mg9 | 1 | 6 H at 1.95–1.99 Å |
| K1 | 1 | 8 H at 2.66–3.02 Å |
| Rb1 | 1 | 7 H at 2.85–3.32 Å |
| Rb2 | 1 | 7 H at 2.77–3.02 Å; 1 H at 3.38 Å |
| Rb3 | 1 | 8 H at 2.72–3.16 Å |
| Rb4 | 1 | 6 H at 2.74–3.17 Å |
| Au1 | 1 | 2 H at 1.63–1.65 Å |
| Au2 | 1 | 3 H at 1.66–1.78 Å |
| Au3 | 1 | 2 H at 1.63–1.65 Å |
| Au4 | 1 | 2 H at 1.63–1.65 Å |

The main mesh makes the crystal repeat after at least 17.5 Å, with 8 k-points. On it r²SCAN-L's least direct gap is 2.61 eV. VASP's susceptibility, in 10⁻⁶ cm³ per mole of cells, and its tensors, in ppm, are:

```
Approximate magnetic susceptibility, vGv (10^-6 cm^3/mole)
     1       -282.656537          5.944498          1.631965
     2          4.337469       -274.915695        -14.733237
     3          1.355282        -15.228752       -275.909311

CSA tensor (J. Mason, Solid State Nucl. Magn. Reson. 2, 285 (1993))
  for chemical shielding  (including the isotropic core contribution)
  BDIR labels direction of applied magnetic field (i.e. B0)
  For BDIR==1, B0 along x-axis, etc.
  Induced field listed along cartesian directions for each BDIR
 ------------------------------------------------------------------------------------------
                 EXCLUDING G=0 CONTRIBUTION              INCLUDING G=0 CONTRIBUTION
 ------------------------------------------------------------------------------------------
  ion  BDIR            X           Y           Z                X           Y           Z
          (   iso_shield        span        skew ) (   iso_shield        span        skew )
 ------------------------------------------------------------------------------------------
    1     1      19.1457     -0.1376     -0.0530          26.7574     -0.3093     -0.0811
          2      -0.2316     19.3163     -0.1024          -0.3200     26.6835      0.1194
          3       0.1170     -0.3419     20.6412           0.0892     -0.0268     28.1691
          (      19.7011      1.6580      0.5425 ) (      27.2033      1.7677      0.2830 )
    2     1      37.3133     -0.4313      1.1957          44.9249     -0.6030      1.1676
          2       3.5661      9.9277      1.8931           3.4776     17.2949      2.1148
          3      -0.4492      1.3264      9.9448          -0.4770      1.6415     17.4726
          (      19.0619     29.1094      0.7820 ) (      26.5641     29.5253      0.7478 )
    3     1      19.4075      0.1156     -0.1405          27.0191     -0.0561     -0.1687
          2       0.1246     21.0702     -1.0700           0.0361     28.4374     -0.8482
          3      -0.0940     -0.9460     19.2055          -0.1218     -0.6309     26.7333
          (      19.8944      2.7633      0.5353 ) (      27.3966      2.2902      0.4529 )
    4     1      18.2993      0.9531     -0.8490          25.9109      0.7815     -0.8771
          2       0.9200     20.1513     -0.5842           0.8315     27.5184     -0.3624
          3      -0.9825     -0.6806     19.9516          -1.0103     -0.3655     27.4795
          (      19.4674      3.5479      0.0448 ) (      26.9696      3.1577     -0.1615 )
    5     1      16.4140     -0.7532      3.7655          24.0257     -0.9248      3.7374
          2      -1.4821     26.0068    -12.1660          -1.5706     33.3740    -11.9442
          3       3.8581    -11.7563     25.8474           3.8303    -11.4412     33.3752
          (      22.7561     25.6472      0.6696 ) (      30.2583     25.0733      0.6847 )
    6     1      17.0314     -0.2812      0.1605          24.6430     -0.4529      0.1324
          2      -0.3305     20.1033      3.2529          -0.4190     27.4704      3.4747
          3       0.2200      3.0509     18.2796           0.1922      3.3660     25.8074
          (      18.4714      6.6585      0.6083 ) (      25.9736      7.1483      0.5219 )
    7     1      18.1821     -0.9955      1.0286          25.7938     -1.1672      1.0004
          2      -1.0718     20.6335     -1.0659          -1.1603     28.0007     -0.8441
          3       1.1771     -1.4046     20.2218           1.1493     -1.0896     27.7496
          (      19.6791      4.6282      0.3164 ) (      27.1814      4.4023      0.1912 )
    8     1      12.1490     -3.1482     -0.2837          19.7607     -3.3198     -0.3118
          2      -3.3266     25.2183     -5.3327          -3.4151     32.5855     -5.1109
          3      -0.1348     -4.9044     20.5137          -0.1626     -4.5893     28.0415
          (      19.2937     17.7664      0.2490 ) (      26.7959     17.4449      0.2102 )
    9     1      16.5833      0.3617      0.4886          24.1950      0.1901      0.4604
          2       0.5618     20.2137      3.1123           0.4733     27.5809      3.3340
          3       0.3833      2.9487     18.5688           0.3555      3.2638     26.0966
          (      18.4553      6.3618      0.9069 ) (      25.9575      6.8236      0.7864 )
   10     1      19.1381     -0.5009      0.2024          26.7498     -0.6725      0.1743
          2      -0.1460     21.3874      0.6423          -0.2345     28.7546      0.8641
          3       0.7428      0.7386     18.6218           0.7151      1.0537     26.1497
          (      19.7158      3.4058      0.2638 ) (      27.2180      3.5457      0.1969 )
   11     1      17.8006      1.4551     -3.1021          25.4123      1.2835     -3.1302
          2       1.5103     22.2040     -9.5490           1.4218     29.5712     -9.3272
          3      -3.2033    -10.6192     29.7333          -3.2310    -10.3041     37.2611
          (      23.2460     22.2848      0.7939 ) (      30.7482     21.8912      0.7852 )
   12     1      18.7561      0.9404     -0.9340          26.3678      0.7687     -0.9621
          2       1.0671     19.9605     -0.8490           0.9786     27.3277     -0.6273
          3      -0.9241     -0.7350     19.6018          -0.9519     -0.4199     27.1296
          (      19.4395      3.2981      0.4213 ) (      26.9417      2.9467      0.2332 )
   13     1      18.3208     -0.0068     -0.4310          25.9324     -0.1785     -0.4592
          2      -0.3767     21.0635      0.2822          -0.4651     28.4307      0.5040
          3      -0.7191      0.4800     20.2442          -0.7468      0.7951     27.7721
          (      19.8762      3.1086     -0.3134 ) (      27.3784      3.2017     -0.0586 )
   14     1      17.2163     -1.1594      3.0280          24.8280     -1.3310      2.9998
          2      -0.7902     24.3650     -9.9212          -0.8787     31.7322     -9.6994
          3       2.2904    -10.2744     27.5921           2.2627     -9.9594     35.1199
          (      23.0578     21.3872      0.7907 ) (      30.5600     20.8238      0.8127 )
   15     1      18.0649     -0.1434     -0.2528          25.6765     -0.3151     -0.2810
          2      -0.1030     19.9519     -1.3918          -0.1915     27.3191     -1.1700
          3      -0.3186     -1.0655     20.5807          -0.3464     -0.7505     28.1086
          (      19.5325      3.5559      0.3892 ) (      27.0347      3.2154      0.2134 )
   16     1      18.5442      0.2902      0.0718          26.1559      0.1186      0.0436
          2       0.4232     21.2117      0.5485           0.3347     28.5789      0.7703
          3       0.0233      0.4527     18.3250          -0.0044      0.7677     25.8529
          (      19.3603      3.1022      0.8333 ) (      26.8626      3.1520      0.6878 )
   17     1      17.8027     -1.5412      3.3647          25.4143     -1.7128      3.3366
          2      -1.5338     22.5018     -9.5939          -1.6223     29.8690     -9.3721
          3       3.3802    -10.3423     29.9331           3.3524    -10.0272     37.4609
          (      23.4125     22.1881      0.8177 ) (      30.9147     21.6947      0.8371 )
   18     1      18.6347     -0.7976      1.1097          26.2464     -0.9692      1.0816
          2      -0.8669     20.3515     -1.2298          -0.9553     27.7187     -1.0080
          3       1.0862     -1.2207     19.9324           1.0585     -0.9056     27.4602
          (      19.6396      3.9377      0.5008 ) (      27.1418      3.6979      0.4036 )
   19     1      18.6035      1.9874      0.8281          26.2152      1.8158      0.7999
          2       1.4919     20.0179     -4.5450           1.4035     27.3850     -4.3232
          3       0.5094     -4.4144     16.6858           0.4816     -4.0994     24.2136
          (      18.4357     10.2443     -0.1080 ) (      25.9379      9.6241     -0.1406 )
   20     1      30.8368      5.8271     -3.6684          38.4484      5.6555     -3.6965
          2       2.9083     16.5431      1.5466           2.8198     23.9103      1.7684
          3      -1.8264      2.0658     14.9842          -1.8542      2.3809     22.5120
          (      20.7880     19.8079      0.4989 ) (      28.2902     20.0779      0.4586 )
   21     1      17.9103     -0.3564     -1.2798          25.5219     -0.5280     -1.3079
          2      -0.1744     23.0180     -1.0462          -0.2629     30.3852     -0.8245
          3      -1.0723      0.7925     14.2601          -1.1000      1.1076     21.7880
          (      18.3961      9.1225      0.0493 ) (      25.8984      8.9906      0.0202 )
   22     1      19.4643     -1.4137     -0.4124          27.0759     -1.5853     -0.4405
          2      -1.2321     20.4616     -1.8528          -1.3206     27.8288     -1.6311
          3      -0.2042     -1.9628     19.3883          -0.2320     -1.6477     26.9162
          (      19.7714      4.8341      0.0263 ) (      27.2736      4.5369     -0.0436 )
   23     1      17.0506      0.1427     -1.1872          24.6623     -0.0289     -1.2153
          2      -0.1011     24.1469    -11.3342          -0.1896     31.5141    -11.1124
          3      -0.6035    -10.1290     29.1266          -0.6313     -9.8139     36.6544
          (      23.4414     22.2417      0.8405 ) (      30.9436     21.8385      0.8289 )
   24     1      19.0372      0.1176      1.1077          26.6489     -0.0541      1.0795
          2      -0.2905     21.5053     -1.0539          -0.3790     28.8725     -0.8321
          3       0.5387     -0.5749     18.7183           0.5110     -0.2598     26.2462
          (      19.7536      3.8192      0.1536 ) (      27.2558      3.4441      0.1131 )
   25     1      18.1924     -0.1009      0.1303          25.8041     -0.2726      0.1022
          2       0.0683     22.2352     -0.9061          -0.0201     29.6024     -0.6843
          3      -0.0565     -1.0802     18.5116          -0.0843     -0.7651     26.0394
          (      19.6464      4.3036      0.9557 ) (      27.1486      3.9545      0.9463 )
   26     1      17.2999      0.2074      1.6816          24.9115      0.0357      1.6535
          2       0.1573     24.0394    -11.8118           0.0688     31.4066    -11.5900
          3       1.1770    -10.5057     28.0309           1.1492    -10.1906     35.5588
          (      23.1234     23.0996      0.7131 ) (      30.6256     22.5420      0.7261 )
   27     1      18.7190      0.1261      0.1526          26.3307     -0.0456      0.1245
          2       0.4246     21.3850     -1.2195           0.3362     28.7522     -0.9977
          3       0.3668     -0.7396     19.2411           0.3390     -0.4246     26.7689
          (      19.7817      3.3378      0.5812 ) (      27.2839      2.8332      0.5972 )
   28     1     566.8314     -2.6522     -0.1033         574.4430     -2.8238     -0.1314
          2      -2.1377    550.0330      1.3856          -2.2262    557.4002      1.6074
          3      -4.0552      3.5016    562.1987          -4.0829      3.8167    569.7265
          (     559.6877     18.8344     -0.2978 ) (     567.1899     19.2685     -0.3004 )
   29     1     567.4619      4.8847     -1.2902         575.0735      4.7130     -1.3183
          2       5.1422    554.7909      1.7005           5.0537    562.1581      1.9223
          3       2.2847      3.0185    564.5419           2.2570      3.3336    572.0697
          (     562.2649     16.8483     -0.4117 ) (     569.7671     17.0049     -0.4254 )
   30     1     563.9747      0.2826      0.2563         571.5863      0.1110      0.2282
          2       0.6412    554.7624     -5.1807           0.5527    562.1296     -4.9589
          3       1.7533      1.2792    559.1838           1.7255      1.5943    566.7117
          (     559.3070     10.2151     -0.1393 ) (     566.8092     10.2352     -0.0891 )
   31     1     557.5900      2.5310      1.0590         565.2016      2.3594      1.0309
          2       2.4251    551.4066     -2.3963           2.3367    558.7738     -2.1746
          3      -0.9557      1.8737    548.7825          -0.9834      2.1888    556.3104
          (     552.5930      9.7171      0.6231 ) (     560.0953      9.6577      0.6485 )
   32     1     565.3752      1.9926      0.4605         572.9869      1.8210      0.4323
          2       3.3043    549.4737     -1.9045           3.2159    556.8408     -1.6827
          3       1.5574      0.8239    566.2454           1.5296      1.1389    573.7733
          (     560.3648     17.9615     -0.7910 ) (     567.8670     18.0811     -0.7896 )
   33     1     564.1353     -1.6841      0.7439         571.7470     -1.8557      0.7158
          2      -1.7307    549.2980     -1.3717          -1.8192    556.6652     -1.1499
          3      -1.3049      2.1184    561.3649          -1.3326      2.4335    568.8928
          (     558.2661     15.2690     -0.6039 ) (     565.7683     15.5992     -0.5974 )
   34     1     577.7325      4.1173     -4.3713         585.3442      3.9457     -4.3995
          2      -1.5704    577.9719     -9.1091          -1.6589    585.3390     -8.8873
          3      -1.3394     -6.8635    559.7227          -1.3671     -6.5484    567.2505
          (     571.8090     25.6370     -0.5861 ) (     579.3113     25.1716     -0.6136 )
   35     1     546.3693    -12.9763     10.4963         553.9809    -13.1479     10.4682
          2     -10.5576    571.0143    -26.1443         -10.6461    578.3815    -25.9225
          3       4.2553    -17.5583    520.6559           4.2276    -17.2432    528.1838
          (     546.0132     71.8461      0.1802 ) (     553.5154     71.4822      0.1816 )
   36     1     568.2701     -2.4181      1.9631         575.8817     -2.5897      1.9350
          2      -0.7525    574.2889     -1.7212          -0.8409    581.6561     -1.4994
          3       1.5932     -3.3854    563.7620           1.5654     -3.0703    571.2898
          (     568.7736     12.6090      0.1606 ) (     576.2759     12.3112      0.1583 )
   37     1    1176.3961      6.7101      5.0141        1184.0078      6.5384      4.9859
          2      -1.6232   1148.3028     -4.5170          -1.7117   1155.6700     -4.2952
          3      -4.6509     -2.5675   1186.7868          -4.6787     -2.2524   1194.3146
          (    1170.4952     39.3578     -0.4671 ) (    1177.9975     39.3985     -0.4731 )
   38     1    3191.6097      5.1495      9.0697        3199.2213      4.9778      9.0415
          2      27.1607   3138.7710     -0.5437          27.0723   3146.1382     -0.3220
          3      30.1311      2.7005   3162.4684          30.1034      3.0156   3169.9962
          (    3164.2830     71.4328      0.4090 ) (    3171.7853     71.4321      0.4141 )
   39     1    3044.8603     11.6835      3.1907        3052.4720     11.5119      3.1626
          2       3.5363   3055.6744    -28.8043           3.4479   3063.0415    -28.5825
          3      -0.5279    -31.8252   3060.3516          -0.5556    -31.5101   3067.8795
          (    3053.6288     63.4122      0.3301 ) (    3061.1310     62.8224      0.3302 )
   40     1    3036.2184     19.7348     23.0479        3043.8301     19.5632     23.0198
          2      14.3542   3128.5493    -15.4262          14.2658   3135.9165    -15.2044
          3       4.3451    -18.5942   3089.6161           4.3174    -18.2791   3097.1439
          (    3084.7946    107.6889     -0.1323 ) (    3092.2968    107.2023     -0.1361 )
   41     1    3128.2443     -6.0090     -7.8180        3135.8560     -6.1806     -7.8461
          2      -2.0661   3153.1161    -29.7477          -2.1546   3160.4832    -29.5259
          3      -4.2761    -40.9737   3124.9118          -4.3039    -40.6586   3132.4396
          (    3135.4241     77.9538      0.2064 ) (    3142.9263     77.4479      0.2015 )
   42     1    5989.6317   -256.9020    370.4729        5997.2433   -257.0736    370.4447
          2    -274.8020   7613.9804  -1849.2327        -274.8905   7621.3476  -1849.0109
          3     382.6514  -1825.1068   7678.2359         382.6237  -1824.7917   7685.7638
          (    7093.9493   3767.7523      0.8982 ) (    7101.4515   3767.1727      0.8983 )
   43     1    5761.0379     -9.4538    -84.7237        5768.6496     -9.6254    -84.7518
          2      -1.4505   6052.4923    -78.0146          -1.5390   6059.8594    -77.7928
          3       8.6092   -157.8447   5714.4112           8.5814   -157.5296   5721.9391
          (    5842.6471    426.9926      0.4713 ) (    5850.1494    426.6015      0.4705 )
   44     1    5859.0087   -251.5641    277.5376        5866.6203   -251.7357    277.5095
          2    -241.1534   7189.0017  -1667.3819        -241.2419   7196.3689  -1667.1601
          3     320.4654  -1659.7414   7954.9718         320.4376  -1659.4263   7962.4997
          (    7000.9941   3507.5528      0.9710 ) (    7008.4963   3507.2141      0.9709 )
   45     1    5892.7312    210.4274   -255.5451        5900.3429    210.2557   -255.5732
          2     197.2923   7208.2960  -1652.2542         197.2039   7215.6632  -1652.0324
          3    -298.3853  -1681.1025   7986.3018        -298.4131  -1680.7874   7993.8297
          (    7029.1097   3489.2939      0.9788 ) (    7036.6119   3488.9328      0.9787 )
```

The susceptibility's mean is -277.8. For a cell of 665.6 Å³ that is -0.693×10⁻⁶ by volume, so the sample's own field adds −(8π/3) × (-0.693) = 5.81 ppm. Atom 1's tensor without that term has the diagonal 19.15, 19.32, 20.64, whose mean is 19.70. With the term, and averaged over like atoms, H1 has 25.51 ppm. Like atoms differ by at most 0.00 ppm before they are averaged.

| Site | σ₁₁ | σ₂₂ | σ₃₃ | Isotropic |
| --- | --- | --- | --- | --- |
| H1 | 24.8 | 25.3 | 26.4 | 25.5 |
| H2 | 13.7 | 17.6 | 43.3 | 24.9 |
| H3 | 24.7 | 25.3 | 27.1 | 25.7 |
| H4 | 23.6 | 25.5 | 26.7 | 25.3 |
| H5 | 18.9 | 22.9 | 43.9 | 28.6 |
| H6 | 21.3 | 23.0 | 28.5 | 24.3 |
| H7 | 23.4 | 25.2 | 27.8 | 25.5 |
| H8 | 17.0 | 23.9 | 34.4 | 25.1 |
| H9 | 21.7 | 22.5 | 28.6 | 24.3 |
| H10 | 23.8 | 25.3 | 27.5 | 25.5 |
| H11 | 21.0 | 23.3 | 42.8 | 29.1 |
| H12 | 23.8 | 25.1 | 26.8 | 25.2 |
| H13 | 24.0 | 25.7 | 27.3 | 25.7 |
| H14 | 21.3 | 23.3 | 42.0 | 28.9 |
| H15 | 23.9 | 25.2 | 27.0 | 25.3 |
| H16 | 23.9 | 24.4 | 27.2 | 25.2 |
| H17 | 21.4 | 23.2 | 43.0 | 29.2 |
| H18 | 23.8 | 25.0 | 27.5 | 25.4 |
| H19 | 19.2 | 24.7 | 28.8 | 24.2 |
| H20 | 18.0 | 23.6 | 38.2 | 26.6 |
| H21 | 19.7 | 24.1 | 28.8 | 24.2 |
| H22 | 23.3 | 25.6 | 27.8 | 25.6 |
| H23 | 21.4 | 23.2 | 43.1 | 29.2 |
| H24 | 23.9 | 25.4 | 27.4 | 25.6 |
| H25 | 24.1 | 24.2 | 28.1 | 25.5 |
| H26 | 20.4 | 23.5 | 42.9 | 28.9 |
| H27 | 24.4 | 25.0 | 27.3 | 25.6 |
| Mg1 | 555.0 | 567.4 | 574.2 | 565.5 |
| Mg2 | 558.4 | 570.4 | 575.4 | 568.1 |
| Mg3 | 559.9 | 565.3 | 570.1 | 565.1 |
| Mg4 | 554.5 | 556.4 | 564.3 | 558.4 |
| Mg5 | 554.8 | 570.9 | 572.8 | 566.2 |
| Mg6 | 554.8 | 567.1 | 570.3 | 564.1 |
| Mg7 | 562.4 | 582.8 | 587.7 | 577.6 |
| Mg8 | 518.2 | 547.5 | 589.7 | 551.8 |
| Mg9 | 568.7 | 573.9 | 581.1 | 574.6 |
| K1 | 1153.6 | 1182.5 | 1192.8 | 1176.3 |
| Rb1 | 3139.4 | 3160.2 | 3210.7 | 3170.1 |
| Rb2 | 3031.5 | 3052.5 | 3094.3 | 3059.4 |
| Rb3 | 3034.6 | 3095.4 | 3141.8 | 3090.6 |
| Rb4 | 3105.1 | 3136.0 | 3182.5 | 3141.2 |
| Au1 | 5780.2 | 5971.8 | 9547.3 | 7099.8 |
| Au2 | 5668.6 | 5781.5 | 6095.2 | 5848.5 |
| Au3 | 5820.7 | 5871.8 | 9327.9 | 7006.8 |
| Au4 | 5859.6 | 5896.7 | 9348.5 | 7034.9 |

The coarser mesh makes the crystal repeat after at least 9.4 Å, with 2 k-points. On it r²SCAN-L's least direct gap is 2.65 eV. VASP's susceptibility, in 10⁻⁶ cm³ per mole of cells, and its tensors, in ppm, are:

```
Approximate magnetic susceptibility, vGv (10^-6 cm^3/mole)
     1       -270.484307        -26.907441         -0.031647
     2        -27.400653       -216.475624        -52.042750
     3         -1.181347        -52.449958       -278.205068

CSA tensor (J. Mason, Solid State Nucl. Magn. Reson. 2, 285 (1993))
  for chemical shielding  (including the isotropic core contribution)
  BDIR labels direction of applied magnetic field (i.e. B0)
  For BDIR==1, B0 along x-axis, etc.
  Induced field listed along cartesian directions for each BDIR
 ------------------------------------------------------------------------------------------
                 EXCLUDING G=0 CONTRIBUTION              INCLUDING G=0 CONTRIBUTION
 ------------------------------------------------------------------------------------------
  ion  BDIR            X           Y           Z                X           Y           Z
          (   iso_shield        span        skew ) (   iso_shield        span        skew )
 ------------------------------------------------------------------------------------------
    1     1      18.6469      0.0380      0.5346          25.9458      0.6417      0.5689
          2      -0.0166     19.4013     -0.1754           0.5557     25.5682      0.8296
          3      -0.1052     -0.1821     20.7219          -0.0608      0.8495     28.2273
          (      19.5900      2.1429      0.2947 ) (      26.5804      3.5060      0.3488 )
    2     1      37.0476     -0.7110      0.8036          44.3465     -0.1073      0.8379
          2       3.8385      9.9168      1.7614           4.4107     16.0836      2.7664
          3      -0.4279      1.7318     10.6624          -0.3835      2.7635     18.1678
          (      19.2089     28.6796      0.7514 ) (      26.1993     30.4356      0.6110 )
    3     1      20.7268      0.3095     -0.2446          28.0257      0.9132     -0.2103
          2       0.1886     21.5546     -0.7166           0.7609     27.7215      0.2884
          3      -0.3080     -0.7768     19.6164          -0.2636      0.2548     27.1218
          (      20.6326      2.5622     -0.0324 ) (      27.6230      2.0157      0.2782 )
    4     1      17.5848      0.9337     -0.3619          24.8837      1.5374     -0.3276
          2       0.9025     20.4643     -0.7569           1.4747     26.6311      0.2481
          3      -0.9736     -0.8769     19.7739          -0.9292      0.1548     27.2794
          (      19.2744      4.1060      0.0300 ) (      26.2648      3.7022     -0.8434 )
    5     1      16.5022     -0.5304      3.9391          23.8011      0.0732      3.9734
          2      -1.3420     25.7571    -12.2928          -0.7697     31.9240    -11.2878
          3       3.8911    -11.8728     25.7000           3.9354    -10.8412     33.2055
          (      22.6531     25.9372      0.6320 ) (      29.6435     24.3336      0.5723 )
    6     1      17.6561     -0.3317      0.0235          24.9550      0.2720      0.0578
          2      -0.1702     20.2563      3.3673           0.4020     26.4232      4.3723
          3       0.4205      3.0064     18.3664           0.4649      4.0380     25.8718
          (      18.7596      6.7111      0.4659 ) (      25.7500      8.4620      0.2934 )
    7     1      17.2950     -0.9487      0.8905          24.5939     -0.3451      0.9249
          2      -0.9035     20.6641     -1.2805          -0.3312     26.8309     -0.2755
          3       1.3127     -1.5696     19.8900           1.3571     -0.5379     27.3955
          (      19.2830      5.3185      0.2475 ) (      26.2734      3.8365     -0.2815 )
    8     1      11.9985     -3.1704     -0.2462          19.2974     -2.5668     -0.2119
          2      -2.9654     25.4334     -5.0429          -2.3931     31.6003     -4.0379
          3       0.3283     -5.1577     20.3603           0.3727     -4.1260     27.8658
          (      19.2641     17.8190      0.2799 ) (      26.2545     15.7687      0.1463 )
    9     1      17.1526      0.5411      0.6585          24.4515      1.1448      0.6928
          2       0.5909     20.3832      3.2907           1.1632     26.5500      4.2957
          3       0.6361      2.8359     18.7279           0.6804      3.8676     26.2334
          (      18.7546      6.5122      0.7765 ) (      25.7450      8.4884      0.5367 )
   10     1      19.4706     -0.4042      0.6746          26.7695      0.1995      0.7090
          2      -0.2257     21.6846      0.8330           0.3466     27.8515      1.8380
          3       0.8453      0.6234     18.7393           0.8897      1.6550     26.2447
          (      19.9648      3.7728      0.0187 ) (      26.9552      4.1960      0.1511 )
   11     1      18.1599      1.2318     -3.1029          25.4588      1.8355     -3.0686
          2       1.5281     22.3465     -9.6402           2.1004     28.5134     -8.6352
          3      -3.1800    -10.5649     29.7839          -3.1356     -9.5332     37.2893
          (      23.4301     22.2954      0.7647 ) (      30.4205     20.9158      0.8176 )
   12     1      18.2598      0.8900     -0.1007          25.5587      1.4936     -0.0663
          2       1.0223     19.9714     -0.9265           1.5945     26.1383      0.0785
          3      -0.8352     -0.8297     19.2424          -0.7908      0.2020     26.7479
          (      19.1579      3.1419      0.4600 ) (      26.1483      3.2533     -0.5785 )
   13     1      18.5732      0.0156     -0.3569          25.8721      0.6193     -0.3225
          2      -0.4742     21.0961      0.5112           0.0981     27.2630      1.5162
          3      -0.6628      0.3113     20.0187          -0.6184      1.3429     27.5242
          (      19.8960      2.8828     -0.0969 ) (      26.8864      3.5033      0.3339 )
   14     1      17.3448     -1.1475      2.5389          24.6437     -0.5439      2.5732
          2      -0.9278     24.4510     -9.7448          -0.3555     30.6178     -8.7398
          3       2.3470    -10.6978     27.7773           2.3914     -9.6661     35.2828
          (      23.1910     21.4198      0.8121 ) (      30.1814     20.0575      0.7513 )
   15     1      17.1521     -0.0210      0.0656          24.4510      0.5827      0.1000
          2      -0.2171     20.0078     -1.5427           0.3552     26.1746     -0.5377
          3      -0.2855     -1.2499     20.3807          -0.2412     -0.2182     27.8862
          (      19.1802      4.4667      0.2544 ) (      26.1706      3.6425     -0.0294 )
   16     1      18.7356      0.4166     -0.2374          26.0345      1.0202     -0.2031
          2       0.3282     21.4898      0.8236           0.9005     27.6566      1.8286
          3       0.1503      0.2589     18.7281           0.1946      1.2905     26.2336
          (      19.6512      3.0935      0.8502 ) (      26.6416      3.9571      0.4129 )
   17     1      18.2791     -1.3473      3.1335          25.5780     -0.7437      3.1678
          2      -1.4366     22.7201     -9.3947          -0.8643     28.8869     -8.3897
          3       3.4522    -10.3615     30.0274           3.4965     -9.3298     37.5329
          (      23.6755     21.9579      0.7890 ) (      30.6659     20.8298      0.7415 )
   18     1      17.8214     -0.7304      0.8625          25.1203     -0.1267      0.8969
          2      -0.7570     20.2417     -1.5312          -0.1847     26.4085     -0.5263
          3       1.2405     -1.4134     19.9351           1.2849     -0.3818     27.4406
          (      19.3327      4.5737      0.4374 ) (      26.3231      3.3283      0.0517 )
   19     1      18.2448      2.3619      1.2630          25.5437      2.9656      1.2974
          2       1.1593     19.4696     -4.4466           1.7316     25.6365     -3.4416
          3       0.5066     -4.3805     16.1408           0.5510     -3.3489     23.6463
          (      17.9518     10.1813     -0.1808 ) (      24.9422      8.6298     -0.2953 )
   20     1      29.9843      5.8668     -3.6311          37.2832      6.4704     -3.5968
          2       2.8710     16.4953      1.8257           3.4432     22.6621      2.8307
          3      -1.9055      1.8856     13.5485          -1.8612      2.9173     21.0540
          (      20.0094     20.0039      0.4565 ) (      26.9998     21.5124      0.3431 )
   21     1      17.3293     -0.0761     -0.6707          24.6282      0.5276     -0.6364
          2      -0.2471     22.0659     -1.0226           0.3252     28.2328     -0.0177
          3      -0.5209      1.0101     13.7088          -0.4765      2.0418     21.2142
          (      17.7013      8.4583      0.1000 ) (      24.6917      7.4387     -0.0028 )
   22     1      18.9762     -1.5130     -0.2599          26.2752     -0.9093     -0.2255
          2      -1.2163     19.7598     -1.8720          -0.6441     25.9267     -0.8670
          3      -0.0326     -1.7261     19.3676           0.0118     -0.6944     26.8731
          (      19.3679      4.5894      0.0673 ) (      26.3583      2.3670     -0.3354 )
   23     1      17.3105      0.0069     -1.3593          24.6094      0.6105     -1.3250
          2      -0.2775     23.9406    -11.5898           0.2947     30.1074    -10.5848
          3      -0.6619     -9.9926     29.5569          -0.6175     -8.9609     37.0624
          (      23.6027     22.5947      0.8031 ) (      30.5931     20.8299      0.8662 )
   24     1      18.6671      0.2478      0.9877          25.9660      0.8515      1.0220
          2      -0.4483     20.9392     -0.7981           0.1240     27.1061      0.2069
          3       0.7095     -0.5643     18.7064           0.7539      0.4673     26.2118
          (      19.4376      3.3943      0.0753 ) (      26.4280      2.4481     -0.0581 )
   25     1      17.7517     -0.2818      0.0019          25.0506      0.3219      0.0362
          2       0.1342     21.6966     -0.6215           0.7065     27.8635      0.3834
          3       0.3362     -0.8891     18.2931           0.3805      0.1425     25.7985
          (      19.2471      4.1622      0.7659 ) (      26.2375      3.0650      0.4392 )
   26     1      17.7905      0.5720      1.9142          25.0894      1.1756      1.9485
          2       0.1300     23.9129    -11.8032           0.7023     30.0798    -10.7982
          3       1.0517    -10.3351     27.9437           1.0960     -9.3034     35.4492
          (      23.2157     22.9701      0.6587 ) (      30.2061     21.6260      0.6023 )
   27     1      17.8003      0.0829      0.0576          25.0992      0.6865      0.0919
          2       0.4551     21.1303     -0.9632           1.0273     27.2971      0.0418
          3       0.5925     -0.5520     18.9405           0.6368      0.4797     26.4459
          (      19.2903      3.7252      0.3562 ) (      26.2807      2.9367     -0.1003 )
   28     1     565.9059     -6.0285      2.3668         573.2048     -5.4248      2.4011
          2     -12.9310    575.3055     -7.1787         -12.3587    581.4723     -6.1738
          3      -5.3985     -3.4996    557.4032          -5.3541     -2.4680    564.9086
          (     566.2048     27.7144      0.3716 ) (     573.1952     25.3168      0.3934 )
   29     1     571.6777      1.9924     -4.3802         578.9766      2.5961     -4.3458
          2       4.7214    578.6663     -1.7973           5.2936    584.8331     -0.7923
          3      -2.4699      4.5519    559.4194          -2.4256      5.5836    566.9248
          (     569.9211     21.7301     -0.2122 ) (     576.9115     21.3891     -0.2152 )
   30     1     549.8944      1.1661    -11.3644         557.1933      1.7698    -11.3300
          2      -4.6160    578.7333    -11.3603          -4.0438    584.9002    -10.3553
          3      -2.1136     -7.4981    555.7008          -2.0692     -6.4665    563.2063
          (     561.4429     38.0403      0.2605 ) (     568.4333     35.9679      0.2341 )
   31     1     549.6917      1.9932     -4.3772         556.9906      2.5969     -4.3429
          2       0.8154    569.8329     -8.4321           1.3877    575.9997     -7.4271
          3      -1.2815    -10.3926    553.1423          -1.2371     -9.3610    560.6478
          (     557.5556     27.1451      0.7034 ) (     564.5460     25.0400      0.7215 )
   32     1     578.5538      1.3833      0.5128         585.8527      1.9870      0.5471
          2      -2.4107    572.6685     -7.4088          -1.8385    578.8353     -6.4038
          3       0.5459     -3.7142    563.2739           0.5903     -2.6825    570.7793
          (     571.4987     18.0079     -0.6022 ) (     578.4891     17.1577     -0.4169 )
   33     1     572.8774    -10.5752     -7.5776         580.1764     -9.9715     -7.5433
          2      -8.4551    573.7213     -6.3850          -7.8828    579.8881     -5.3800
          3      -4.0162     -6.2016    559.8393          -3.9718     -5.1700    567.3448
          (     568.8127     29.8010     -0.1760 ) (     575.8031     27.7703     -0.1553 )
   34     1     576.5728      2.9112     -5.8650         583.8717      3.5149     -5.8306
          2      -2.6425    582.9958    -13.5752          -2.0703    589.1627    -12.5702
          3      -5.1553    -12.0359    550.6454          -5.1110    -11.0042    558.1509
          (     570.0713     42.4703     -0.4946 ) (     577.0617     40.4004     -0.5184 )
   35     1     560.8885     -8.3382      7.5346         568.1874     -7.7346      7.5689
          2     -15.8931    576.8721    -31.4727         -15.3208    583.0389    -30.4677
          3       3.8702    -20.4071    534.6579           3.9146    -19.3754    542.1634
          (     557.4728     72.2135      0.0795 ) (     564.4632     69.6678      0.0637 )
   36     1     566.5128     -0.2016      4.1887         573.8117      0.4021      4.2231
          2       2.6503    581.5291     -8.4745           3.2226    587.6960     -7.4695
          3       4.5201     -5.7508    562.2682           4.5645     -4.7191    569.7737
          (     570.1034     26.2456      0.1479 ) (     577.0938     24.3125      0.0827 )
   37     1    1143.2376     10.7408     -4.2519        1150.5365     11.3445     -4.2176
          2       6.1099   1155.3700    -14.0229           6.6821   1161.5368    -13.0179
          3     -13.4686    -13.4371   1154.6118         -13.4242    -12.4055   1162.1173
          (    1151.0732     35.3752      0.8271 ) (    1158.0636     34.8328      0.7696 )
   38     1    3171.3009     -2.8256     11.8733        3178.5998     -2.2219     11.9077
          2      33.6135   3140.7224    -16.3764          34.1857   3146.8892    -15.3714
          3      80.1113     26.0379   3092.7983          80.1556     27.0695   3100.3038
          (    3134.9405    125.5400     -0.0310 ) (    3141.9309    125.8499     -0.0005 )
   39     1    3048.4234    -31.5766     -7.1763        3055.7223    -30.9729     -7.1419
          2     -87.1711   2975.0192     12.5391         -86.5988   2981.1860     13.5441
          3     -72.2768   -248.6737   2979.1207         -72.2325   -247.6420   2986.6262
          (    3000.8544    264.9455     -0.7391 ) (    3007.8448    262.5323     -0.7496 )
   40     1    3041.6810     -0.6812     43.5073        3048.9799     -0.0776     43.5416
          2      -9.1282   3160.4750     -8.8402          -8.5560   3166.6419     -7.8352
          3     -34.4992   -135.7149   2850.6224         -34.4548   -134.6833   2858.1279
          (    3017.5928    342.2132     -0.2095 ) (    3024.5832    340.1034     -0.2139 )
   41     1    3101.0885     -1.8356     18.7118        3108.3874     -1.2320     18.7461
          2      30.6074   3166.7108    -58.3820          31.1797   3172.8776    -57.3770
          3      34.1497     -7.2121   2997.8965          34.1941     -6.1805   3005.4019
          (    3088.5652    189.4325     -0.2904 ) (    3095.5556    187.7581     -0.2958 )
   42     1    5988.0386   -171.2880    355.6187        5995.3375   -170.6844    355.6530
          2    -244.9767   7644.5291  -1917.4844        -244.4044   7650.6959  -1916.4794
          3     214.3226  -1871.7989   7772.0535         214.3670  -1870.7672   7779.5590
          (    7134.8737   3839.7569      0.9106 ) (    7141.8641   3837.9676      0.9105 )
   43     1    5505.7717     73.9630      6.2290        5513.0706     74.5667      6.2633
          2      12.6549   6040.1952   -132.8252          13.2271   6046.3620   -131.8202
          3      25.6077   -259.6421   5920.5317          25.6521   -258.6105   5928.0371
          (    5822.1662    687.0207      0.1815 ) (    5829.1566    685.5526      0.1771 )
   44     1    6048.7630   -174.1942    268.6378        6056.0619   -173.5905    268.6722
          2    -290.9991   7163.0143  -1780.1405        -290.4268   7169.1812  -1779.1355
          3     278.0226  -1718.1327   7997.4455         278.0669  -1717.1010   8004.9510
          (    7069.7410   3635.3592      0.8734 ) (    7076.7314   3633.5894      0.8736 )
   45     1    5910.4554    123.9343   -278.2256        5917.7543    124.5379   -278.1912
          2     188.4399   7288.8754  -1721.2491         189.0122   7295.0423  -1720.2441
          3    -278.2777  -1715.7365   8037.9353        -278.2333  -1714.7048   8045.4407
          (    7079.0887   3610.5480      0.9403 ) (    7086.0791   3608.6479      0.9409 )
```

The susceptibility's mean is -255.1. For a cell of 665.6 Å³ that is -0.636×10⁻⁶ by volume, so the sample's own field adds −(8π/3) × (-0.636) = 5.33 ppm. Atom 1's tensor without that term has the diagonal 18.65, 19.40, 20.72, whose mean is 19.59. With the term, and averaged over like atoms, H1 has 24.92 ppm. Like atoms differ by at most 0.00 ppm before they are averaged.

| Site | σ₁₁ | σ₂₂ | σ₃₃ | Isotropic |
| --- | --- | --- | --- | --- |
| H1 | 23.4 | 24.5 | 26.9 | 24.9 |
| H2 | 12.4 | 18.4 | 42.9 | 24.5 |
| H3 | 25.0 | 25.8 | 27.1 | 26.0 |
| H4 | 22.2 | 25.7 | 25.9 | 24.6 |
| H5 | 18.2 | 23.3 | 42.4 | 28.0 |
| H6 | 20.2 | 23.3 | 28.8 | 24.1 |
| H7 | 22.5 | 25.0 | 26.3 | 24.6 |
| H8 | 17.1 | 23.9 | 32.8 | 24.6 |
| H9 | 20.5 | 22.6 | 29.1 | 24.1 |
| H10 | 23.2 | 25.1 | 27.5 | 25.3 |
| H11 | 21.2 | 23.1 | 42.0 | 28.8 |
| H12 | 22.6 | 25.1 | 25.8 | 24.5 |
| H13 | 23.6 | 24.8 | 27.2 | 25.2 |
| H14 | 21.1 | 23.5 | 41.0 | 28.5 |
| H15 | 22.7 | 24.6 | 26.3 | 24.5 |
| H16 | 23.2 | 24.5 | 27.3 | 25.0 |
| H17 | 21.3 | 23.9 | 41.9 | 29.0 |
| H18 | 23.1 | 24.7 | 26.3 | 24.7 |
| H19 | 18.6 | 24.1 | 27.1 | 23.3 |
| H20 | 15.7 | 23.0 | 37.3 | 25.3 |
| H21 | 19.3 | 23.1 | 26.8 | 23.0 |
| H22 | 23.4 | 25.0 | 25.7 | 24.7 |
| H23 | 21.6 | 22.9 | 42.3 | 28.9 |
| H24 | 23.5 | 24.8 | 26.0 | 24.8 |
| H25 | 23.3 | 24.1 | 26.4 | 24.6 |
| H26 | 20.0 | 24.2 | 41.4 | 28.5 |
| H27 | 23.1 | 24.6 | 26.1 | 24.6 |
| Mg1 | 560.5 | 568.2 | 585.9 | 571.5 |
| Mg2 | 563.7 | 576.8 | 585.2 | 575.3 |
| Mg3 | 550.2 | 564.0 | 586.1 | 566.8 |
| Mg4 | 553.4 | 556.9 | 578.4 | 562.9 |
| Mg5 | 567.1 | 579.2 | 584.2 | 576.8 |
| Mg6 | 559.5 | 575.5 | 587.3 | 574.1 |
| Mg7 | 551.7 | 582.4 | 592.1 | 575.4 |
| Mg8 | 528.7 | 561.3 | 598.3 | 562.8 |
| Mg9 | 563.7 | 574.7 | 587.9 | 575.4 |
| K1 | 1143.5 | 1147.5 | 1178.2 | 1156.4 |
| Rb1 | 3077.3 | 3140.3 | 3203.2 | 3140.3 |
| Rb2 | 2842.2 | 3071.8 | 3104.6 | 3006.2 |
| Rb3 | 2840.7 | 3047.2 | 3180.8 | 3022.9 |
| Rb4 | 2990.8 | 3112.4 | 3178.5 | 3093.9 |
| Au1 | 5803.7 | 5975.4 | 9641.5 | 7140.2 |
| Au2 | 5505.0 | 5787.1 | 6190.4 | 5827.5 |
| Au3 | 5787.4 | 6017.0 | 9420.8 | 7075.1 |
| Au4 | 5846.0 | 5952.8 | 9454.5 | 7084.4 |

| Site | Atoms | Isotropic shielding (ppm) | Span (ppm) | Skew |
| --- | --- | --- | --- | --- |
| H1 | 1 | 25.5 ± 0.6 | 1.7 ± 1.9 | +0.29 |
| H2 | 1 | 24.9 ± 0.3 | 29.6 ± 1.0 | +0.74 |
| H3 | 1 | 25.7 ± 0.3 | 2.3 ± 0.3 | +0.46 |
| H4 | 1 | 25.3 ± 0.7 | 3.2 ± 0.5 | -0.21 |
| H5 | 1 | 28.6 ± 0.6 | 25.0 ± 0.8 | +0.68 |
| H6 | 1 | 24.3 ± 0.2 | 7.3 ± 1.4 | +0.52 |
| H7 | 1 | 25.5 ± 0.9 | 4.4 ± 0.6 | +0.16 |
| H8 | 1 | 25.1 ± 0.5 | 17.4 ± 1.7 | +0.21 |
| H9 | 1 | 24.3 ± 0.2 | 6.9 ± 1.7 | +0.78 |
| H10 | 1 | 25.5 ± 0.2 | 3.7 ± 0.6 | +0.21 |
| H11 | 1 | 29.1 ± 0.3 | 21.8 ± 1.0 | +0.79 |
| H12 | 1 | 25.2 ± 0.8 | 3.0 ± 0.2 | +0.18 |
| H13 | 1 | 25.7 ± 0.5 | 3.3 ± 0.3 | -0.01 |
| H14 | 1 | 28.9 ± 0.3 | 20.7 ± 0.9 | +0.81 |
| H15 | 1 | 25.3 ± 0.8 | 3.1 ± 0.4 | +0.17 |
| H16 | 1 | 25.2 ± 0.2 | 3.3 ± 0.8 | +0.66 |
| H17 | 1 | 29.2 ± 0.2 | 21.6 ± 0.9 | +0.84 |
| H18 | 1 | 25.4 ± 0.8 | 3.7 ± 0.4 | +0.36 |
| H19 | 1 | 24.2 ± 1.0 | 9.6 ± 1.1 | -0.13 |
| H20 | 1 | 26.6 ± 1.3 | 20.1 ± 1.5 | +0.45 |
| H21 | 1 | 24.2 ± 1.2 | 9.1 ± 1.6 | +0.02 |
| H22 | 1 | 25.6 ± 0.9 | 4.5 ± 2.2 | -0.02 |
| H23 | 1 | 29.2 ± 0.3 | 21.7 ± 1.0 | +0.83 |
| H24 | 1 | 25.6 ± 0.8 | 3.5 ± 1.1 | +0.11 |
| H25 | 1 | 25.5 ± 0.9 | 4.0 ± 1.0 | +0.97 |
| H26 | 1 | 28.9 ± 0.4 | 22.4 ± 1.0 | +0.73 |
| H27 | 1 | 25.6 ± 1.0 | 2.9 ± <0.1 | +0.61 |
| Mg1 | 1 | 565.5 ± 6.0 | 19.2 ± 6.1 | -0.29 |
| Mg2 | 1 | 568.1 ± 7.2 | 17.0 ± 4.5 | -0.42 |
| Mg3 | 1 | 565.1 ± 1.7 | 10.1 ± 25.8 | -0.07 |
| Mg4 | 1 | 558.4 ± 4.5 | 9.7 ± 15.3 | +0.63 |
| Mg5 | 1 | 566.2 ± 10.7 | 18.0 ± 0.8 | -0.79 |
| Mg6 | 1 | 564.1 ± 10.1 | 15.5 ± 12.3 | -0.59 |
| Mg7 | 1 | 577.6 ± 2.2 | 25.2 ± 15.1 | -0.61 |
| Mg8 | 1 | 551.8 ± 11.0 | 71.5 ± 1.9 | +0.18 |
| Mg9 | 1 | 574.6 ± 0.9 | 12.4 ± 11.9 | +0.15 |
| K1 | 1 | 1176.3 ± 19.9 | 39.3 ± 4.5 | -0.47 |
| Rb1 | 1 | 3170.1 ± 29.8 | 71.4 ± 54.5 | +0.42 |
| Rb2 | 1 | 3059.4 ± 53.3 | 62.7 ± 199.7 | +0.33 |
| Rb3 | 1 | 3090.6 ± 67.7 | 107.3 ± 232.8 | -0.14 |
| Rb4 | 1 | 3141.2 ± 47.3 | 77.4 ± 110.3 | +0.20 |
| Au1 | 1 | 7099.8 ± 40.4 | 3767.1 ± 70.7 | +0.90 |
| Au2 | 1 | 5848.5 ± 21.0 | 426.7 ± 258.8 | +0.47 |
| Au3 | 1 | 7006.8 ± 68.3 | 3507.2 ± 126.3 | +0.97 |
| Au4 | 1 | 7034.9 ± 49.5 | 3488.9 ± 119.7 | +0.98 |

### RbMgH3, a competing phase

Within 0.02 Å its space group is P63/mmc, and its cell of 30 atoms has these vectors in Å, which fix x, y and z: a₁ = (5.8532, 0.0000, 0.0000); a₂ = (-2.9266, 5.0690, 0.0000); a₃ = (0.0000, 0.0000, 14.2006). Each atom's number in VASP's tables for this cell (a supercell has its own), its site and its fractional coordinates are:

```
  1 H1    0.95382 0.47691 0.75000
  2 H1    0.47691 0.95382 0.25000
  3 H1    0.47691 0.52309 0.25000
  4 H1    0.52309 0.47691 0.75000
  5 H1    0.52309 0.04618 0.75000
  6 H1    0.04618 0.52309 0.25000
  7 H2    0.83393 0.66786 0.92028
  8 H2    0.33214 0.16607 0.92028
  9 H2    0.83393 0.16607 0.92028
 10 H2    0.16607 0.83393 0.42028
 11 H2    0.66786 0.83393 0.07972
 12 H2    0.16607 0.33214 0.42028
 13 H2    0.33214 0.16607 0.57972
 14 H2    0.16607 0.33214 0.07972
 15 H2    0.16607 0.83393 0.07972
 16 H2    0.83393 0.16607 0.57972
 17 H2    0.83393 0.66786 0.57972
 18 H2    0.66786 0.83393 0.42028
 19 Mg1   0.66667 0.33333 0.84607
 20 Mg1   0.33333 0.66667 0.34607
 21 Mg1   0.33333 0.66667 0.15393
 22 Mg1   0.66667 0.33333 0.65393
 23 Mg2   0.00000 0.00000 0.50000
 24 Mg2   0.00000 0.00000 0.00000
 25 Rb1   0.00000 0.00000 0.75000
 26 Rb1   0.00000 0.00000 0.25000
 27 Rb2   0.66667 0.33333 0.40428
 28 Rb2   0.33333 0.66667 0.90428
 29 Rb2   0.33333 0.66667 0.59572
 30 Rb2   0.66667 0.33333 0.09572
```

| Site | Atoms in the cell | Neighbours (within 1.2 times either atom's nearest, as they are or scaled by covalent radii, with no atom but hydrogen between; a cation among anions lists only those) |
| --- | --- | --- |
| H1 | 6 | 2 Mg at 1.99 Å; 4 Rb at 2.92–2.94 Å |
| H2 | 12 | 2 Mg at 2.00–2.03 Å; 4 Rb at 2.94–3.01 Å |
| Mg1 | 4 | 6 H at 1.99 Å |
| Mg2 | 2 | 6 H at 2.03 Å |
| Rb1 | 2 | 12 H at 2.94–2.95 Å |
| Rb2 | 4 | 12 H at 2.92–3.01 Å |

The main mesh makes the crystal repeat after at least 28.4 Å, with 50 k-points. On it r²SCAN-L's least direct gap is 3.70 eV. VASP's susceptibility, in 10⁻⁶ cm³ per mole of cells, and its tensors, in ppm, are:

```
Approximate magnetic susceptibility, vGv (10^-6 cm^3/mole)
     1       -179.219354          0.000000          0.000000
     2          0.000000       -179.067533          0.000000
     3          0.000000          0.000000       -181.168246

CSA tensor (J. Mason, Solid State Nucl. Magn. Reson. 2, 285 (1993))
  for chemical shielding  (including the isotropic core contribution)
  BDIR labels direction of applied magnetic field (i.e. B0)
  For BDIR==1, B0 along x-axis, etc.
  Induced field listed along cartesian directions for each BDIR
 ------------------------------------------------------------------------------------------
                 EXCLUDING G=0 CONTRIBUTION              INCLUDING G=0 CONTRIBUTION
 ------------------------------------------------------------------------------------------
  ion  BDIR            X           Y           Z                X           Y           Z
          (   iso_shield        span        skew ) (   iso_shield        span        skew )
 ------------------------------------------------------------------------------------------
    1     1      20.4234      0.0381     -0.0000          27.8124      0.0381     -0.0000
          2       0.0380     20.3791      0.0000           0.0380     27.7932      0.0000
          3       0.0000     -0.0000     20.3007           0.0000     -0.0000     27.7754
          (      20.3677      0.1445      0.2183 ) (      27.7937      0.0785      0.6966 )
    2     1      20.3575     -0.0000      0.0000          27.7465     -0.0000      0.0000
          2      -0.0000     20.4447     -0.0000          -0.0000     27.8588      0.0000
          3       0.0000      0.0000     20.3001           0.0000      0.0000     27.7748
          (      20.3674      0.1445      0.2057 ) (      27.7934      0.1122      0.4955 )
    3     1      20.4234     -0.0381      0.0000          27.8124     -0.0381      0.0000
          2      -0.0380     20.3791     -0.0000          -0.0380     27.7932      0.0000
          3       0.0000     -0.0000     20.3007           0.0000     -0.0000     27.7754
          (      20.3677      0.1445      0.2183 ) (      27.7937      0.0785      0.6966 )
    4     1      20.4234     -0.0381      0.0000          27.8124     -0.0381      0.0000
          2      -0.0380     20.3791     -0.0000          -0.0380     27.7932      0.0000
          3       0.0000     -0.0000     20.3007           0.0000     -0.0000     27.7754
          (      20.3677      0.1445      0.2183 ) (      27.7937      0.0785      0.6966 )
    5     1      20.3575     -0.0000      0.0000          27.7465     -0.0000      0.0000
          2      -0.0000     20.4447      0.0000          -0.0000     27.8588      0.0000
          3       0.0000      0.0000     20.3001           0.0000      0.0000     27.7748
          (      20.3674      0.1445      0.2057 ) (      27.7934      0.1122      0.4955 )
    6     1      20.4234      0.0381     -0.0000          27.8124      0.0381     -0.0000
          2       0.0380     20.3791      0.0000           0.0380     27.7932      0.0000
          3       0.0000     -0.0000     20.3007           0.0000     -0.0000     27.7754
          (      20.3677      0.1445      0.2183 ) (      27.7937      0.0785      0.6966 )
    7     1      20.7351     -0.0000      0.0000          28.1241     -0.0000      0.0000
          2      -0.0000     20.4815     -0.0877          -0.0000     27.8956     -0.0877
          3       0.0000     -0.0435     20.6405           0.0000     -0.0435     28.1153
          (      20.6191      0.2772     -0.4876 ) (      28.0450      0.2558     -0.9279 )
    8     1      20.5451     -0.1099      0.0760          27.9341     -0.1099      0.0760
          2      -0.1100     20.6724      0.0438          -0.1100     28.0865      0.0438
          3       0.0369      0.0204     20.6412           0.0369      0.0204     28.1159
          (      20.6196      0.2772     -0.4844 ) (      28.0455      0.2844     -0.9125 )
    9     1      20.5451      0.1099     -0.0760          27.9341      0.1099     -0.0760
          2       0.1100     20.6724      0.0438           0.1100     28.0865      0.0438
          3      -0.0369      0.0204     20.6412          -0.0369      0.0204     28.1159
          (      20.6196      0.2772     -0.4844 ) (      28.0455      0.2844     -0.9125 )
   10     1      20.5451      0.1099      0.0760          27.9341      0.1099      0.0760
          2       0.1100     20.6724     -0.0438           0.1100     28.0865     -0.0438
          3       0.0369     -0.0204     20.6412           0.0369     -0.0204     28.1159
          (      20.6196      0.2772     -0.4844 ) (      28.0455      0.2844     -0.9125 )
   11     1      20.5451     -0.1099      0.0760          27.9341     -0.1099      0.0760
          2      -0.1100     20.6724      0.0438          -0.1100     28.0865      0.0438
          3       0.0369      0.0204     20.6412           0.0369      0.0204     28.1159
          (      20.6196      0.2772     -0.4844 ) (      28.0455      0.2844     -0.9125 )
   12     1      20.7351     -0.0000     -0.0000          28.1241     -0.0000     -0.0000
          2      -0.0000     20.4815      0.0877          -0.0000     27.8956      0.0877
          3      -0.0000      0.0435     20.6405          -0.0000      0.0435     28.1153
          (      20.6191      0.2772     -0.4876 ) (      28.0450      0.2558     -0.9279 )
   13     1      20.5451     -0.1099     -0.0760          27.9341     -0.1099     -0.0760
          2      -0.1100     20.6724     -0.0438          -0.1100     28.0865     -0.0438
          3      -0.0369     -0.0204     20.6412          -0.0369     -0.0204     28.1159
          (      20.6196      0.2772     -0.4844 ) (      28.0455      0.2844     -0.9125 )
   14     1      20.7351     -0.0000      0.0000          28.1241     -0.0000      0.0000
          2      -0.0000     20.4815     -0.0877          -0.0000     27.8956     -0.0877
          3       0.0000     -0.0435     20.6405           0.0000     -0.0435     28.1153
          (      20.6191      0.2772     -0.4876 ) (      28.0450      0.2558     -0.9279 )
   15     1      20.5451      0.1099     -0.0760          27.9341      0.1099     -0.0760
          2       0.1100     20.6724      0.0438           0.1100     28.0865      0.0438
          3      -0.0369      0.0204     20.6412          -0.0369      0.0204     28.1159
          (      20.6196      0.2772     -0.4844 ) (      28.0455      0.2844     -0.9125 )
   16     1      20.5451      0.1099      0.0760          27.9341      0.1099      0.0760
          2       0.1100     20.6724     -0.0438           0.1100     28.0865     -0.0438
          3       0.0369     -0.0204     20.6412           0.0369     -0.0204     28.1159
          (      20.6196      0.2772     -0.4844 ) (      28.0455      0.2844     -0.9125 )
   17     1      20.7351     -0.0000     -0.0000          28.1241     -0.0000     -0.0000
          2      -0.0000     20.4815      0.0877          -0.0000     27.8956      0.0877
          3      -0.0000      0.0435     20.6405          -0.0000      0.0435     28.1153
          (      20.6191      0.2772     -0.4876 ) (      28.0450      0.2558     -0.9279 )
   18     1      20.5451     -0.1099     -0.0760          27.9341     -0.1099     -0.0760
          2      -0.1100     20.6724     -0.0438          -0.1100     28.0865     -0.0438
          3      -0.0369     -0.0204     20.6412          -0.0369     -0.0204     28.1159
          (      20.6196      0.2772     -0.4844 ) (      28.0455      0.2844     -0.9125 )
   19     1     564.8952     -0.0000      0.0000         572.2842     -0.0000      0.0000
          2      -0.0000    564.8467     -0.0033          -0.0000    572.2608     -0.0033
          3      -0.0000      0.0026    552.8943          -0.0000      0.0026    560.3690
          (     560.8787     12.0009     -0.9919 ) (     568.3047     11.9152     -0.9961 )
   20     1     564.8952     -0.0000     -0.0000         572.2842     -0.0000     -0.0000
          2      -0.0000    564.8467      0.0033          -0.0000    572.2608      0.0033
          3       0.0000     -0.0026    552.8943           0.0000     -0.0026    560.3690
          (     560.8787     12.0009     -0.9919 ) (     568.3047     11.9152     -0.9961 )
   21     1     564.8952     -0.0000      0.0000         572.2842     -0.0000      0.0000
          2      -0.0000    564.8467     -0.0033          -0.0000    572.2608     -0.0033
          3      -0.0000      0.0026    552.8943          -0.0000      0.0026    560.3690
          (     560.8787     12.0009     -0.9919 ) (     568.3047     11.9152     -0.9961 )
   22     1     564.8952     -0.0000     -0.0000         572.2842     -0.0000     -0.0000
          2      -0.0000    564.8467      0.0033          -0.0000    572.2608      0.0033
          3       0.0000     -0.0026    552.8943           0.0000     -0.0026    560.3690
          (     560.8787     12.0009     -0.9919 ) (     568.3047     11.9152     -0.9961 )
   23     1     559.8751     -0.0000     -0.0000         567.2641     -0.0000     -0.0000
          2      -0.0000    559.8364      0.0023          -0.0000    567.2505      0.0023
          3      -0.0000      0.0187    561.2420          -0.0000      0.0187    568.7168
          (     560.3178      1.4058      0.9448 ) (     567.7438      1.4665      0.9813 )
   24     1     559.8751     -0.0000      0.0000         567.2641     -0.0000      0.0000
          2      -0.0000    559.8364     -0.0023          -0.0000    567.2505     -0.0023
          3       0.0000     -0.0187    561.2420           0.0000     -0.0187    568.7168
          (     560.3178      1.4058      0.9448 ) (     567.7438      1.4665      0.9813 )
   25     1    3157.4699      0.0000     -0.0000        3164.8589      0.0000     -0.0000
          2       0.0000   3157.3865      0.0000           0.0000   3164.8006      0.0000
          3      -0.0000      0.0000   3155.5202          -0.0000      0.0000   3162.9949
          (    3156.7922      1.9497     -0.9145 ) (    3164.2181      1.8640     -0.9375 )
   26     1    3157.4699      0.0000     -0.0000        3164.8589      0.0000     -0.0000
          2       0.0000   3157.3865      0.0000           0.0000   3164.8006      0.0000
          3      -0.0000      0.0000   3155.5202          -0.0000      0.0000   3162.9949
          (    3156.7922      1.9497     -0.9145 ) (    3164.2181      1.8640     -0.9375 )
   27     1    3121.9376      0.0000      0.0000        3129.3266      0.0000      0.0000
          2       0.0000   3121.9233     -0.0373           0.0000   3129.3374     -0.0373
          3       0.0000     -0.0206   3131.6450           0.0000     -0.0206   3139.1198
          (    3125.1687      9.7219      0.9970 ) (    3132.5946      9.7932      0.9978 )
   28     1    3121.9376      0.0000     -0.0000        3129.3266      0.0000     -0.0000
          2       0.0000   3121.9233      0.0373           0.0000   3129.3374      0.0373
          3      -0.0000      0.0206   3131.6450          -0.0000      0.0206   3139.1198
          (    3125.1687      9.7219      0.9970 ) (    3132.5946      9.7932      0.9978 )
   29     1    3121.9376      0.0000      0.0000        3129.3266      0.0000      0.0000
          2       0.0000   3121.9233     -0.0373           0.0000   3129.3374     -0.0373
          3       0.0000     -0.0206   3131.6450           0.0000     -0.0206   3139.1198
          (    3125.1687      9.7219      0.9970 ) (    3132.5946      9.7932      0.9978 )
   30     1    3121.9376      0.0000     -0.0000        3129.3266      0.0000     -0.0000
          2       0.0000   3121.9233      0.0373           0.0000   3129.3374      0.0373
          3      -0.0000      0.0206   3131.6450          -0.0000      0.0206   3139.1198
          (    3125.1687      9.7219      0.9970 ) (    3132.5946      9.7932      0.9978 )
```

The susceptibility's mean is -179.8. For a cell of 421.3 Å³ that is -0.709×10⁻⁶ by volume, so the sample's own field adds −(8π/3) × (-0.709) = 5.94 ppm. Atom 1's tensor without that term has the diagonal 20.42, 20.38, 20.30, whose mean is 20.37. With the term, and averaged over like atoms, H1 has 26.30 ppm. Like atoms differ by at most 0.00 ppm before they are averaged.

| Site | σ₁₁ | σ₂₂ | σ₃₃ | Isotropic |
| --- | --- | --- | --- | --- |
| H1 | 26.3 | 26.3 | 26.4 | 26.3 |
| H2 | 26.4 | 26.6 | 26.7 | 26.6 |
| Mg1 | 558.9 | 570.8 | 570.8 | 566.8 |
| Mg2 | 565.8 | 565.8 | 567.2 | 566.3 |
| Rb1 | 3161.5 | 3163.3 | 3163.3 | 3162.7 |
| Rb2 | 3127.8 | 3127.8 | 3137.6 | 3131.1 |

The coarser mesh makes the crystal repeat after at least 23.4 Å, with 32 k-points. On it r²SCAN-L's least direct gap is 3.76 eV. VASP's susceptibility, in 10⁻⁶ cm³ per mole of cells, and its tensors, in ppm, are:

```
Approximate magnetic susceptibility, vGv (10^-6 cm^3/mole)
     1       -178.801047          0.000000          0.000000
     2          0.000000       -180.187962          0.000000
     3          0.000000          0.000000       -176.905514

CSA tensor (J. Mason, Solid State Nucl. Magn. Reson. 2, 285 (1993))
  for chemical shielding  (including the isotropic core contribution)
  BDIR labels direction of applied magnetic field (i.e. B0)
  For BDIR==1, B0 along x-axis, etc.
  Induced field listed along cartesian directions for each BDIR
 ------------------------------------------------------------------------------------------
                 EXCLUDING G=0 CONTRIBUTION              INCLUDING G=0 CONTRIBUTION
 ------------------------------------------------------------------------------------------
  ion  BDIR            X           Y           Z                X           Y           Z
          (   iso_shield        span        skew ) (   iso_shield        span        skew )
 ------------------------------------------------------------------------------------------
    1     1      20.4223      0.0393     -0.0000          27.8198      0.0393     -0.0000
          2       0.0381     20.3805     -0.0000           0.0381     27.8365      0.0000
          3      -0.0000      0.0000     20.3013          -0.0000      0.0000     27.6154
          (      20.3680      0.1440      0.2211 ) (      27.7572      0.2524     -0.3727 )
    2     1      20.3538     -0.0000      0.0000          27.7514     -0.0000      0.0000
          2      -0.0000     20.4439      0.0000          -0.0000     27.9000      0.0000
          3       0.0000     -0.0000     20.2967           0.0000      0.0000     27.6108
          (      20.3648      0.1472      0.2239 ) (      27.7541      0.2892      0.0274 )
    3     1      20.4223     -0.0393      0.0000          27.8198     -0.0393      0.0000
          2      -0.0381     20.3805      0.0000          -0.0381     27.8365      0.0000
          3       0.0000      0.0000     20.3013           0.0000      0.0000     27.6154
          (      20.3680      0.1440      0.2211 ) (      27.7572      0.2524     -0.3727 )
    4     1      20.4223     -0.0393      0.0000          27.8198     -0.0393      0.0000
          2      -0.0381     20.3805      0.0000          -0.0381     27.8365      0.0000
          3       0.0000      0.0000     20.3013           0.0000      0.0000     27.6154
          (      20.3680      0.1440      0.2211 ) (      27.7572      0.2524     -0.3727 )
    5     1      20.3538     -0.0000      0.0000          27.7514     -0.0000      0.0000
          2      -0.0000     20.4439      0.0000          -0.0000     27.9000      0.0000
          3       0.0000     -0.0000     20.2967           0.0000      0.0000     27.6108
          (      20.3648      0.1472      0.2239 ) (      27.7541      0.2892      0.0274 )
    6     1      20.4223      0.0393     -0.0000          27.8198      0.0393     -0.0000
          2       0.0381     20.3805     -0.0000           0.0381     27.8365      0.0000
          3      -0.0000      0.0000     20.3013          -0.0000      0.0000     27.6154
          (      20.3680      0.1440      0.2211 ) (      27.7572      0.2524     -0.3727 )
    7     1      20.7311     -0.0000      0.0000          28.1286     -0.0000      0.0000
          2      -0.0000     20.4807     -0.0878          -0.0000     27.9368     -0.0878
          3       0.0000     -0.0486     20.6352           0.0000     -0.0486     27.9493
          (      20.6157      0.2761     -0.4929 ) (      28.0049      0.2541     -0.0785 )
    8     1      20.5434     -0.1091      0.0762          27.9409     -0.1091      0.0762
          2      -0.1097     20.6739      0.0441          -0.1097     28.1299      0.0441
          3       0.0372      0.0134     20.6415           0.0372      0.0134     27.9556
          (      20.6196      0.2770     -0.4756 ) (      28.0088      0.3281      0.1310 )
    9     1      20.5434      0.1091     -0.0762          27.9409      0.1091     -0.0762
          2       0.1097     20.6739      0.0441           0.1097     28.1299      0.0441
          3      -0.0372      0.0134     20.6415          -0.0372      0.0134     27.9556
          (      20.6196      0.2770     -0.4756 ) (      28.0088      0.3281      0.1310 )
   10     1      20.5434      0.1091      0.0762          27.9409      0.1091      0.0762
          2       0.1097     20.6739     -0.0441           0.1097     28.1299     -0.0441
          3       0.0372     -0.0134     20.6415           0.0372     -0.0134     27.9556
          (      20.6196      0.2770     -0.4756 ) (      28.0088      0.3281      0.1310 )
   11     1      20.5434     -0.1091      0.0762          27.9409     -0.1091      0.0762
          2      -0.1097     20.6739      0.0441          -0.1097     28.1299      0.0441
          3       0.0372      0.0134     20.6415           0.0372      0.0134     27.9556
          (      20.6196      0.2770     -0.4756 ) (      28.0088      0.3281      0.1310 )
   12     1      20.7311     -0.0000     -0.0000          28.1286     -0.0000     -0.0000
          2      -0.0000     20.4807      0.0878          -0.0000     27.9368      0.0878
          3      -0.0000      0.0486     20.6352          -0.0000      0.0486     27.9493
          (      20.6157      0.2761     -0.4929 ) (      28.0049      0.2541     -0.0785 )
   13     1      20.5434     -0.1091     -0.0762          27.9409     -0.1091     -0.0762
          2      -0.1097     20.6739     -0.0441          -0.1097     28.1299     -0.0441
          3      -0.0372     -0.0134     20.6415          -0.0372     -0.0134     27.9556
          (      20.6196      0.2770     -0.4756 ) (      28.0088      0.3281      0.1310 )
   14     1      20.7311     -0.0000      0.0000          28.1286     -0.0000      0.0000
          2      -0.0000     20.4807     -0.0878          -0.0000     27.9368     -0.0878
          3       0.0000     -0.0486     20.6352           0.0000     -0.0486     27.9493
          (      20.6157      0.2761     -0.4929 ) (      28.0049      0.2541     -0.0785 )
   15     1      20.5434      0.1091     -0.0762          27.9409      0.1091     -0.0762
          2       0.1097     20.6739      0.0441           0.1097     28.1299      0.0441
          3      -0.0372      0.0134     20.6415          -0.0372      0.0134     27.9556
          (      20.6196      0.2770     -0.4756 ) (      28.0088      0.3281      0.1310 )
   16     1      20.5434      0.1091      0.0762          27.9409      0.1091      0.0762
          2       0.1097     20.6739     -0.0441           0.1097     28.1299     -0.0441
          3       0.0372     -0.0134     20.6415           0.0372     -0.0134     27.9556
          (      20.6196      0.2770     -0.4756 ) (      28.0088      0.3281      0.1310 )
   17     1      20.7311     -0.0000     -0.0000          28.1286     -0.0000     -0.0000
          2      -0.0000     20.4807      0.0878          -0.0000     27.9368      0.0878
          3      -0.0000      0.0486     20.6352          -0.0000      0.0486     27.9493
          (      20.6157      0.2761     -0.4929 ) (      28.0049      0.2541     -0.0785 )
   18     1      20.5434     -0.1091     -0.0762          27.9409     -0.1091     -0.0762
          2      -0.1097     20.6739     -0.0441          -0.1097     28.1299     -0.0441
          3      -0.0372     -0.0134     20.6415          -0.0372     -0.0134     27.9556
          (      20.6196      0.2770     -0.4756 ) (      28.0088      0.3281      0.1310 )
   19     1     565.0998     -0.0000      0.0000         572.4974     -0.0000      0.0000
          2      -0.0000    564.8264     -0.0846          -0.0000    572.2824     -0.0846
          3       0.0000     -0.0698    552.9816           0.0000     -0.0698    560.2956
          (     560.9693     12.1187     -0.9550 ) (     568.3585     12.2022     -0.9649 )
   20     1     565.0998     -0.0000     -0.0000         572.4974     -0.0000     -0.0000
          2      -0.0000    564.8264      0.0846          -0.0000    572.2824      0.0846
          3      -0.0000      0.0698    552.9816          -0.0000      0.0698    560.2956
          (     560.9693     12.1187     -0.9550 ) (     568.3585     12.2022     -0.9649 )
   21     1     565.0998     -0.0000      0.0000         572.4974     -0.0000      0.0000
          2      -0.0000    564.8264     -0.0846          -0.0000    572.2824     -0.0846
          3       0.0000     -0.0698    552.9816           0.0000     -0.0698    560.2956
          (     560.9693     12.1187     -0.9550 ) (     568.3585     12.2022     -0.9649 )
   22     1     565.0998     -0.0000     -0.0000         572.4974     -0.0000     -0.0000
          2      -0.0000    564.8264      0.0846          -0.0000    572.2824      0.0846
          3      -0.0000      0.0698    552.9816          -0.0000      0.0698    560.2956
          (     560.9693     12.1187     -0.9550 ) (     568.3585     12.2022     -0.9649 )
   23     1     560.0651     -0.0000     -0.0000         567.4627     -0.0000     -0.0000
          2      -0.0000    559.7625      0.0627          -0.0000    567.2185      0.0627
          3      -0.0000      0.1981    561.3816          -0.0000      0.1981    568.6956
          (     560.4031      1.6399      0.6182 ) (     567.7923      1.4999      0.6592 )
   24     1     560.0651     -0.0000      0.0000         567.4627     -0.0000      0.0000
          2      -0.0000    559.7625     -0.0627          -0.0000    567.2185     -0.0627
          3       0.0000     -0.1981    561.3816           0.0000     -0.1981    568.6956
          (     560.4031      1.6399      0.6182 ) (     567.7923      1.4999      0.6592 )
   25     1    3158.2466      0.0000      0.0000        3165.6442      0.0000      0.0000
          2       0.0000   3157.1418     -0.0000           0.0000   3164.5979     -0.0000
          3       0.0000     -0.0000   3155.9313           0.0000     -0.0000   3163.2454
          (    3157.1066      2.3153     -0.0456 ) (    3164.4958      2.3988     -0.1276 )
   26     1    3158.2466      0.0000      0.0000        3165.6442      0.0000      0.0000
          2       0.0000   3157.1418     -0.0000           0.0000   3164.5979     -0.0000
          3       0.0000     -0.0000   3155.9313           0.0000     -0.0000   3163.2454
          (    3157.1066      2.3153     -0.0456 ) (    3164.4958      2.3988     -0.1276 )
   27     1    3122.5748      0.0000      0.0000        3129.9724      0.0000      0.0000
          2       0.0000   3121.6853     -0.4708           0.0000   3129.1413     -0.4708
          3       0.0000     -0.3685   3132.3300           0.0000     -0.3685   3139.6440
          (    3125.5300     10.6777      0.8303 ) (    3132.9192     10.5362      0.8391 )
   28     1    3122.5748      0.0000     -0.0000        3129.9724      0.0000     -0.0000
          2       0.0000   3121.6853      0.4708           0.0000   3129.1413      0.4708
          3      -0.0000      0.3685   3132.3300          -0.0000      0.3685   3139.6440
          (    3125.5300     10.6777      0.8303 ) (    3132.9192     10.5362      0.8391 )
   29     1    3122.5748      0.0000      0.0000        3129.9724      0.0000      0.0000
          2       0.0000   3121.6853     -0.4708           0.0000   3129.1413     -0.4708
          3       0.0000     -0.3685   3132.3300           0.0000     -0.3685   3139.6440
          (    3125.5300     10.6777      0.8303 ) (    3132.9192     10.5362      0.8391 )
   30     1    3122.5748      0.0000     -0.0000        3129.9724      0.0000     -0.0000
          2       0.0000   3121.6853      0.4708           0.0000   3129.1413      0.4708
          3      -0.0000      0.3685   3132.3300          -0.0000      0.3685   3139.6440
          (    3125.5300     10.6777      0.8303 ) (    3132.9192     10.5362      0.8391 )
```

The susceptibility's mean is -178.6. For a cell of 421.3 Å³ that is -0.704×10⁻⁶ by volume, so the sample's own field adds −(8π/3) × (-0.704) = 5.90 ppm. Atom 1's tensor without that term has the diagonal 20.42, 20.38, 20.30, whose mean is 20.37. With the term, and averaged over like atoms, H1 has 26.26 ppm. Like atoms differ by at most 0.00 ppm before they are averaged.

| Site | σ₁₁ | σ₂₂ | σ₃₃ | Isotropic |
| --- | --- | --- | --- | --- |
| H1 | 26.1 | 26.3 | 26.4 | 26.3 |
| H2 | 26.4 | 26.5 | 26.7 | 26.5 |
| Mg1 | 558.8 | 570.9 | 570.9 | 566.9 |
| Mg2 | 565.8 | 565.8 | 567.2 | 566.3 |
| Rb1 | 3161.8 | 3163.6 | 3163.6 | 3163.0 |
| Rb2 | 3128.1 | 3128.1 | 3138.2 | 3131.4 |

| Site | Atoms | Isotropic shielding (ppm) | Span (ppm) | Skew |
| --- | --- | --- | --- | --- |
| H1 | 6 | 26.3 ± <0.1 | 0.1 ± 0.1 | none |
| H2 | 12 | 26.6 ± <0.1 | 0.3 ± <0.1 | none |
| Mg1 | 4 | 566.8 ± 0.1 | 11.9 ± 0.2 | -1.00 |
| Mg2 | 2 | 566.3 ± <0.1 | 1.5 ± 0.1 | +1.00 |
| Rb1 | 2 | 3162.7 ± 0.3 | 1.8 ± <0.1 | -1.00 |
| Rb2 | 4 | 3131.1 ± 0.3 | 9.8 ± 0.3 | +1.00 |

### H2, a competing phase

It has no shieldings, since the electrons didn't settle.

### MgAu, a competing phase

It has no shieldings, since it has next to no gap in r²SCAN.

### KMgH3, a competing phase

Within 0.02 Å its space group is Pm-3m, and its cell of 5 atoms has these vectors in Å, which fix x, y and z: a₁ = (3.9722, 0.0000, 0.0000); a₂ = (0.0000, 3.9722, 0.0000); a₃ = (0.0000, 0.0000, 3.9722). Each atom's number in VASP's tables for this cell (a supercell has its own), its site and its fractional coordinates are:

```
  1 H1    0.00000 0.50000 0.00000
  2 H1    0.00000 0.00000 0.50000
  3 H1    0.50000 0.00000 0.00000
  4 Mg1   0.00000 0.00000 0.00000
  5 K1    0.50000 0.50000 0.50000
```

| Site | Atoms in the cell | Neighbours (within 1.2 times either atom's nearest, as they are or scaled by covalent radii, with no atom but hydrogen between; a cation among anions lists only those) |
| --- | --- | --- |
| H1 | 3 | 2 Mg at 1.99 Å; 4 K at 2.81 Å |
| Mg1 | 1 | 6 H at 1.99 Å |
| K1 | 1 | 12 H at 2.81 Å |

The main mesh makes the crystal repeat after at least 27.8 Å, with 343 k-points. On it r²SCAN-L's least direct gap is 5.14 eV. VASP's susceptibility, in 10⁻⁶ cm³ per mole of cells, and its tensors, in ppm, are:

```
Approximate magnetic susceptibility, vGv (10^-6 cm^3/mole)
     1        -22.853890          0.000000          0.000000
     2          0.000000        -22.853890         -0.000000
     3         -0.000000         -0.000000        -22.853890

CSA tensor (J. Mason, Solid State Nucl. Magn. Reson. 2, 285 (1993))
  for chemical shielding  (including the isotropic core contribution)
  BDIR labels direction of applied magnetic field (i.e. B0)
  For BDIR==1, B0 along x-axis, etc.
  Induced field listed along cartesian directions for each BDIR
 ------------------------------------------------------------------------------------------
                 EXCLUDING G=0 CONTRIBUTION              INCLUDING G=0 CONTRIBUTION
 ------------------------------------------------------------------------------------------
  ion  BDIR            X           Y           Z                X           Y           Z
          (   iso_shield        span        skew ) (   iso_shield        span        skew )
 ------------------------------------------------------------------------------------------
    1     1      20.7563      0.0000      0.0000          25.9739      0.0000      0.0000
          2      -0.0000     21.3562     -0.0000          -0.0000     26.5738     -0.0000
          3       0.0000      0.0000     20.7563           0.0000     -0.0000     25.9739
          (      20.9563      0.5999      1.0000 ) (      26.1739      0.5999      1.0000 )
    2     1      20.7563      0.0000      0.0000          25.9739      0.0000      0.0000
          2       0.0000     20.7563     -0.0000           0.0000     25.9739     -0.0000
          3       0.0000      0.0000     21.3562           0.0000      0.0000     26.5738
          (      20.9563      0.5999      1.0000 ) (      26.1739      0.5999      1.0000 )
    3     1      21.3562     -0.0000     -0.0000          26.5738     -0.0000     -0.0000
          2      -0.0000     20.7563     -0.0000          -0.0000     25.9739     -0.0000
          3       0.0000      0.0000     20.7563           0.0000      0.0000     25.9739
          (      20.9563      0.5999      1.0000 ) (      26.1739      0.5999      1.0000 )
    4     1     562.0421     -0.0000     -0.0000         567.2597     -0.0000     -0.0000
          2      -0.0000    562.0421     -0.0000          -0.0000    567.2597     -0.0000
          3       0.0000     -0.0000    562.0421           0.0000     -0.0000    567.2597
          (     562.0421      0.0000      0.0000 ) (     567.2597      0.0000      0.0000 )
    5     1    1193.7232     -0.0000      0.0000        1198.9408     -0.0000      0.0000
          2      -0.0000   1193.7232     -0.0000          -0.0000   1198.9408     -0.0000
          3      -0.0000     -0.0000   1193.7232          -0.0000     -0.0000   1198.9408
          (    1193.7232      0.0000      0.0000 ) (    1198.9408      0.0000      0.0000 )
```

The susceptibility's mean is -22.9. For a cell of 62.7 Å³ that is -0.605×10⁻⁶ by volume, so the sample's own field adds −(8π/3) × (-0.605) = 5.07 ppm. Atom 1's tensor without that term has the diagonal 20.76, 21.36, 20.76, whose mean is 20.96. With the term, and averaged over like atoms, H1 has 26.03 ppm. Like atoms differ by at most 0.00 ppm before they are averaged.

| Site | σ₁₁ | σ₂₂ | σ₃₃ | Isotropic |
| --- | --- | --- | --- | --- |
| H1 | 25.8 | 25.8 | 26.4 | 26.0 |
| Mg1 | 567.1 | 567.1 | 567.1 | 567.1 |
| K1 | 1198.8 | 1198.8 | 1198.8 | 1198.8 |

The coarser mesh makes the crystal repeat after at least 19.9 Å, with 125 k-points. On it r²SCAN-L's least direct gap is 5.14 eV. VASP's susceptibility, in 10⁻⁶ cm³ per mole of cells, and its tensors, in ppm, are:

```
Approximate magnetic susceptibility, vGv (10^-6 cm^3/mole)
     1        -22.967964         -0.000000         -0.000000
     2         -0.000000        -22.967964          0.000000
     3         -0.000000         -0.000000        -22.967964

CSA tensor (J. Mason, Solid State Nucl. Magn. Reson. 2, 285 (1993))
  for chemical shielding  (including the isotropic core contribution)
  BDIR labels direction of applied magnetic field (i.e. B0)
  For BDIR==1, B0 along x-axis, etc.
  Induced field listed along cartesian directions for each BDIR
 ------------------------------------------------------------------------------------------
                 EXCLUDING G=0 CONTRIBUTION              INCLUDING G=0 CONTRIBUTION
 ------------------------------------------------------------------------------------------
  ion  BDIR            X           Y           Z                X           Y           Z
          (   iso_shield        span        skew ) (   iso_shield        span        skew )
 ------------------------------------------------------------------------------------------
    1     1      20.7579      0.0000     -0.0000          26.0101     -0.0000     -0.0000
          2       0.0000     21.3570     -0.0000           0.0000     26.6092     -0.0000
          3       0.0000     -0.0000     20.7579          -0.0000     -0.0000     26.0101
          (      20.9576      0.5991      1.0000 ) (      26.2098      0.5991      1.0000 )
    2     1      20.7579     -0.0000      0.0000          26.0101     -0.0000      0.0000
          2      -0.0000     20.7579      0.0000          -0.0000     26.0101      0.0000
          3      -0.0000      0.0000     21.3570          -0.0000      0.0000     26.6092
          (      20.9576      0.5991      1.0000 ) (      26.2098      0.5991      1.0000 )
    3     1      21.3570     -0.0000     -0.0000          26.6092     -0.0000     -0.0000
          2      -0.0000     20.7579     -0.0000          -0.0000     26.0101     -0.0000
          3      -0.0000      0.0000     20.7579          -0.0000      0.0000     26.0101
          (      20.9576      0.5991      1.0000 ) (      26.2098      0.5991      1.0000 )
    4     1     561.8994      0.0000      0.0000         567.1516      0.0000      0.0000
          2       0.0000    561.8994      0.0000           0.0000    567.1516      0.0000
          3       0.0000      0.0000    561.8994           0.0000      0.0000    567.1516
          (     561.8994      0.0000      0.0000 ) (     567.1516      0.0000      0.0000 )
    5     1    1193.6810     -0.0000     -0.0000        1198.9332     -0.0000     -0.0000
          2      -0.0000   1193.6810     -0.0000          -0.0000   1198.9332     -0.0000
          3       0.0000      0.0000   1193.6810           0.0000      0.0000   1198.9332
          (    1193.6810      0.0000      0.0000 ) (    1198.9332      0.0000      0.0000 )
```

The susceptibility's mean is -23.0. For a cell of 62.7 Å³ that is -0.609×10⁻⁶ by volume, so the sample's own field adds −(8π/3) × (-0.609) = 5.10 ppm. Atom 1's tensor without that term has the diagonal 20.76, 21.36, 20.76, whose mean is 20.96. With the term, and averaged over like atoms, H1 has 26.06 ppm. Like atoms differ by at most 0.00 ppm before they are averaged.

| Site | σ₁₁ | σ₂₂ | σ₃₃ | Isotropic |
| --- | --- | --- | --- | --- |
| H1 | 25.9 | 25.9 | 26.5 | 26.1 |
| Mg1 | 567.0 | 567.0 | 567.0 | 567.0 |
| K1 | 1198.8 | 1198.8 | 1198.8 | 1198.8 |

| Site | Atoms | Isotropic shielding (ppm) | Span (ppm) | Skew |
| --- | --- | --- | --- | --- |
| H1 | 3 | 26.0 ± <0.1 | 0.6 ± <0.1 | +1.00 |
| Mg1 | 1 | 567.1 ± 0.1 | 0.0 ± <0.1 | none |
| K1 | 1 | 1198.8 ± <0.1 | 0.0 ± <0.1 | none |

### Shifts

H's mean shielding in RbMgH3 is 26.5 ppm, so H1 has a shift of 26.5 − (25.5) = +0.9 ppm. The others follow in the same way.

| Element | Reference | Its mean shielding (ppm) |
| --- | --- | --- |
| H | RbMgH3 | 26.5 |
| Mg | RbMgH3 | 566.6 |
| K | KMgH3 | 1198.8 |
| Rb | RbMgH3 | 3141.6 |

| Phase | Site | Reference | Shift (ppm) |
| --- | --- | --- | --- |
| F1-1 | H1 | RbMgH3 | +0.9 ± 1.0 |
| F1-1 | H2 | RbMgH3 | +0.8 ± 0.7 |
| F1-1 | H3 | RbMgH3 | +0.8 ± 0.3 |
| F1-1 | H4 | RbMgH3 | +1.2 ± 1.1 |
| F1-1 | H5 | RbMgH3 | -2.1 ± 1.0 |
| F1-1 | H6 | RbMgH3 | +2.0 ± 0.4 |
| F1-1 | H7 | RbMgH3 | +1.0 ± 1.1 |
| F1-1 | H8 | RbMgH3 | +1.4 ± 1.5 |
| F1-1 | H9 | RbMgH3 | +2.0 ± 0.5 |
| F1-1 | H10 | RbMgH3 | +0.9 ± 0.5 |
| F1-1 | H11 | RbMgH3 | -2.5 ± 0.6 |
| F1-1 | H12 | RbMgH3 | +1.2 ± 1.1 |
| F1-1 | H13 | RbMgH3 | +0.7 ± 0.7 |
| F1-1 | H14 | RbMgH3 | -2.4 ± 0.8 |
| F1-1 | H15 | RbMgH3 | +1.1 ± 1.3 |
| F1-1 | H16 | RbMgH3 | +1.3 ± 0.6 |
| F1-1 | H17 | RbMgH3 | -2.7 ± 0.9 |
| F1-1 | H18 | RbMgH3 | +1.0 ± 1.0 |
| F1-1 | H19 | RbMgH3 | +2.3 ± 1.6 |
| F1-1 | H20 | RbMgH3 | -0.1 ± 1.6 |
| F1-1 | H21 | RbMgH3 | +2.2 ± 1.6 |
| F1-1 | H22 | RbMgH3 | +0.9 ± 1.2 |
| F1-1 | H23 | RbMgH3 | -2.8 ± 0.7 |
| F1-1 | H24 | RbMgH3 | +0.8 ± 1.4 |
| F1-1 | H25 | RbMgH3 | +0.9 ± 1.4 |
| F1-1 | H26 | RbMgH3 | -2.5 ± 1.2 |
| F1-1 | H27 | RbMgH3 | +0.9 ± 1.4 |
| F1-2 | H1 | RbMgH3 | +1.0 ± 0.5 |
| F1-2 | H2 | RbMgH3 | +1.6 ± 0.3 |
| F1-2 | H3 | RbMgH3 | +0.8 ± 0.3 |
| F1-2 | H4 | RbMgH3 | +1.2 ± 0.6 |
| F1-2 | H5 | RbMgH3 | -2.1 ± 0.5 |
| F1-2 | H6 | RbMgH3 | +2.2 ± 0.1 |
| F1-2 | H7 | RbMgH3 | +1.0 ± 0.8 |
| F1-2 | H8 | RbMgH3 | +1.4 ± 0.5 |
| F1-2 | H9 | RbMgH3 | +2.2 ± 0.1 |
| F1-2 | H10 | RbMgH3 | +1.0 ± 0.2 |
| F1-2 | H11 | RbMgH3 | -2.6 ± 0.3 |
| F1-2 | H12 | RbMgH3 | +1.2 ± 0.7 |
| F1-2 | H13 | RbMgH3 | +0.8 ± 0.4 |
| F1-2 | H14 | RbMgH3 | -2.4 ± 0.3 |
| F1-2 | H15 | RbMgH3 | +1.1 ± 0.8 |
| F1-2 | H16 | RbMgH3 | +1.3 ± 0.1 |
| F1-2 | H17 | RbMgH3 | -2.7 ± 0.2 |
| F1-2 | H18 | RbMgH3 | +1.0 ± 0.7 |
| F1-2 | H19 | RbMgH3 | +2.2 ± 0.9 |
| F1-2 | H20 | RbMgH3 | -0.1 ± 1.2 |
| F1-2 | H21 | RbMgH3 | +2.3 ± 1.1 |
| F1-2 | H22 | RbMgH3 | +0.9 ± 0.8 |
| F1-2 | H23 | RbMgH3 | -2.8 ± 0.3 |
| F1-2 | H24 | RbMgH3 | +0.9 ± 0.8 |
| F1-2 | H25 | RbMgH3 | +1.0 ± 0.8 |
| F1-2 | H26 | RbMgH3 | -2.5 ± 0.3 |
| F1-2 | H27 | RbMgH3 | +0.9 ± 0.9 |
| RbMgH3 | H1 | RbMgH3 | +0.2 ± <0.1 |
| RbMgH3 | H2 | RbMgH3 | -0.1 ± <0.1 |
| KMgH3 | H1 | RbMgH3 | +0.4 ± 0.1 |
| F1-1 | Mg1 | RbMgH3 | +1.7 ± 5.8 |
| F1-1 | Mg2 | RbMgH3 | -1.6 ± 2.8 |
| F1-1 | Mg3 | RbMgH3 | +2.2 ± 2.7 |
| F1-1 | Mg4 | RbMgH3 | +8.4 ± 6.9 |
| F1-1 | Mg5 | RbMgH3 | +0.8 ± 9.9 |
| F1-1 | Mg6 | RbMgH3 | +3.6 ± 7.9 |
| F1-1 | Mg7 | RbMgH3 | -10.7 ± 6.2 |
| F1-1 | Mg8 | RbMgH3 | +14.6 ± 17.5 |
| F1-1 | Mg9 | RbMgH3 | -7.2 ± 2.7 |
| F1-2 | Mg1 | RbMgH3 | +1.1 ± 6.0 |
| F1-2 | Mg2 | RbMgH3 | -1.4 ± 7.1 |
| F1-2 | Mg3 | RbMgH3 | +1.5 ± 1.6 |
| F1-2 | Mg4 | RbMgH3 | +8.2 ± 4.4 |
| F1-2 | Mg5 | RbMgH3 | +0.5 ± 10.6 |
| F1-2 | Mg6 | RbMgH3 | +2.6 ± 10.0 |
| F1-2 | Mg7 | RbMgH3 | -11.0 ± 2.3 |
| F1-2 | Mg8 | RbMgH3 | +14.8 ± 10.9 |
| F1-2 | Mg9 | RbMgH3 | -8.0 ± 0.8 |
| RbMgH3 | Mg1 | RbMgH3 | -0.2 ± <0.1 |
| RbMgH3 | Mg2 | RbMgH3 | +0.4 ± <0.1 |
| KMgH3 | Mg1 | RbMgH3 | -0.5 ± 0.2 |
| F1-1 | K1 | KMgH3 | +28.2 ± 3.9 |
| F1-2 | K1 | KMgH3 | +22.5 ± 19.9 |
| F1-1 | Rb1 | RbMgH3 | -13.3 ± 25.4 |
| F1-1 | Rb2 | RbMgH3 | +57.7 ± 28.2 |
| F1-1 | Rb3 | RbMgH3 | +57.1 ± 22.3 |
| F1-1 | Rb4 | RbMgH3 | +5.8 ± 36.7 |
| F1-2 | Rb1 | RbMgH3 | -28.4 ± 30.1 |
| F1-2 | Rb2 | RbMgH3 | +82.2 ± 53.6 |
| F1-2 | Rb3 | RbMgH3 | +51.0 ± 68.0 |
| F1-2 | Rb4 | RbMgH3 | +0.4 ± 47.6 |
| RbMgH3 | Rb1 | RbMgH3 | -21.1 ± <0.1 |
| RbMgH3 | Rb2 | RbMgH3 | +10.5 ± <0.1 |

### Pictures

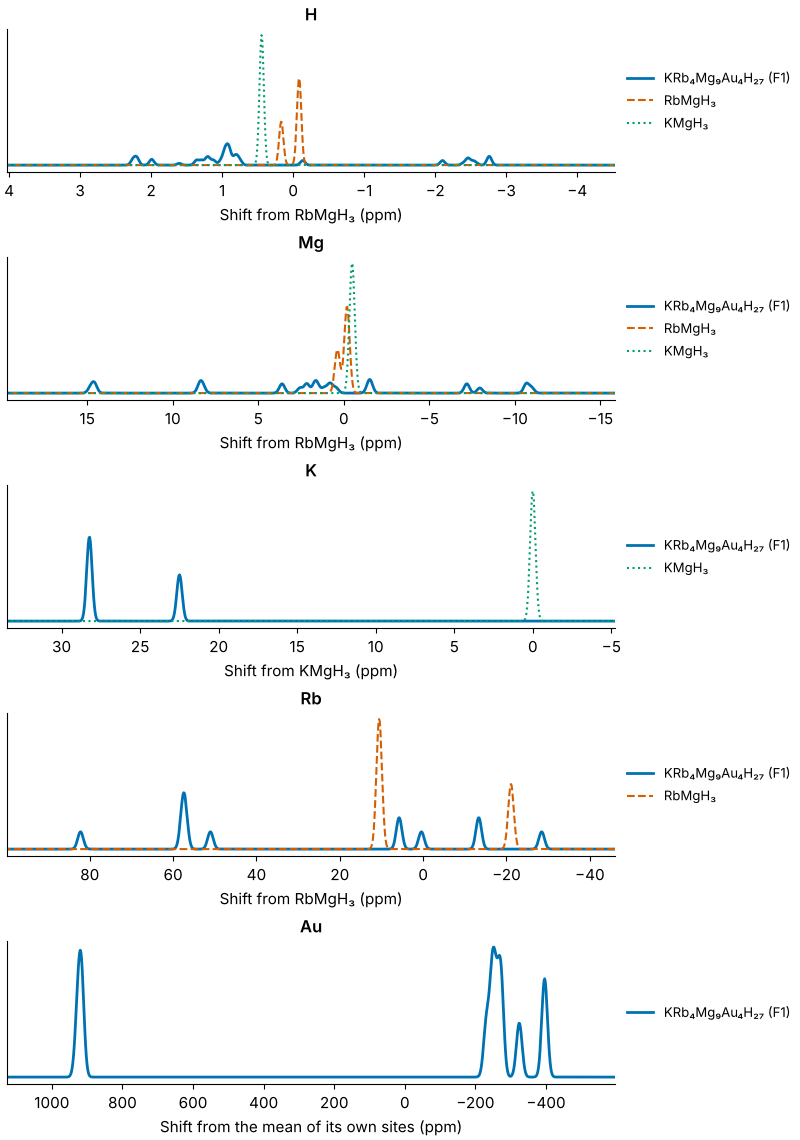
The isotropic NMR lines of KRb4Mg9Au4H27 (F1) and of its competing phases, as fast spinning would leave them, in r²SCAN-L. Areas follow the numbers of atoms. The widths are only for drawing, and quadrupolar shifts and broadening are left out.

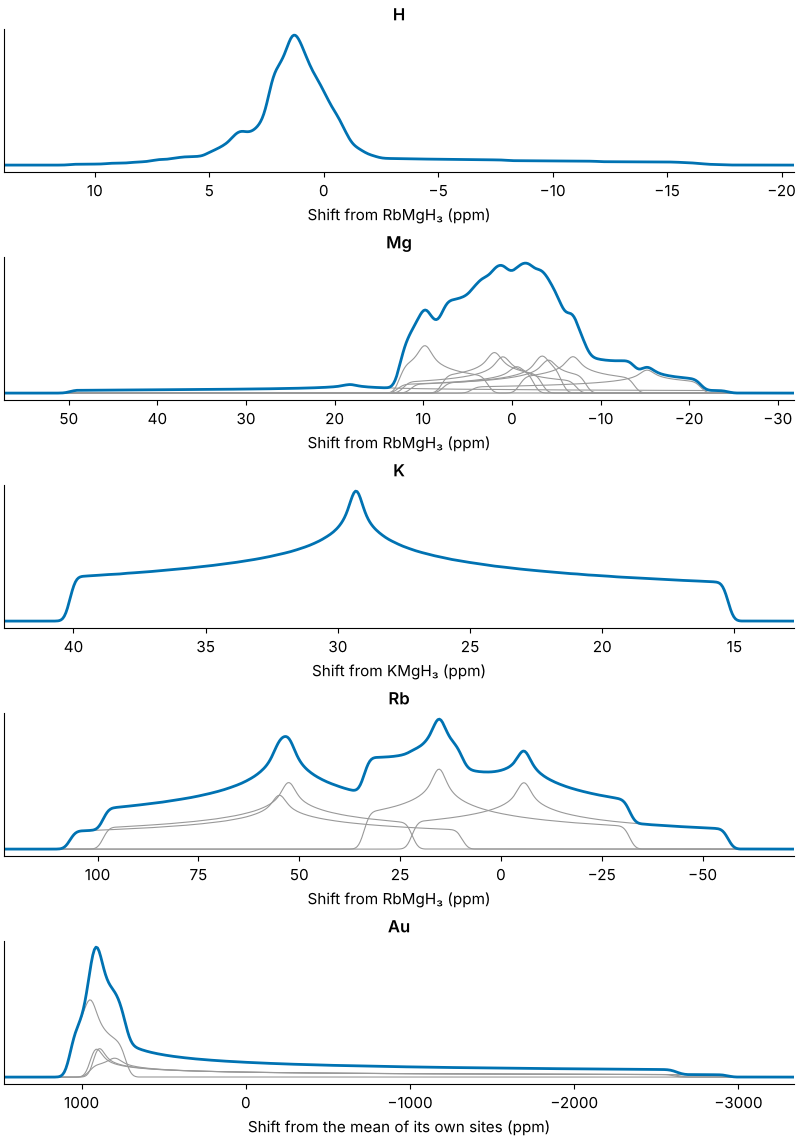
The lines of a powder of KRb4Mg9Au4H27 (F1-1) at rest, from the shieldings' anisotropy alone. Thick lines are the sums, and thin ones single sites. Quadrupolar and dipolar broadening are left out.

### Wall times

Each is the whole time from the start to the converged result. Like runs can differ several times over from one machine to another.

```
VASP, r²SCAN-L, NMR shieldings, KRb4Mg9Au4H27 (F1-1), 45 atoms, 600 eV, 8 k-points: 58.6 min on 16 virtual CPU cores (AMD EPYC)
VASP, r²SCAN-L, NMR shieldings, KRb4Mg9Au4H27 (F1-1), 45 atoms, 600 eV, 2 k-points: 18.1 min on 16 virtual CPU cores (AMD EPYC)
VASP, r²SCAN-L, NMR shieldings, KRb4Mg9Au4H27 (F1-2), 45 atoms, 600 eV, 8 k-points: 261.6 min on 16 virtual CPU cores (Intel(R) Xeon(R) Processor @ 2.80GHz)
VASP, r²SCAN-L, NMR shieldings, KRb4Mg9Au4H27 (F1-2), 45 atoms, 600 eV, 2 k-points: 25.7 min on 16 virtual CPU cores (AMD EPYC)
VASP, r²SCAN-L, NMR shieldings, RbMgH3, 30 atoms, 600 eV, 50 k-points: 22.3 min on 16 virtual CPU cores (AMD EPYC)
VASP, r²SCAN-L, NMR shieldings, RbMgH3, 30 atoms, 600 eV, 32 k-points: 15.9 min on 16 virtual CPU cores (AMD EPYC)
VASP, r²SCAN-L, NMR shieldings, KMgH3, 5 atoms, 600 eV, 343 k-points: 1.4 min on 16 virtual CPU cores (Intel(R) Xeon(R) Processor @ 2.80GHz)
VASP, r²SCAN-L, NMR shieldings, KMgH3, 5 atoms, 600 eV, 125 k-points: 0.83 min on 16 virtual CPU cores (AMD EPYC)
```

## Core-level photoemission of KRb4Mg9Au4H27, polymorph F1

A core electron's binding energy is the cost of taking it out, and has two parts. The first is the depth of its level in the ground state, which follows the electrostatic potential at the atom. The second is the energy that the other electrons gain as they screen the hole. The second's change between crystals can outweigh the first's, so both are calculated. What the hole adds to the depth is E(hole) − E(ground) + the level in that supercell + the images' correction, or in a metal less the Fermi level in place of that correction. Softer PAW files move the zero of all levels, so a supercell's level differs from that in the crystal's own cell.

The depths come from the crystal's own cell, in r²SCAN at a cutoff of 500 eV, on the structure that r²SCAN+rVV10 relaxed. They are repeated in LAK, a meta-GGA of another design, for an error bar. A level includes exchange and correlation, and feels the potential over its own shell, so its shifts differ from shell to shell, and from those of the electrostatic potential at the core. The holes are made one at a time in supercells, in the same functional at 450 eV with the atoms held, and with softer PAW files for the atoms that only screen. They are made on sites that are picked to differ in depth and in neighbours, and each other site takes the screening of the one that is most like it in both.

Every energy with a hole holds a constant of that atom's PAW file, so the sums below aren't binding energies, and only their differences between crystals or sites have meaning. Each crystal's energies are counted from its own valence top, or from its Fermi level if it has no gap. A spectrometer counts from the Fermi level, whose place in a gap depends on the sample, so a measurement would shift all of one insulator's lines together, and their spacings are the safer test. Spin–orbit partners, multiplets and satellites aren't calculated.

Orderings of polymorph F1: F1-1, P1, 45 atoms, standing for orderings with 59% of the polymorph's weight at 300 K; F1-2, P1, 45 atoms, standing for orderings with 33% of the polymorph's weight at 300 K. Taken as metals: MgAu.

For reference, RbMgH3, H2, MgAu and KMgH3 are relaxed in the same way and put through the same calculation. They made up the lowest mixture of competing phases at 0 K in the learned potential of the structure search. DFT may favour another mixture, so a sample that split could hold other phases, with other spectra.

### KRb4Mg9Au4H27, polymorph F1, ordering F1-1

Within 0.02 Å its space group is P1, and its cell of 45 atoms has these vectors in Å, which fix x, y and z: a₁ = (8.7342, -0.0031, -0.0020); a₂ = (-0.3688, 9.4152, 0.0158); a₃ = (-4.3637, -2.7885, 8.0791). Each atom's number in VASP's tables for this cell (a supercell has its own), its site and its fractional coordinates are:

(This output is printed above, under “Field gradients at the nuclei of KRb4Mg9Au4H27, polymorph F1”.)

(This table is printed above, under “NMR shieldings of KRb4Mg9Au4H27, polymorph F1”.)

The ground state in r²SCAN, on a 3×3×3 mesh, where the highest filled level is at 0.5026 and the lowest empty one at 3.1099 eV. Its core levels, by atom, are:

```
       N       E                     dE             d eps       ncg     rms          rms(c)
DAV:  15    -0.414185225271E+03   -0.63421E-05   -0.74359E-05  3368   0.294E-02
   1 F= -.41418523E+03 E0= -.41418523E+03  d E =-.303459E-18

the core state eigenenergies are
   1-
   2-
   3-
   4-
   5-
   6-
   7-
   8-
   9-
  10-
  11-
  12-
  13-
  14-
  15-
  16-
  17-
  18-
  19-
  20-
  21-
  22-
  23-
  24-
  25-
  26-
  27-
  28-  1s  -1275.7710  2s    -80.1967  2p    -46.3186
  29-  1s  -1275.8175  2s    -80.2352  2p    -46.3571
  30-  1s  -1275.7058  2s    -80.1680  2p    -46.2900
  31-  1s  -1275.6497  2s    -80.1177  2p    -46.2397
  32-  1s  -1275.7226  2s    -80.1613  2p    -46.2832
  33-  1s  -1275.8081  2s    -80.2422  2p    -46.3641
  34-  1s  -1276.4714  2s    -80.7886  2p    -46.9098
  35-  1s  -1276.6045  2s    -80.9403  2p    -47.0619
  36-  1s  -1276.6147  2s    -80.9351  2p    -47.0566
  37-  1s  -3554.1714  2s   -358.6816  2p   -285.6349
  38-  1s -15108.8376  2s  -2030.9044  2p  -1804.5937  3s   -304.7686  3p   -230.9035
       3d   -108.3240
  39-  1s -15108.2753  2s  -2030.3517  2p  -1804.0397  3s   -304.2357  3p   -230.3710
       3d   -107.7919
  40-  1s -15108.3147  2s  -2030.3903  2p  -1804.0783  3s   -304.2732  3p   -230.4085
       3d   -107.8294
  41-  1s -15108.4829  2s  -2030.5549  2p  -1804.2435  3s   -304.4280  3p   -230.5630
       3d   -107.9839
  42-  1s -80958.8831  2s -14324.9640  2p -12391.7807  3s  -3398.8471  3p  -2836.5489
       3d  -2237.8021  4s   -747.2733  4p   -561.8429  4d   -338.9519  4f    -91.1909
  43-  1s -80959.2104  2s -14325.3204  2p -12392.1360  3s  -3399.2077  3p  -2836.9094
       3d  -2238.1641  4s   -747.6344  4p   -562.2045  4d   -339.3148  4f    -91.5542
  44-  1s -80958.8949  2s -14324.9784  2p -12391.7950  3s  -3398.8613  3p  -2836.5630
       3d  -2237.8164  4s   -747.2868  4p   -561.8563  4d   -338.9654  4f    -91.2042
  45-  1s -80958.9756  2s -14325.0574  2p -12391.8740  3s  -3398.9401  3p  -2836.6419
       3d  -2237.8952  4s   -747.3653  4p   -561.9348  4d   -339.0438  4f    -91.2826
```

The ground state in LAK, on a 3×3×3 mesh, where the highest filled level is at 0.5935 and the lowest empty one at 3.1951 eV. Its core levels, by atom, are:

```
       N       E                     dE             d eps       ncg     rms          rms(c)
DAV:  26     0.181007690354E+03    0.85183E-06   -0.41976E-05  3072   0.364E-02
   1 F= 0.18100769E+03 E0= 0.18100769E+03  d E =-.589094E-21

the core state eigenenergies are
   1-
   2-
   3-
   4-
   5-
   6-
   7-
   8-
   9-
  10-
  11-
  12-
  13-
  14-
  15-
  16-
  17-
  18-
  19-
  20-
  21-
  22-
  23-
  24-
  25-
  26-
  27-
  28-  1s  -1277.4871  2s    -81.8211  2p    -47.5097
  29-  1s  -1277.5330  2s    -81.8594  2p    -47.5477
  30-  1s  -1277.4234  2s    -81.7912  2p    -47.4804
  31-  1s  -1277.3649  2s    -81.7365  2p    -47.4257
  32-  1s  -1277.4461  2s    -81.7913  2p    -47.4800
  33-  1s  -1277.5285  2s    -81.8698  2p    -47.5584
  34-  1s  -1278.2134  2s    -82.4513  2p    -48.1369
  35-  1s  -1278.3311  2s    -82.5915  2p    -48.2781
  36-  1s  -1278.3613  2s    -82.6003  2p    -48.2864
  37-  1s  -3560.2300  2s   -361.6973  2p   -288.6928
  38-  1s -15124.7390  2s  -2039.1842  2p  -1813.7583  3s   -308.6344  3p   -234.5300
       3d   -111.3912
  39-  1s -15124.1701  2s  -2038.6274  2p  -1813.1997  3s   -308.1013  3p   -233.9974
       3d   -110.8591
  40-  1s -15124.2021  2s  -2038.6596  2p  -1813.2319  3s   -308.1342  3p   -234.0304
       3d   -110.8921
  41-  1s -15124.3731  2s  -2038.8228  2p  -1813.3963  3s   -308.2807  3p   -234.1765
       3d   -111.0380
  42-  1s -80992.9716  2s -14346.5191  2p -12415.4186  3s  -3408.4990  3p  -2846.7477
       3d  -2249.3259  4s   -751.8571  4p   -566.3678  4d   -343.5199  4f    -95.1123
  43-  1s -80993.2758  2s -14346.8533  2p -12415.7515  3s  -3408.8388  3p  -2847.0874
       3d  -2249.6669  4s   -752.2017  4p   -566.7136  4d   -343.8677  4f    -95.4616
  44-  1s -80992.9795  2s -14346.5294  2p -12415.4289  3s  -3408.5099  3p  -2846.7586
       3d  -2249.3369  4s   -751.8688  4p   -566.3797  4d   -343.5320  4f    -95.1245
  45-  1s -80993.0627  2s -14346.6106  2p -12415.5102  3s  -3408.5908  3p  -2846.8394
       3d  -2249.4177  4s   -751.9489  4p   -566.4597  4d   -343.6118  4f    -95.2042
```

A level's depth is the highest filled level less its own energy:

| Site | Shell | Depth in r²SCAN (eV) | Depth in LAK (eV) |
| --- | --- | --- | --- |
| Mg1 | 2p | 46.821 | 48.103 |
| Mg2 | 2p | 46.860 | 48.141 |
| Mg3 | 2p | 46.793 | 48.074 |
| Mg4 | 2p | 46.742 | 48.019 |
| Mg5 | 2p | 46.786 | 48.073 |
| Mg6 | 2p | 46.867 | 48.152 |
| Mg7 | 2p | 47.412 | 48.730 |
| Mg8 | 2p | 47.565 | 48.872 |
| Mg9 | 2p | 47.559 | 48.880 |
| K1 | 2p | 286.137 | 289.286 |
| Rb1 | 3d | 108.827 | 111.985 |
| Rb2 | 3d | 108.294 | 111.453 |
| Rb3 | 3d | 108.332 | 111.486 |
| Rb4 | 3d | 108.487 | 111.632 |
| Au1 | 4f | 91.694 | 95.706 |
| Au2 | 4f | 92.057 | 96.055 |
| Au3 | 4f | 91.707 | 95.718 |
| Au4 | 4f | 91.785 | 95.798 |

Its holes are made in a supercell of 45 atoms, in which a hole's images lie at least 8.7 Å away. The electron leaves the cell, whose charge a uniform background cancels.

The charge's images are screened by the electrons' permittivity, which r²SCAN gives, for independent particles and at zero frequency, as:

```
  frequency dependent      REAL DIELECTRIC FUNCTION (independent particle, no local field effects) density-density
     E(ev)        X           Y           Z
  ------------------------------------------------
    0.000000    3.811244    3.736719    3.592831
```

Only the diagonal is shown and used.

With it, Ewald's sum for a point charge in this supercell gives 0.637 eV, which the images have taken off the hole's energy and is added back.

A hole in Mg1's 2p shell, on a 2×2×2 mesh. The settings with the hole are below, and then the last cycles without it and with it.

```
ENCUT = 450
LREAL = Auto
NBANDS = 70
ISMEAR = 0
SIGMA = 0.03
METAGGA = R2SCAN
ICORELEVEL = 2
CLNT = 2
CLN = 2
CLL = 1
CLZ = 1
NELECT = 124.0

       N       E                     dE             d eps       ncg     rms          rms(c)
DAV:   6    -0.405427124867E+03   -0.12315E-04   -0.12207E-03  1240   0.147E-01    0.446E-02
DAV:   7    -0.405427137427E+03   -0.12560E-04   -0.11311E-04   936   0.476E-02
   1 F= -.40542714E+03 E0= -.40542714E+03  d E =-.192169E-16
the core state eigenenergies are
  28-  1s  -1276.8452  2s    -81.2699  2p    -47.3919

       N       E                     dE             d eps       ncg     rms          rms(c)
DAV:  11    -0.396029944888E+03    0.59952E-04   -0.59797E-04  1280   0.869E-02    0.517E-02
DAV:  12    -0.396029982009E+03   -0.37120E-04   -0.20519E-04  1166   0.588E-02
   1 F= -.39602998E+03 E0= -.39602998E+03  d E =-.552832E-14
```

VASP's list of core levels for the supercell without the hole has it at -47.3919 eV. So the hole adds (-396.030) − (-405.427) + (-47.392) + 0.637 = -37.358 eV to the level's depth.

A hole in Mg2's 2p shell, on a 2×2×2 mesh. The settings with the hole are below, and then the last cycles without it and with it.

```
ENCUT = 450
LREAL = Auto
NBANDS = 70
ISMEAR = 0
SIGMA = 0.03
METAGGA = R2SCAN
ICORELEVEL = 2
CLNT = 2
CLN = 2
CLL = 1
CLZ = 1
NELECT = 124.0

       N       E                     dE             d eps       ncg     rms          rms(c)
DAV:   6    -0.405427106893E+03   -0.12081E-04   -0.12163E-03  1232   0.147E-01    0.445E-02
DAV:   7    -0.405427119601E+03   -0.12708E-04   -0.11170E-04   944   0.478E-02
   1 F= -.40542712E+03 E0= -.40542712E+03  d E =-.202378E-16
the core state eigenenergies are
  28-  1s  -1276.8926  2s    -81.3092  2p    -47.4311

       N       E                     dE             d eps       ncg     rms          rms(c)
DAV:  12    -0.395966924368E+03   -0.70412E-05   -0.60371E-04  1224   0.984E-02    0.219E-02
DAV:  13    -0.395966922843E+03    0.15246E-05   -0.50214E-05   704   0.280E-02
   1 F= -.39596692E+03 E0= -.39596692E+03  d E =-.887216E-14
```

VASP's list of core levels for the supercell without the hole has it at -47.4311 eV. So the hole adds (-395.967) − (-405.427) + (-47.431) + 0.637 = -37.334 eV to the level's depth.

A hole in Mg3's 2p shell, on a 2×2×2 mesh. The settings with the hole are below, and then the last cycles without it and with it.

```
ENCUT = 450
LREAL = Auto
NBANDS = 70
ISMEAR = 0
SIGMA = 0.03
METAGGA = R2SCAN
ICORELEVEL = 2
CLNT = 2
CLN = 2
CLL = 1
CLZ = 1
NELECT = 124.0

       N       E                     dE             d eps       ncg     rms          rms(c)
DAV:   6    -0.405427273601E+03   -0.10342E-04   -0.12371E-03  1280   0.149E-01    0.448E-02
DAV:   7    -0.405427286343E+03   -0.12742E-04   -0.11744E-04   952   0.482E-02
   1 F= -.40542729E+03 E0= -.40542729E+03  d E =-.192342E-16
the core state eigenenergies are
  28-  1s  -1276.7824  2s    -81.2437  2p    -47.3657

       N       E                     dE             d eps       ncg     rms          rms(c)
DAV:  12    -0.396078332298E+03   -0.31905E-05   -0.54466E-04  1288   0.804E-02    0.375E-02
DAV:  13    -0.396078345094E+03   -0.12796E-04   -0.10489E-04   986   0.401E-02
   1 F= -.39607835E+03 E0= -.39607835E+03  d E =-.572328E-18
```

VASP's list of core levels for the supercell without the hole has it at -47.3657 eV. So the hole adds (-396.078) − (-405.427) + (-47.366) + 0.637 = -37.380 eV to the level's depth.

A hole in Mg4's 2p shell, on a 2×2×2 mesh. The settings with the hole are below, and then the last cycles without it and with it.

```
ENCUT = 450
LREAL = Auto
NBANDS = 70
ISMEAR = 0
SIGMA = 0.03
METAGGA = R2SCAN
ICORELEVEL = 2
CLNT = 2
CLN = 2
CLL = 1
CLZ = 1
NELECT = 124.0

       N       E                     dE             d eps       ncg     rms          rms(c)
DAV:   6    -0.405427237504E+03   -0.10403E-04   -0.12511E-03  1272   0.149E-01    0.453E-02
DAV:   7    -0.405427249776E+03   -0.12272E-04   -0.11673E-04   952   0.481E-02
   1 F= -.40542725E+03 E0= -.40542725E+03  d E =-.199618E-16
the core state eigenenergies are
  28-  1s  -1276.7272  2s    -81.1945  2p    -47.3165

       N       E                     dE             d eps       ncg     rms          rms(c)
DAV:  12    -0.396103166716E+03    0.29379E-04   -0.80869E-04  1400   0.103E-01    0.241E-02
DAV:  13    -0.396103164504E+03    0.22122E-05   -0.14055E-04  1058   0.434E-02
   1 F= -.39610316E+03 E0= -.39610316E+03  d E =-.831250E-17
```

VASP's list of core levels for the supercell without the hole has it at -47.3165 eV. So the hole adds (-396.103) − (-405.427) + (-47.316) + 0.637 = -37.356 eV to the level's depth.

A hole in Mg5's 2p shell, on a 2×2×2 mesh. The settings with the hole are below, and then the last cycles without it and with it.

```
ENCUT = 450
LREAL = Auto
NBANDS = 70
ISMEAR = 0
SIGMA = 0.03
METAGGA = R2SCAN
ICORELEVEL = 2
CLNT = 2
CLN = 2
CLL = 1
CLZ = 1
NELECT = 124.0

       N       E                     dE             d eps       ncg     rms          rms(c)
DAV:   6    -0.405427215150E+03   -0.11572E-04   -0.12523E-03  1248   0.149E-01    0.454E-02
DAV:   7    -0.405427227748E+03   -0.12599E-04   -0.11853E-04   954   0.486E-02
   1 F= -.40542723E+03 E0= -.40542723E+03  d E =-.190722E-16
the core state eigenenergies are
  28-  1s  -1276.7965  2s    -81.2343  2p    -47.3563

       N       E                     dE             d eps       ncg     rms          rms(c)
DAV:  12    -0.396047198130E+03   -0.30816E-04   -0.47389E-04  1146   0.860E-02    0.365E-02
DAV:  13    -0.396047173934E+03    0.24196E-04   -0.12848E-04  1080   0.370E-02
   1 F= -.39604717E+03 E0= -.39604717E+03  d E =-.212698E-18
```

VASP's list of core levels for the supercell without the hole has it at -47.3563 eV. So the hole adds (-396.047) − (-405.427) + (-47.356) + 0.637 = -37.340 eV to the level's depth.

A hole in Mg7's 2p shell, on a 2×2×2 mesh. The settings with the hole are below, and then the last cycles without it and with it.

```
ENCUT = 450
LREAL = Auto
NBANDS = 70
ISMEAR = 0
SIGMA = 0.03
METAGGA = R2SCAN
ICORELEVEL = 2
CLNT = 2
CLN = 2
CLL = 1
CLZ = 1
NELECT = 124.0

       N       E                     dE             d eps       ncg     rms          rms(c)
DAV:   6    -0.405426789370E+03   -0.13643E-04   -0.12386E-03  1232   0.148E-01    0.448E-02
DAV:   7    -0.405426802762E+03   -0.13392E-04   -0.11683E-04   968   0.486E-02
   1 F= -.40542680E+03 E0= -.40542680E+03  d E =-.189162E-16
the core state eigenenergies are
  28-  1s  -1277.5477  2s    -81.8640  2p    -47.9852

       N       E                     dE             d eps       ncg     rms          rms(c)
DAV:  10    -0.395475097445E+03    0.51779E-04   -0.17451E-03  1256   0.217E-01    0.662E-02
DAV:  11    -0.395475113203E+03   -0.15758E-04   -0.37618E-04  1248   0.745E-02
   1 F= -.39547511E+03 E0= -.39547511E+03  d E =-.129346E-19
```

VASP's list of core levels for the supercell without the hole has it at -47.9852 eV. So the hole adds (-395.475) − (-405.427) + (-47.985) + 0.637 = -37.397 eV to the level's depth.

A hole in Mg8's 2p shell, on a 2×2×2 mesh. The settings with the hole are below, and then the last cycles without it and with it.

```
ENCUT = 450
LREAL = Auto
NBANDS = 70
ISMEAR = 0
SIGMA = 0.03
METAGGA = R2SCAN
ICORELEVEL = 2
CLNT = 2
CLN = 2
CLL = 1
CLZ = 1
NELECT = 124.0

       N       E                     dE             d eps       ncg     rms          rms(c)
DAV:   6    -0.405426342392E+03   -0.13308E-04   -0.12002E-03  1264   0.145E-01    0.451E-02
DAV:   7    -0.405426355615E+03   -0.13224E-04   -0.11616E-04   944   0.486E-02
   1 F= -.40542636E+03 E0= -.40542636E+03  d E =-.177716E-16
the core state eigenenergies are
  28-  1s  -1277.6774  2s    -82.0130  2p    -48.1345

       N       E                     dE             d eps       ncg     rms          rms(c)
DAV:  10    -0.395353154869E+03    0.74482E-04   -0.13823E-03  1280   0.219E-01    0.561E-02
DAV:  11    -0.395353170511E+03   -0.15642E-04   -0.30855E-04  1160   0.590E-02
   1 F= -.39535317E+03 E0= -.39535317E+03  d E =-.697165E-14
```

VASP's list of core levels for the supercell without the hole has it at -48.1345 eV. So the hole adds (-395.353) − (-405.426) + (-48.135) + 0.637 = -37.425 eV to the level's depth.

A hole in Mg9's 2p shell, on a 2×2×2 mesh. The settings with the hole are below, and then the last cycles without it and with it.

```
ENCUT = 450
LREAL = Auto
NBANDS = 70
ISMEAR = 0
SIGMA = 0.03
METAGGA = R2SCAN
ICORELEVEL = 2
CLNT = 2
CLN = 2
CLL = 1
CLZ = 1
NELECT = 124.0

       N       E                     dE             d eps       ncg     rms          rms(c)
DAV:   6    -0.405426804501E+03   -0.12179E-04   -0.12356E-03  1288   0.149E-01    0.447E-02
DAV:   7    -0.405426818259E+03   -0.13758E-04   -0.11729E-04   976   0.482E-02
   1 F= -.40542682E+03 E0= -.40542682E+03  d E =-.201292E-16
the core state eigenenergies are
  28-  1s  -1277.6934  2s    -82.0127  2p    -48.1343

       N       E                     dE             d eps       ncg     rms          rms(c)
DAV:  10    -0.395272475364E+03    0.61630E-04   -0.14199E-03  1344   0.191E-01    0.582E-02
DAV:  11    -0.395272471893E+03    0.34709E-05   -0.28907E-04  1150   0.744E-02
   1 F= -.39527247E+03 E0= -.39527247E+03  d E =-.212734E-15
```

VASP's list of core levels for the supercell without the hole has it at -48.1343 eV. So the hole adds (-395.272) − (-405.427) + (-48.134) + 0.637 = -37.343 eV to the level's depth.

A hole in K1's 2p shell, on a 2×2×2 mesh. The settings with the hole are below, and then the last cycles without it and with it.

```
ENCUT = 450
LREAL = Auto
NBANDS = 71
ISMEAR = 0
SIGMA = 0.03
NELECT = 126.0
METAGGA = R2SCAN
ICORELEVEL = 2
CLNT = 3
CLN = 2
CLL = 1
CLZ = 1

       N       E                     dE             d eps       ncg     rms          rms(c)
DAV:   6    -0.407939348812E+03   -0.19728E-04   -0.12672E-03  1408   0.172E-01    0.716E-02
DAV:   7    -0.407939361630E+03   -0.12818E-04   -0.20255E-04  1104   0.657E-02
   1 F= -.40793936E+03 E0= -.40793936E+03  d E =-.390282E-21
the core state eigenenergies are
  37-  1s  -3554.9930  2s   -359.5103  2p   -286.4629

       N       E                     dE             d eps       ncg     rms          rms(c)
DAV:  13    -0.545026323025E+03   -0.10961E-03   -0.11285E-03  1496   0.162E-01    0.676E-02
DAV:  14    -0.545026297675E+03    0.25350E-04   -0.15998E-04  1304   0.669E-02
   1 F= -.54502630E+03 E0= -.54502630E+03  d E =-.120574E-31
```

VASP's list of core levels for the supercell without the hole has it at -286.4629 eV. So the hole adds (-545.026) − (-407.939) + (-286.463) + 0.637 = -422.913 eV to the level's depth.

A hole in Rb1's 3d shell, on a 2×2×2 mesh. The settings with the hole are below, and then the last cycles without it and with it.

```
ENCUT = 450
LREAL = Auto
NBANDS = 71
ISMEAR = 0
SIGMA = 0.03
NELECT = 126.0
METAGGA = R2SCAN
ICORELEVEL = 2
CLNT = 4
CLN = 3
CLL = 2
CLZ = 1

       N       E                     dE             d eps       ncg     rms          rms(c)
DAV:   6    -0.407708615978E+03    0.15068E-03   -0.41921E-03  1400   0.275E-01    0.771E-02
DAV:   7    -0.407708609430E+03    0.65480E-05   -0.43750E-04  1352   0.779E-02
   1 F= -.40770861E+03 E0= -.40770861E+03  d E =-.127907E-12
the core state eigenenergies are
  38-  1s -15109.6957  2s  -2031.7617  2p  -1805.4512  3s   -305.6245  3p   -231.7593
       3d   -109.1797

       N       E                     dE             d eps       ncg     rms          rms(c)
DAV:  11    -0.509170418590E+03    0.39195E-04   -0.56940E-04  1512   0.824E-02    0.177E-01
DAV:  12    -0.509170424852E+03   -0.62614E-05   -0.27216E-04  1224   0.650E-02
   1 F= -.50917042E+03 E0= -.50917042E+03  d E =-.492427E-11
```

VASP's list of core levels for the supercell without the hole has it at -109.1797 eV. So the hole adds (-509.170) − (-407.709) + (-109.180) + 0.637 = -210.005 eV to the level's depth.

A hole in Rb2's 3d shell, on a 2×2×2 mesh. The settings with the hole are below, and then the last cycles without it and with it.

```
ENCUT = 450
LREAL = Auto
NBANDS = 71
ISMEAR = 0
SIGMA = 0.03
NELECT = 126.0
METAGGA = R2SCAN
ICORELEVEL = 2
CLNT = 4
CLN = 3
CLL = 2
CLZ = 1

       N       E                     dE             d eps       ncg     rms          rms(c)
DAV:   8    -0.407721061684E+03    0.89313E-04   -0.21909E-04  1296   0.869E-02    0.382E-01
DAV:   9    -0.407721062355E+03   -0.67110E-06   -0.26043E-04  1280   0.762E-02
   1 F= -.40772106E+03 E0= -.40772106E+03  d E =-.402744E-21
the core state eigenenergies are
  38-  1s -15109.1291  2s  -2031.2055  2p  -1804.8935  3s   -305.0892  3p   -231.2245
       3d   -108.6454

       N       E                     dE             d eps       ncg     rms          rms(c)
DAV:  12    -0.509818398428E+03    0.54171E-05   -0.10412E-03  1520   0.127E-01    0.496E-01
DAV:  13    -0.509818423384E+03   -0.24955E-04   -0.24600E-04  1288   0.689E-02
   1 F= -.50981842E+03 E0= -.50981842E+03  d E =-.129055E-13
```

VASP's list of core levels for the supercell without the hole has it at -108.6454 eV. So the hole adds (-509.818) − (-407.721) + (-108.645) + 0.637 = -210.106 eV to the level's depth.

A hole in Rb3's 3d shell, on a 2×2×2 mesh. The settings with the hole are below, and then the last cycles without it and with it.

```
ENCUT = 450
LREAL = Auto
NBANDS = 71
ISMEAR = 0
SIGMA = 0.03
NELECT = 126.0
METAGGA = R2SCAN
ICORELEVEL = 2
CLNT = 4
CLN = 3
CLL = 2
CLZ = 1

       N       E                     dE             d eps       ncg     rms          rms(c)
DAV:   8    -0.407724943502E+03    0.61827E-04   -0.34472E-04  1336   0.116E-01    0.837E-02
DAV:   9    -0.407724954598E+03   -0.11096E-04   -0.11080E-04   896   0.442E-02
   1 F= -.40772495E+03 E0= -.40772495E+03  d E =-.387360E-20
the core state eigenenergies are
  38-  1s -15109.1698  2s  -2031.2448  2p  -1804.9330  3s   -305.1269  3p   -231.2621
       3d   -108.6829

       N       E                     dE             d eps       ncg     rms          rms(c)
DAV:  12    -0.509809740022E+03   -0.25023E-05   -0.14302E-03  1656   0.153E-01    0.512E-01
DAV:  13    -0.509809707470E+03    0.32552E-04   -0.25880E-04  1225   0.743E-02
   1 F= -.50980971E+03 E0= -.50980971E+03  d E =-.854616E-16
```

VASP's list of core levels for the supercell without the hole has it at -108.6829 eV. So the hole adds (-509.810) − (-407.725) + (-108.683) + 0.637 = -210.131 eV to the level's depth.

A hole in Rb4's 3d shell, on a 2×2×2 mesh. The settings with the hole are below, and then the last cycles without it and with it.

```
ENCUT = 450
LREAL = Auto
NBANDS = 71
ISMEAR = 0
SIGMA = 0.03
NELECT = 126.0
METAGGA = R2SCAN
ICORELEVEL = 2
CLNT = 4
CLN = 3
CLL = 2
CLZ = 1

       N       E                     dE             d eps       ncg     rms          rms(c)
DAV:   7    -0.407709099069E+03    0.29996E-04   -0.64000E-04  1200   0.113E-01    0.651E-02
DAV:   8    -0.407709081702E+03    0.17367E-04   -0.15906E-04  1176   0.723E-02
   1 F= -.40770908E+03 E0= -.40770908E+03  d E =-.706299E-17
the core state eigenenergies are
  38-  1s -15109.3409  2s  -2031.4124  2p  -1805.1011  3s   -305.2846  3p   -231.4196
       3d   -108.8404

       N       E                     dE             d eps       ncg     rms          rms(c)
DAV:  12    -0.509484951621E+03   -0.34879E-04   -0.12762E-03  1496   0.170E-01    0.136E-01
DAV:  13    -0.509484916007E+03    0.35614E-04   -0.37252E-04  1352   0.962E-02
   1 F= -.50948492E+03 E0= -.50948492E+03  d E =-.101600E-25
```

VASP's list of core levels for the supercell without the hole has it at -108.8404 eV. So the hole adds (-509.485) − (-407.709) + (-108.840) + 0.637 = -209.979 eV to the level's depth.

A hole in Au1's 4f shell, on a 2×2×2 mesh. The settings with the hole are below, and then the last cycles without it and with it.

```
ENCUT = 450
LREAL = Auto
NBANDS = 74
ISMEAR = 0
SIGMA = 0.03
NELECT = 132.0
METAGGA = R2SCAN
ICORELEVEL = 2
CLNT = 5
CLN = 4
CLL = 3
CLZ = 1

       N       E                     dE             d eps       ncg     rms          rms(c)
DAV:   7    -0.404703342515E+03    0.82188E-04   -0.69719E-04  1614   0.247E-01    0.319E-02
DAV:   8    -0.404703359245E+03   -0.16729E-04   -0.12280E-04   936   0.658E-02
   1 F= -.40470336E+03 E0= -.40470336E+03  d E =-.597961E-23
the core state eigenenergies are
  42-  1s -80959.9963  2s -14326.0785  2p -12392.8952  3s  -3399.9595  3p  -2837.6613
       3d  -2238.9148  4s   -748.3822  4p   -562.9514  4d   -340.0601  4f    -92.2981

       N       E                     dE             d eps       ncg     rms          rms(c)
DAV:  11    -0.769212449341E+03   -0.55886E-04   -0.48384E-04  1352   0.104E-01    0.188E-01
DAV:  12    -0.769212456540E+03   -0.71994E-05   -0.86390E-05   992   0.773E-02
   1 F= -.76921246E+03 E0= -.76921246E+03  d E =-.155506E-13
```

VASP's list of core levels for the supercell without the hole has it at -92.2981 eV. So the hole adds (-769.212) − (-404.703) + (-92.298) + 0.637 = -456.170 eV to the level's depth.

A hole in Au2's 4f shell, on a 2×2×2 mesh. The settings with the hole are below, and then the last cycles without it and with it.

```
ENCUT = 450
LREAL = Auto
NBANDS = 74
ISMEAR = 0
SIGMA = 0.03
NELECT = 132.0
METAGGA = R2SCAN
ICORELEVEL = 2
CLNT = 5
CLN = 4
CLL = 3
CLZ = 1

       N       E                     dE             d eps       ncg     rms          rms(c)
DAV:   6    -0.404689586152E+03   -0.88009E-05   -0.17707E-03  1820   0.354E-01    0.719E-02
DAV:   7    -0.404689593144E+03   -0.69916E-05   -0.35993E-04  1520   0.101E-01
   1 F= -.40468959E+03 E0= -.40468959E+03  d E =-.365183E-19
the core state eigenenergies are
  42-  1s -80960.3122  2s -14326.4232  2p -12393.2388  3s  -3400.3082  3p  -2838.0099
       3d  -2239.2650  4s   -748.7311  4p   -563.3007  4d   -340.4107  4f    -92.6491

       N       E                     dE             d eps       ncg     rms          rms(c)
DAV:  11    -0.769117551160E+03    0.11865E-03   -0.86444E-04  1704   0.258E-01    0.367E-01
DAV:  12    -0.769117528864E+03    0.22296E-04   -0.13956E-04  1096   0.105E-01
   1 F= -.76911753E+03 E0= -.76911753E+03  d E =-.239873E-57
```

VASP's list of core levels for the supercell without the hole has it at -92.6491 eV. So the hole adds (-769.118) − (-404.690) + (-92.649) + 0.637 = -456.440 eV to the level's depth.

| Site | Depth (eV) | Hole taken from | What it adds (eV) | Sum (eV) |
| --- | --- | --- | --- | --- |
| Mg1 | 46.821 | Mg1 | -37.358 | 9.463 |
| Mg2 | 46.860 | Mg2 | -37.334 | 9.526 |
| Mg3 | 46.793 | Mg3 | -37.380 | 9.413 |
| Mg4 | 46.742 | Mg4 | -37.356 | 9.387 |
| Mg5 | 46.786 | Mg5 | -37.340 | 9.446 |
| Mg6 | 46.867 | Mg5 | -37.340 | 9.527 |
| Mg7 | 47.412 | Mg7 | -37.397 | 10.016 |
| Mg8 | 47.565 | Mg8 | -37.425 | 10.140 |
| Mg9 | 47.559 | Mg9 | -37.343 | 10.216 |
| K1 | 286.137 | K1 | -422.913 | -136.776 |
| Rb1 | 108.827 | Rb1 | -210.005 | -101.178 |
| Rb2 | 108.294 | Rb2 | -210.106 | -101.812 |
| Rb3 | 108.332 | Rb3 | -210.131 | -101.799 |
| Rb4 | 108.487 | Rb4 | -209.979 | -101.493 |
| Au1 | 91.694 | Au1 | -456.170 | -364.477 |
| Au2 | 92.057 | Au2 | -456.440 | -364.383 |
| Au3 | 91.707 | Au1 | -456.170 | -364.464 |
| Au4 | 91.785 | Au1 | -456.170 | -364.385 |

### KRb4Mg9Au4H27, polymorph F1, ordering F1-2

Within 0.02 Å its space group is P1, and its cell of 45 atoms has these vectors in Å, which fix x, y and z: a₁ = (8.7421, 0.0190, -0.0008); a₂ = (-0.3016, 9.4065, 0.0139); a₃ = (-4.3683, -2.7900, 8.0903). Each atom's number in VASP's tables for this cell (a supercell has its own), its site and its fractional coordinates are:

(This output is printed above, under “Field gradients at the nuclei of KRb4Mg9Au4H27, polymorph F1”.)

(This table is printed above, under “NMR shieldings of KRb4Mg9Au4H27, polymorph F1”.)

The ground state in r²SCAN, on a 3×3×3 mesh, where the highest filled level is at 0.5223 and the lowest empty one at 3.0497 eV. Its core levels, by atom, are:

```
       N       E                     dE             d eps       ncg     rms          rms(c)
DAV:  24    -0.414171118685E+03    0.48600E-05   -0.18623E-05  3504   0.711E-02
   1 F= -.41417112E+03 E0= -.41417112E+03  d E =-.655931E-22

the core state eigenenergies are
   1-
   2-
   3-
   4-
   5-
   6-
   7-
   8-
   9-
  10-
  11-
  12-
  13-
  14-
  15-
  16-
  17-
  18-
  19-
  20-
  21-
  22-
  23-
  24-
  25-
  26-
  27-
  28-  1s  -1275.7769  2s    -80.1999  2p    -46.3218
  29-  1s  -1275.8320  2s    -80.2466  2p    -46.3684
  30-  1s  -1275.7248  2s    -80.1844  2p    -46.3063
  31-  1s  -1275.6325  2s    -80.1024  2p    -46.2244
  32-  1s  -1275.7590  2s    -80.1895  2p    -46.3114
  33-  1s  -1275.8211  2s    -80.2485  2p    -46.3704
  34-  1s  -1276.5042  2s    -80.8151  2p    -46.9362
  35-  1s  -1276.5919  2s    -80.9299  2p    -47.0515
  36-  1s  -1276.6252  2s    -80.9463  2p    -47.0678
  37-  1s  -3554.0609  2s   -358.5711  2p   -285.5245
  38-  1s -15108.8922  2s  -2030.9582  2p  -1804.6477  3s   -304.8203  3p   -230.9551
       3d   -108.3757
  39-  1s -15108.3647  2s  -2030.4422  2p  -1804.1300  3s   -304.3286  3p   -230.4640
       3d   -107.8850
  40-  1s -15108.3445  2s  -2030.4198  2p  -1804.1079  3s   -304.3020  3p   -230.4372
       3d   -107.8581
  41-  1s -15108.4893  2s  -2030.5610  2p  -1804.2497  3s   -304.4339  3p   -230.5690
       3d   -107.9898
  42-  1s -80958.8884  2s -14324.9703  2p -12391.7870  3s  -3398.8537  3p  -2836.5555
       3d  -2237.8087  4s   -747.2801  4p   -561.8496  4d   -338.9588  4f    -91.1978
  43-  1s -80959.1899  2s -14325.2994  2p -12392.1149  3s  -3399.1867  3p  -2836.8884
       3d  -2238.1431  4s   -747.6134  4p   -562.1835  4d   -339.2938  4f    -91.5332
  44-  1s -80958.9010  2s -14324.9846  2p -12391.8012  3s  -3398.8672  3p  -2836.5690
       3d  -2237.8224  4s   -747.2922  4p   -561.8617  4d   -338.9708  4f    -91.2095
  45-  1s -80958.9935  2s -14325.0757  2p -12391.8923  3s  -3398.9587  3p  -2836.6605
       3d  -2237.9138  4s   -747.3842  4p   -561.9537  4d   -339.0627  4f    -91.3015
```

The ground state in LAK, on a 3×3×3 mesh, where the highest filled level is at 0.6087 and the lowest empty one at 3.1192 eV. Its core levels, by atom, are:

```
       N       E                     dE             d eps       ncg     rms          rms(c)
DAV:  23     0.181049600295E+03    0.84625E-05   -0.12522E-04  5056   0.649E-02
   1 F= 0.18104960E+03 E0= 0.18104960E+03  d E =-.112649E-13

the core state eigenenergies are
   1-
   2-
   3-
   4-
   5-
   6-
   7-
   8-
   9-
  10-
  11-
  12-
  13-
  14-
  15-
  16-
  17-
  18-
  19-
  20-
  21-
  22-
  23-
  24-
  25-
  26-
  27-
  28-  1s  -1277.4944  2s    -81.8259  2p    -47.5144
  29-  1s  -1277.5487  2s    -81.8724  2p    -47.5606
  30-  1s  -1277.4395  2s    -81.8055  2p    -47.4946
  31-  1s  -1277.3497  2s    -81.7232  2p    -47.4124
  32-  1s  -1277.4835  2s    -81.8216  2p    -47.5101
  33-  1s  -1277.5423  2s    -81.8779  2p    -47.5663
  34-  1s  -1278.2503  2s    -82.4824  2p    -48.1678
  35-  1s  -1278.3241  2s    -82.5866  2p    -48.2732
  36-  1s  -1278.3758  2s    -82.6152  2p    -48.3012
  37-  1s  -3560.1209  2s   -361.5894  2p   -288.5848
  38-  1s -15124.8011  2s  -2039.2444  2p  -1813.8187  3s   -308.6905  3p   -234.5860
       3d   -111.4471
  39-  1s -15124.2410  2s  -2038.7002  2p  -1813.2722  3s   -308.1782  3p   -234.0745
       3d   -110.9362
  40-  1s -15124.2331  2s  -2038.6899  2p  -1813.2623  3s   -308.1629  3p   -234.0591
       3d   -110.9207
  41-  1s -15124.3826  2s  -2038.8316  2p  -1813.4051  3s   -308.2883  3p   -234.1841
       3d   -111.0454
  42-  1s -80992.9591  2s -14346.5077  2p -12415.4072  3s  -3408.4888  3p  -2846.7375
       3d  -2249.3156  4s   -751.8485  4p   -566.3594  4d   -343.5117  4f    -95.1044
  43-  1s -80993.2612  2s -14346.8386  2p -12415.7368  3s  -3408.8241  3p  -2847.0727
       3d  -2249.6521  4s   -752.1869  4p   -566.6988  4d   -343.8529  4f    -95.4467
  44-  1s -80992.9777  2s -14346.5279  2p -12415.4273  3s  -3408.5089  3p  -2846.7575
       3d  -2249.3358  4s   -751.8683  4p   -566.3793  4d   -343.5316  4f    -95.1243
  45-  1s -80993.0692  2s -14346.6177  2p -12415.5172  3s  -3408.5988  3p  -2846.8475
       3d  -2249.4257  4s   -751.9584  4p   -566.4692  4d   -343.6215  4f    -95.2142
```

A level's depth is the highest filled level less its own energy:

| Site | Shell | Depth in r²SCAN (eV) | Depth in LAK (eV) |
| --- | --- | --- | --- |
| Mg1 | 2p | 46.844 | 48.123 |
| Mg2 | 2p | 46.891 | 48.169 |
| Mg3 | 2p | 46.829 | 48.103 |
| Mg4 | 2p | 46.747 | 48.021 |
| Mg5 | 2p | 46.834 | 48.119 |
| Mg6 | 2p | 46.893 | 48.175 |
| Mg7 | 2p | 47.459 | 48.776 |
| Mg8 | 2p | 47.574 | 48.882 |
| Mg9 | 2p | 47.590 | 48.910 |
| K1 | 2p | 286.047 | 289.193 |
| Rb1 | 3d | 108.898 | 112.056 |
| Rb2 | 3d | 108.407 | 111.545 |
| Rb3 | 3d | 108.380 | 111.529 |
| Rb4 | 3d | 108.512 | 111.654 |
| Au1 | 4f | 91.720 | 95.713 |
| Au2 | 4f | 92.055 | 96.055 |
| Au3 | 4f | 91.732 | 95.733 |
| Au4 | 4f | 91.824 | 95.823 |

Its holes are made in a supercell of 45 atoms, in which a hole's images lie at least 8.7 Å away. The electron leaves the cell, whose charge a uniform background cancels.

The charge's images are screened by the electrons' permittivity, which r²SCAN gives, for independent particles and at zero frequency, as:

```
  frequency dependent      REAL DIELECTRIC FUNCTION (independent particle, no local field effects) density-density
     E(ev)        X           Y           Z
  ------------------------------------------------
    0.000000    3.848488    3.737820    3.601936
```

Only the diagonal is shown and used.

With it, Ewald's sum for a point charge in this supercell gives 0.634 eV, which the images have taken off the hole's energy and is added back.

A hole in Mg1's 2p shell, on a 2×2×2 mesh. The settings with the hole are below, and then the last cycles without it and with it.

```
ENCUT = 450
LREAL = Auto
NBANDS = 70
ISMEAR = 0
SIGMA = 0.03
METAGGA = R2SCAN
ICORELEVEL = 2
CLNT = 2
CLN = 2
CLL = 1
CLZ = 1
NELECT = 124.0

       N       E                     dE             d eps       ncg     rms          rms(c)
DAV:   6    -0.405419271293E+03   -0.89083E-05   -0.12288E-03  1288   0.148E-01    0.445E-02
DAV:   7    -0.405419278990E+03   -0.76968E-05   -0.11062E-04   928   0.464E-02
   1 F= -.40541928E+03 E0= -.40541928E+03  d E =-.393968E-13
the core state eigenenergies are
  28-  1s  -1276.8503  2s    -81.2720  2p    -47.3939

       N       E                     dE             d eps       ncg     rms          rms(c)
DAV:  11    -0.396027313369E+03    0.17352E-04   -0.52611E-04  1232   0.815E-02    0.500E-02
DAV:  12    -0.396027342678E+03   -0.29309E-04   -0.15561E-04  1094   0.527E-02
   1 F= -.39602734E+03 E0= -.39602734E+03  d E =-.281252E-12
```

VASP's list of core levels for the supercell without the hole has it at -47.3939 eV. So the hole adds (-396.027) − (-405.419) + (-47.394) + 0.634 = -37.368 eV to the level's depth.

A hole in Mg3's 2p shell, on a 2×2×2 mesh. The settings with the hole are below, and then the last cycles without it and with it.

```
ENCUT = 450
LREAL = Auto
NBANDS = 70
ISMEAR = 0
SIGMA = 0.03
METAGGA = R2SCAN
ICORELEVEL = 2
CLNT = 2
CLN = 2
CLL = 1
CLZ = 1
NELECT = 124.0

       N       E                     dE             d eps       ncg     rms          rms(c)
DAV:   6    -0.405419414447E+03   -0.89031E-05   -0.12301E-03  1296   0.148E-01    0.445E-02
DAV:   7    -0.405419422101E+03   -0.76534E-05   -0.11328E-04   922   0.464E-02
   1 F= -.40541942E+03 E0= -.40541942E+03  d E =-.415049E-13
the core state eigenenergies are
  28-  1s  -1276.8006  2s    -81.2589  2p    -47.3809

       N       E                     dE             d eps       ncg     rms          rms(c)
DAV:  13    -0.396065292377E+03    0.12140E-02   -0.93124E-03  1140   0.337E-01    0.219E-02
DAV:  14    -0.396065277201E+03    0.15176E-04   -0.16039E-04  1138   0.446E-02
   1 F= -.39606528E+03 E0= -.39606528E+03  d E =-.533425E-12
```

VASP's list of core levels for the supercell without the hole has it at -47.3809 eV. So the hole adds (-396.065) − (-405.419) + (-47.381) + 0.634 = -37.393 eV to the level's depth.

A hole in Mg4's 2p shell, on a 2×2×2 mesh. The settings with the hole are below, and then the last cycles without it and with it.

```
ENCUT = 450
LREAL = Auto
NBANDS = 70
ISMEAR = 0
SIGMA = 0.03
METAGGA = R2SCAN
ICORELEVEL = 2
CLNT = 2
CLN = 2
CLL = 1
CLZ = 1
NELECT = 124.0

       N       E                     dE             d eps       ncg     rms          rms(c)
DAV:   6    -0.405419423452E+03   -0.99437E-05   -0.12526E-03  1288   0.149E-01    0.448E-02
DAV:   7    -0.405419430646E+03   -0.71940E-05   -0.11148E-04   920   0.462E-02
   1 F= -.40541943E+03 E0= -.40541943E+03  d E =-.415016E-13
the core state eigenenergies are
  28-  1s  -1276.7090  2s    -81.1777  2p    -47.2997

       N       E                     dE             d eps       ncg     rms          rms(c)
DAV:  15    -0.396113892543E+03   -0.48912E-04   -0.49255E-04  1246   0.652E-02    0.130E-02
DAV:  16    -0.396113890922E+03    0.16204E-05   -0.17938E-05   722   0.155E-02
   1 F= -.39611389E+03 E0= -.39611389E+03  d E =-.240689E-17
```

VASP's list of core levels for the supercell without the hole has it at -47.2997 eV. So the hole adds (-396.114) − (-405.419) + (-47.300) + 0.634 = -37.361 eV to the level's depth.

A hole in Mg6's 2p shell, on a 2×2×2 mesh. The settings with the hole are below, and then the last cycles without it and with it.

```
ENCUT = 450
LREAL = Auto
NBANDS = 70
ISMEAR = 0
SIGMA = 0.03
METAGGA = R2SCAN
ICORELEVEL = 2
CLNT = 2
CLN = 2
CLL = 1
CLZ = 1
NELECT = 124.0

       N       E                     dE             d eps       ncg     rms          rms(c)
DAV:   6    -0.405419246957E+03   -0.10577E-04   -0.12499E-03  1296   0.150E-01    0.446E-02
DAV:   7    -0.405419254720E+03   -0.77628E-05   -0.11008E-04   922   0.460E-02
   1 F= -.40541925E+03 E0= -.40541925E+03  d E =-.399432E-13
the core state eigenenergies are
  28-  1s  -1276.8951  2s    -81.3212  2p    -47.4431

       N       E                     dE             d eps       ncg     rms          rms(c)
DAV:  12    -0.395953496751E+03   -0.17468E-04   -0.89575E-04  1392   0.106E-01    0.359E-02
DAV:  13    -0.395953481132E+03    0.15620E-04   -0.14778E-04  1044   0.472E-02
   1 F= -.39595348E+03 E0= -.39595348E+03  d E =-.105109E-13
```

VASP's list of core levels for the supercell without the hole has it at -47.4431 eV. So the hole adds (-395.953) − (-405.419) + (-47.443) + 0.634 = -37.344 eV to the level's depth.

A hole in Mg7's 2p shell, on a 2×2×2 mesh. The settings with the hole are below, and then the last cycles without it and with it.

```
ENCUT = 450
LREAL = Auto
NBANDS = 70
ISMEAR = 0
SIGMA = 0.03
METAGGA = R2SCAN
ICORELEVEL = 2
CLNT = 2
CLN = 2
CLL = 1
CLZ = 1
NELECT = 124.0

       N       E                     dE             d eps       ncg     rms          rms(c)
DAV:   6    -0.405418889323E+03   -0.11178E-04   -0.12096E-03  1264   0.147E-01    0.440E-02
DAV:   7    -0.405418897756E+03   -0.84329E-05   -0.11163E-04   936   0.463E-02
   1 F= -.40541890E+03 E0= -.40541890E+03  d E =-.335055E-13
the core state eigenenergies are
  28-  1s  -1277.5783  2s    -81.8882  2p    -48.0094

       N       E                     dE             d eps       ncg     rms          rms(c)
DAV:  10    -0.395443734902E+03    0.72639E-04   -0.18355E-03  1248   0.227E-01    0.664E-02
DAV:  11    -0.395443746281E+03   -0.11379E-04   -0.37834E-04  1260   0.733E-02
   1 F= -.39544375E+03 E0= -.39544375E+03  d E =-.781762E-11
```

VASP's list of core levels for the supercell without the hole has it at -48.0094 eV. So the hole adds (-395.444) − (-405.419) + (-48.009) + 0.634 = -37.401 eV to the level's depth.

A hole in Mg8's 2p shell, on a 2×2×2 mesh. The settings with the hole are below, and then the last cycles without it and with it.

```
ENCUT = 450
LREAL = Auto
NBANDS = 70
ISMEAR = 0
SIGMA = 0.03
METAGGA = R2SCAN
ICORELEVEL = 2
CLNT = 2
CLN = 2
CLL = 1
CLZ = 1
NELECT = 124.0

       N       E                     dE             d eps       ncg     rms          rms(c)
DAV:   6    -0.405418552247E+03   -0.11346E-04   -0.12141E-03  1280   0.146E-01    0.455E-02
DAV:   7    -0.405418559772E+03   -0.75256E-05   -0.11476E-04   920   0.468E-02
   1 F= -.40541856E+03 E0= -.40541856E+03  d E =-.372098E-13
the core state eigenenergies are
  28-  1s  -1277.6617  2s    -81.9995  2p    -48.1211

       N       E                     dE             d eps       ncg     rms          rms(c)
DAV:  10    -0.395361892433E+03   -0.42941E-04   -0.14103E-03  1256   0.210E-01    0.678E-02
DAV:  11    -0.395361882493E+03    0.99395E-05   -0.36995E-04  1232   0.758E-02
   1 F= -.39536188E+03 E0= -.39536188E+03  d E =-.204029E-19
```

VASP's list of core levels for the supercell without the hole has it at -48.1211 eV. So the hole adds (-395.362) − (-405.419) + (-48.121) + 0.634 = -37.431 eV to the level's depth.

A hole in Mg9's 2p shell, on a 2×2×2 mesh. The settings with the hole are below, and then the last cycles without it and with it.

```
ENCUT = 450
LREAL = Auto
NBANDS = 70
ISMEAR = 0
SIGMA = 0.03
METAGGA = R2SCAN
ICORELEVEL = 2
CLNT = 2
CLN = 2
CLL = 1
CLZ = 1
NELECT = 124.0

       N       E                     dE             d eps       ncg     rms          rms(c)
DAV:   6    -0.405418985315E+03   -0.13435E-04   -0.12333E-03  1288   0.147E-01    0.445E-02
DAV:   7    -0.405418993157E+03   -0.78418E-05   -0.11227E-04   960   0.461E-02
   1 F= -.40541899E+03 E0= -.40541899E+03  d E =-.412085E-13
the core state eigenenergies are
  28-  1s  -1277.7018  2s    -82.0217  2p    -48.1432

       N       E                     dE             d eps       ncg     rms          rms(c)
DAV:  10    -0.395257550035E+03    0.23954E-04   -0.12885E-03  1256   0.196E-01    0.575E-02
DAV:  11    -0.395257552660E+03   -0.26249E-05   -0.25038E-04  1240   0.669E-02
   1 F= -.39525755E+03 E0= -.39525755E+03  d E =-.111577E-16
```

VASP's list of core levels for the supercell without the hole has it at -48.1432 eV. So the hole adds (-395.258) − (-405.419) + (-48.143) + 0.634 = -37.348 eV to the level's depth.

A hole in K1's 2p shell, on a 2×2×2 mesh. The settings with the hole are below, and then the last cycles without it and with it.

```
ENCUT = 450
LREAL = Auto
NBANDS = 71
ISMEAR = 0
SIGMA = 0.03
NELECT = 126.0
METAGGA = R2SCAN
ICORELEVEL = 2
CLNT = 3
CLN = 2
CLL = 1
CLZ = 1

       N       E                     dE             d eps       ncg     rms          rms(c)
DAV:   6    -0.407930096976E+03    0.72439E-06   -0.10016E-03  1432   0.159E-01    0.681E-02
DAV:   7    -0.407930111737E+03   -0.14762E-04   -0.13710E-04   993   0.575E-02
   1 F= -.40793011E+03 E0= -.40793011E+03  d E =-.178890E-18
the core state eigenenergies are
  37-  1s  -3554.8793  2s   -359.3968  2p   -286.3494

       N       E                     dE             d eps       ncg     rms          rms(c)
DAV:  12    -0.545079834577E+03   -0.41263E-04   -0.56005E-04  1456   0.121E-01    0.167E-01
DAV:  13    -0.545079824277E+03    0.10300E-04   -0.24139E-04  1202   0.942E-02
   1 F= -.54507982E+03 E0= -.54507982E+03  d E =-.457614E-35
```

VASP's list of core levels for the supercell without the hole has it at -286.3494 eV. So the hole adds (-545.080) − (-407.930) + (-286.349) + 0.634 = -422.865 eV to the level's depth.

A hole in Rb1's 3d shell, on a 2×2×2 mesh. The settings with the hole are below, and then the last cycles without it and with it.

```
ENCUT = 450
LREAL = Auto
NBANDS = 71
ISMEAR = 0
SIGMA = 0.03
NELECT = 126.0
METAGGA = R2SCAN
ICORELEVEL = 2
CLNT = 4
CLN = 3
CLL = 2
CLZ = 1

       N       E                     dE             d eps       ncg     rms          rms(c)
DAV:   6    -0.407697161707E+03    0.67289E-04   -0.42452E-03  1416   0.272E-01    0.845E-02
DAV:   7    -0.407697146805E+03    0.14902E-04   -0.40718E-04  1320   0.762E-02
   1 F= -.40769715E+03 E0= -.40769715E+03  d E =-.220471E-20
the core state eigenenergies are
  38-  1s -15109.7472  2s  -2031.8125  2p  -1805.5021  3s   -305.6733  3p   -231.8081
       3d   -109.2285

       N       E                     dE             d eps       ncg     rms          rms(c)
DAV:  11    -0.509086568782E+03    0.11789E-03   -0.11103E-03  1570   0.114E-01    0.193E-01
DAV:  12    -0.509086571162E+03   -0.23794E-05   -0.19357E-04  1096   0.570E-02
   1 F= -.50908657E+03 E0= -.50908657E+03  d E =-.874535E-11
```

VASP's list of core levels for the supercell without the hole has it at -109.2285 eV. So the hole adds (-509.087) − (-407.697) + (-109.228) + 0.634 = -209.984 eV to the level's depth.

A hole in Rb2's 3d shell, on a 2×2×2 mesh. The settings with the hole are below, and then the last cycles without it and with it.

```
ENCUT = 450
LREAL = Auto
NBANDS = 71
ISMEAR = 0
SIGMA = 0.03
NELECT = 126.0
METAGGA = R2SCAN
ICORELEVEL = 2
CLNT = 4
CLN = 3
CLL = 2
CLZ = 1

       N       E                     dE             d eps       ncg     rms          rms(c)
DAV:   8    -0.407715179200E+03    0.15476E-03   -0.59336E-04  1328   0.142E-01    0.472E-02
DAV:   9    -0.407715203541E+03   -0.24342E-04   -0.19272E-04  1104   0.515E-02
   1 F= -.40771520E+03 E0= -.40771520E+03  d E =-.305824E-13
the core state eigenenergies are
  38-  1s -15109.2192  2s  -2031.2961  2p  -1804.9839  3s   -305.1815  3p   -231.3168
       3d   -108.7377

       N       E                     dE             d eps       ncg     rms          rms(c)
DAV:  12    -0.509765829343E+03   -0.18633E-03   -0.17192E-03  1881   0.151E-01    0.465E-01
DAV:  13    -0.509765864104E+03   -0.34762E-04   -0.21708E-04  1296   0.613E-02
   1 F= -.50976586E+03 E0= -.50976586E+03  d E =-.439813E-13
```

VASP's list of core levels for the supercell without the hole has it at -108.7377 eV. So the hole adds (-509.766) − (-407.715) + (-108.738) + 0.634 = -210.155 eV to the level's depth.

A hole in Rb3's 3d shell, on a 2×2×2 mesh. The settings with the hole are below, and then the last cycles without it and with it.

```
ENCUT = 450
LREAL = Auto
NBANDS = 71
ISMEAR = 0
SIGMA = 0.03
NELECT = 126.0
METAGGA = R2SCAN
ICORELEVEL = 2
CLNT = 4
CLN = 3
CLL = 2
CLZ = 1

       N       E                     dE             d eps       ncg     rms          rms(c)
DAV:   8    -0.407714666027E+03    0.91336E-04   -0.38577E-04  1321   0.120E-01    0.912E-02
DAV:   9    -0.407714679770E+03   -0.13743E-04   -0.12706E-04   936   0.438E-02
   1 F= -.40771468E+03 E0= -.40771468E+03  d E =-.105522E-13
the core state eigenenergies are
  38-  1s -15109.1972  2s  -2031.2721  2p  -1804.9603  3s   -305.1535  3p   -231.2887
       3d   -108.7095

       N       E                     dE             d eps       ncg     rms          rms(c)
DAV:  20    -0.509754983302E+03    0.77659E-04   -0.11566E-03  1296   0.150E-01    0.888E-02
DAV:  21    -0.509755011282E+03   -0.27980E-04   -0.16645E-04  1064   0.495E-02
   1 F= -.50975501E+03 E0= -.50975501E+03  d E =-.227542E-16
```

VASP's list of core levels for the supercell without the hole has it at -108.7095 eV. So the hole adds (-509.755) − (-407.715) + (-108.710) + 0.634 = -210.116 eV to the level's depth.

A hole in Rb4's 3d shell, on a 2×2×2 mesh. The settings with the hole are below, and then the last cycles without it and with it.

```
ENCUT = 450
LREAL = Auto
NBANDS = 71
ISMEAR = 0
SIGMA = 0.03
NELECT = 126.0
METAGGA = R2SCAN
ICORELEVEL = 2
CLNT = 4
CLN = 3
CLL = 2
CLZ = 1

       N       E                     dE             d eps       ncg     rms          rms(c)
DAV:   7    -0.407701852692E+03    0.27823E-04   -0.68959E-04  1297   0.116E-01    0.531E-02
DAV:   8    -0.407701826882E+03    0.25809E-04   -0.15904E-04  1096   0.766E-02
   1 F= -.40770183E+03 E0= -.40770183E+03  d E =-.187418E-11
the core state eigenenergies are
  38-  1s -15109.3451  2s  -2031.4164  2p  -1805.1051  3s   -305.2884  3p   -231.4234
       3d   -108.8442

       N       E                     dE             d eps       ncg     rms          rms(c)
DAV:  11    -0.509476422827E+03    0.72062E-04   -0.10040E-03  1560   0.112E-01    0.161E-01
DAV:  12    -0.509476397615E+03    0.25211E-04   -0.29310E-04  1312   0.604E-02
   1 F= -.50947640E+03 E0= -.50947640E+03  d E =-.663766E-17
```

VASP's list of core levels for the supercell without the hole has it at -108.8442 eV. So the hole adds (-509.476) − (-407.702) + (-108.844) + 0.634 = -209.985 eV to the level's depth.

A hole in Au1's 4f shell, on a 2×2×2 mesh. The settings with the hole are below, and then the last cycles without it and with it.

```
ENCUT = 450
LREAL = Auto
NBANDS = 74
ISMEAR = 0
SIGMA = 0.03
NELECT = 132.0
METAGGA = R2SCAN
ICORELEVEL = 2
CLNT = 5
CLN = 4
CLL = 3
CLZ = 1

       N       E                     dE             d eps       ncg     rms          rms(c)
DAV:   7    -0.404695305328E+03    0.74480E-04   -0.59287E-04  1592   0.229E-01    0.323E-02
DAV:   8    -0.404695319503E+03   -0.14175E-04   -0.11744E-04   944   0.654E-02
   1 F= -.40469532E+03 E0= -.40469532E+03  d E =-.631982E-14
the core state eigenenergies are
  42-  1s -80959.9963  2s -14326.0793  2p -12392.8960  3s  -3399.9607  3p  -2837.6625
       3d  -2238.9161  4s   -748.3838  4p   -562.9530  4d   -340.0618  4f    -92.2999

       N       E                     dE             d eps       ncg     rms          rms(c)
DAV:  11    -0.769230642175E+03   -0.68191E-04   -0.10342E-03  1464   0.143E-01    0.187E-01
DAV:  12    -0.769230643408E+03   -0.12332E-05   -0.96655E-05  1056   0.109E-01
   1 F= -.76923064E+03 E0= -.76923064E+03  d E =-.397946E-16
```

VASP's list of core levels for the supercell without the hole has it at -92.2999 eV. So the hole adds (-769.231) − (-404.695) + (-92.300) + 0.634 = -456.202 eV to the level's depth.

A hole in Au2's 4f shell, on a 2×2×2 mesh. The settings with the hole are below, and then the last cycles without it and with it.

```
ENCUT = 450
LREAL = Auto
NBANDS = 74
ISMEAR = 0
SIGMA = 0.03
NELECT = 132.0
METAGGA = R2SCAN
ICORELEVEL = 2
CLNT = 5
CLN = 4
CLL = 3
CLZ = 1

       N       E                     dE             d eps       ncg     rms          rms(c)
DAV:   6    -0.404681795168E+03   -0.31012E-04   -0.30822E-03  1920   0.459E-01    0.752E-02
DAV:   7    -0.404681801377E+03   -0.62087E-05   -0.40052E-04  1296   0.910E-02
   1 F= -.40468180E+03 E0= -.40468180E+03  d E =-.331760E-12
the core state eigenenergies are
  42-  1s -80960.2907  2s -14326.4008  2p -12393.2165  3s  -3400.2857  3p  -2837.9874
       3d  -2239.2425  4s   -748.7083  4p   -563.2780  4d   -340.3879  4f    -92.6262

       N       E                     dE             d eps       ncg     rms          rms(c)
DAV:  12    -0.769142850429E+03    0.22964E-04   -0.47728E-04  1448   0.232E-01    0.662E-01
DAV:  13    -0.769142813224E+03    0.37205E-04   -0.10136E-04   952   0.876E-02
   1 F= -.76914281E+03 E0= -.76914281E+03  d E =-.693513E-20
```

VASP's list of core levels for the supercell without the hole has it at -92.6262 eV. So the hole adds (-769.143) − (-404.682) + (-92.626) + 0.634 = -456.454 eV to the level's depth.

A hole in Au4's 4f shell, on a 2×2×2 mesh. The settings with the hole are below, and then the last cycles without it and with it.

```
ENCUT = 450
LREAL = Auto
NBANDS = 74
ISMEAR = 0
SIGMA = 0.03
NELECT = 132.0
METAGGA = R2SCAN
ICORELEVEL = 2
CLNT = 5
CLN = 4
CLL = 3
CLZ = 1

       N       E                     dE             d eps       ncg     rms          rms(c)
DAV:   7    -0.404694545875E+03    0.15294E-03   -0.96200E-04  1760   0.370E-01    0.419E-02
DAV:   8    -0.404694574351E+03   -0.28476E-04   -0.35820E-04  1422   0.842E-02
   1 F= -.40469457E+03 E0= -.40469457E+03  d E =-.175858E-12
the core state eigenenergies are
  42-  1s -80960.1075  2s -14326.1907  2p -12393.0075  3s  -3400.0713  3p  -2837.7731
       3d  -2239.0268  4s   -748.4928  4p   -563.0619  4d   -340.1705  4f    -92.4084

       N       E                     dE             d eps       ncg     rms          rms(c)
DAV:  10    -0.769187354060E+03    0.26173E-03   -0.13797E-03  1592   0.228E-01    0.108E-01
DAV:  11    -0.769187376904E+03   -0.22844E-04   -0.23882E-04  1208   0.754E-02
   1 F= -.76918738E+03 E0= -.76918738E+03  d E =-.729220E-26
```

VASP's list of core levels for the supercell without the hole has it at -92.4084 eV. So the hole adds (-769.187) − (-404.695) + (-92.408) + 0.634 = -456.268 eV to the level's depth.

| Site | Depth (eV) | Hole taken from | What it adds (eV) | Sum (eV) |
| --- | --- | --- | --- | --- |
| Mg1 | 46.844 | Mg1 | -37.368 | 9.476 |
| Mg2 | 46.891 | Mg4 | -37.361 | 9.530 |
| Mg3 | 46.829 | Mg3 | -37.393 | 9.435 |
| Mg4 | 46.747 | Mg4 | -37.361 | 9.386 |
| Mg5 | 46.834 | Mg6 | -37.344 | 9.490 |
| Mg6 | 46.893 | Mg6 | -37.344 | 9.549 |
| Mg7 | 47.459 | Mg7 | -37.401 | 10.058 |
| Mg8 | 47.574 | Mg8 | -37.431 | 10.143 |
| Mg9 | 47.590 | Mg9 | -37.348 | 10.242 |
| K1 | 286.047 | K1 | -422.865 | -136.819 |
| Rb1 | 108.898 | Rb1 | -209.984 | -101.086 |
| Rb2 | 108.407 | Rb2 | -210.155 | -101.747 |
| Rb3 | 108.380 | Rb3 | -210.116 | -101.736 |
| Rb4 | 108.512 | Rb4 | -209.985 | -101.473 |
| Au1 | 91.720 | Au1 | -456.202 | -364.481 |
| Au2 | 92.055 | Au2 | -456.454 | -364.398 |
| Au3 | 91.732 | Au1 | -456.202 | -364.470 |
| Au4 | 91.824 | Au4 | -456.268 | -364.444 |

### RbMgH3, a competing phase

Within 0.02 Å its space group is P63/mmc, and its cell of 30 atoms has these vectors in Å, which fix x, y and z: a₁ = (5.8532, 0.0000, 0.0000); a₂ = (-2.9266, 5.0690, 0.0000); a₃ = (0.0000, 0.0000, 14.2006). Each atom's number in VASP's tables for this cell (a supercell has its own), its site and its fractional coordinates are:

(This output is printed above, under “NMR shieldings of KRb4Mg9Au4H27, polymorph F1”.)

(This table is printed above, under “NMR shieldings of KRb4Mg9Au4H27, polymorph F1”.)

The ground state in r²SCAN, on a 5×5×2 mesh, where the highest filled level is at 0.2228 and the lowest empty one at 3.5296 eV. Its core levels, by atom, are:

```
       N       E                     dE             d eps       ncg     rms          rms(c)
DAV:   8    -0.194094500277E+03   -0.22131E-05   -0.40765E-05  1744   0.205E-02
   1 F= -.19409450E+03 E0= -.19409450E+03  d E =-.505141E-13

the core state eigenenergies are
   1-
   2-
   3-
   4-
   5-
   6-
   7-
   8-
   9-
  10-
  11-
  12-
  13-
  14-
  15-
  16-
  17-
  18-
  19-  1s  -1275.5846  2s    -79.9934  2p    -46.1150
  20-  1s  -1275.5846  2s    -79.9934  2p    -46.1150
  21-  1s  -1275.5846  2s    -79.9934  2p    -46.1150
  22-  1s  -1275.5846  2s    -79.9934  2p    -46.1150
  23-  1s  -1276.1157  2s    -80.4085  2p    -46.5299
  24-  1s  -1276.1157  2s    -80.4085  2p    -46.5299
  25-  1s -15107.8083  2s  -2029.8843  2p  -1803.5721  3s   -303.7724  3p   -229.9077
       3d   -107.3284
  26-  1s -15107.8083  2s  -2029.8843  2p  -1803.5721  3s   -303.7724  3p   -229.9077
       3d   -107.3284
  27-  1s -15107.8817  2s  -2029.9588  2p  -1803.6465  3s   -303.8482  3p   -229.9835
       3d   -107.4044
  28-  1s -15107.8817  2s  -2029.9588  2p  -1803.6465  3s   -303.8482  3p   -229.9835
       3d   -107.4044
  29-  1s -15107.8817  2s  -2029.9588  2p  -1803.6465  3s   -303.8482  3p   -229.9835
       3d   -107.4044
  30-  1s -15107.8817  2s  -2029.9588  2p  -1803.6465  3s   -303.8482  3p   -229.9835
       3d   -107.4044
```

The ground state in LAK, on a 5×5×2 mesh, where the highest filled level is at 0.1765 and the lowest empty one at 3.6593 eV. Its core levels, by atom, are:

```
       N       E                     dE             d eps       ncg     rms          rms(c)
DAV:   5     0.265076824145E+02   -0.59859E-06   -0.13581E-06   936   0.484E-03
   1 F= 0.26507682E+02 E0= 0.26507682E+02  d E =-.296257E-19

the core state eigenenergies are
   1-
   2-
   3-
   4-
   5-
   6-
   7-
   8-
   9-
  10-
  11-
  12-
  13-
  14-
  15-
  16-
  17-
  18-
  19-  1s  -1277.3131  2s    -81.6292  2p    -47.3170
  20-  1s  -1277.3131  2s    -81.6292  2p    -47.3170
  21-  1s  -1277.3131  2s    -81.6292  2p    -47.3170
  22-  1s  -1277.3131  2s    -81.6292  2p    -47.3170
  23-  1s  -1277.8473  2s    -82.0596  2p    -47.7448
  24-  1s  -1277.8473  2s    -82.0596  2p    -47.7448
  25-  1s -15123.6652  2s  -2038.1249  2p  -1812.6967  3s   -307.6066  3p   -233.5029
       3d   -110.3645
  26-  1s -15123.6652  2s  -2038.1249  2p  -1812.6967  3s   -307.6066  3p   -233.5029
       3d   -110.3645
  27-  1s -15123.7437  2s  -2038.2039  2p  -1812.7757  3s   -307.6863  3p   -233.5826
       3d   -110.4443
  28-  1s -15123.7437  2s  -2038.2039  2p  -1812.7757  3s   -307.6863  3p   -233.5826
       3d   -110.4443
  29-  1s -15123.7437  2s  -2038.2039  2p  -1812.7757  3s   -307.6863  3p   -233.5826
       3d   -110.4443
  30-  1s -15123.7437  2s  -2038.2039  2p  -1812.7757  3s   -307.6863  3p   -233.5826
       3d   -110.4443
```

A level's depth is the highest filled level less its own energy:

| Site | Shell | Depth in r²SCAN (eV) | Depth in LAK (eV) |
| --- | --- | --- | --- |
| Mg1 | 2p | 46.338 | 47.493 |
| Mg2 | 2p | 46.753 | 47.921 |
| Rb1 | 3d | 107.551 | 110.541 |
| Rb2 | 3d | 107.627 | 110.621 |

Its holes are made in a supercell of 90 atoms, in which a hole's images lie at least 10.1 Å away. The electron leaves the cell, whose charge a uniform background cancels.

The charge's images are screened by the electrons' permittivity, which r²SCAN gives, for independent particles and at zero frequency, as:

```
  frequency dependent      REAL DIELECTRIC FUNCTION (independent particle, no local field effects) density-density
     E(ev)        X           Y           Z          XY          YZ          ZX
  --------------------------------------------------------------------------------------------------------------
    0.000000    3.354354    3.354354    3.358318   -0.000000   -0.000000   -0.000000
```

With it, Ewald's sum for a point charge in this supercell gives 0.533 eV, which the images have taken off the hole's energy and is added back.

A hole in Mg1's 2p shell, on a 2×2×2 mesh. The settings with the hole are below, and then the last cycles without it and with it.

```
ENCUT = 450
LREAL = Auto
NBANDS = 122
ISMEAR = 0
SIGMA = 0.03
METAGGA = R2SCAN
ICORELEVEL = 2
CLNT = 2
CLN = 2
CLL = 1
CLZ = 1
NELECT = 216.0

       N       E                     dE             d eps       ncg     rms          rms(c)
DAV:   5    -0.540931552842E+03    0.20077E-03   -0.34587E-04   920   0.446E-02    0.748E-02
DAV:   6    -0.540931545795E+03    0.70475E-05   -0.13900E-04   656   0.389E-02
   1 F= -.54093155E+03 E0= -.54093155E+03  d E =-.977255E-16
the core state eigenenergies are
  55-  1s  -1277.7241  2s    -82.1329  2p    -48.2545

       N       E                     dE             d eps       ncg     rms          rms(c)
DAV:  16    -0.530591565322E+03    0.56243E-03   -0.53905E-04  1056   0.970E-02    0.102E-01
DAV:  17    -0.530591554027E+03    0.11295E-04   -0.84763E-04   960   0.660E-02
   1 F= -.53059155E+03 E0= -.53059155E+03  d E =-.298094E-13
```

VASP's list of core levels for the supercell without the hole has it at -48.2545 eV. So the hole adds (-530.592) − (-540.932) + (-48.255) + 0.533 = -37.381 eV to the level's depth.

A hole in Mg2's 2p shell, on a 2×2×2 mesh. The settings with the hole are below, and then the last cycles without it and with it.

```
ENCUT = 450
LREAL = Auto
NBANDS = 122
ISMEAR = 0
SIGMA = 0.03
METAGGA = R2SCAN
ICORELEVEL = 2
CLNT = 2
CLN = 2
CLL = 1
CLZ = 1
NELECT = 216.0

       N       E                     dE             d eps       ncg     rms          rms(c)
DAV:   5    -0.540930827744E+03    0.22462E-03   -0.32897E-04   944   0.440E-02    0.754E-02
DAV:   6    -0.540930814361E+03    0.13383E-04   -0.15652E-04   648   0.396E-02
   1 F= -.54093081E+03 E0= -.54093081E+03  d E =-.128074E-15
the core state eigenenergies are
  55-  1s  -1278.2549  2s    -82.5479  2p    -48.6692

       N       E                     dE             d eps       ncg     rms          rms(c)
DAV:  14    -0.530178677882E+03   -0.80158E-03   -0.14275E-03   956   0.918E-02    0.666E-01
DAV:  15    -0.530178670470E+03    0.74122E-05   -0.13447E-05   584   0.132E-02
   1 F= -.53017867E+03 E0= -.53017867E+03  d E =-.104551E-12
```

VASP's list of core levels for the supercell without the hole has it at -48.6692 eV. So the hole adds (-530.179) − (-540.931) + (-48.669) + 0.533 = -37.384 eV to the level's depth.

A hole in Rb1's 3d shell, on a 2×2×2 mesh. The settings with the hole are below, and then the last cycles without it and with it.

```
ENCUT = 450
LREAL = Auto
NBANDS = 123
ISMEAR = 0
SIGMA = 0.03
NELECT = 218.0
METAGGA = R2SCAN
ICORELEVEL = 2
CLNT = 3
CLN = 3
CLL = 2
CLZ = 1

       N       E                     dE             d eps       ncg     rms          rms(c)
DAV:  19    -0.543235695466E+03    0.74569E-03   -0.16324E-03  1152   0.109E-01    0.642E-01
DAV:  20    -0.543235736336E+03   -0.40870E-04   -0.35553E-04   864   0.448E-02
   1 F= -.54323574E+03 E0= -.54323574E+03  d E =-.228051E-22
the core state eigenenergies are
  73-  1s -15109.8316  2s  -2031.9074  2p  -1805.5953  3s   -305.7953  3p   -231.9306
       3d   -109.3513

       N       E                     dE             d eps       ncg     rms          rms(c)
DAV:  19    -0.644544995241E+03   -0.24089E-04   -0.93586E-04  1080   0.876E-02    0.938E-02
DAV:  20    -0.644545002407E+03   -0.71656E-05   -0.95299E-05   664   0.260E-02
   1 F= -.64454500E+03 E0= -.64454500E+03  d E =-.474931E-12
```

VASP's list of core levels for the supercell without the hole has it at -109.3513 eV. So the hole adds (-644.545) − (-543.236) + (-109.351) + 0.533 = -210.127 eV to the level's depth.

A hole in Rb2's 3d shell, on a 2×2×2 mesh. The settings with the hole are below, and then the last cycles without it and with it.

```
ENCUT = 450
LREAL = Auto
NBANDS = 123
ISMEAR = 0
SIGMA = 0.03
NELECT = 218.0
METAGGA = R2SCAN
ICORELEVEL = 2
CLNT = 3
CLN = 3
CLL = 2
CLZ = 1

       N       E                     dE             d eps       ncg     rms          rms(c)
DAV:   6    -0.543232642085E+03   -0.12572E-03   -0.80357E-04  1208   0.734E-02    0.709E-01
DAV:   7    -0.543232638751E+03    0.33347E-05   -0.66616E-05   688   0.373E-02
   1 F= -.54323264E+03 E0= -.54323264E+03  d E =-.779309E-21
the core state eigenenergies are
  73-  1s -15109.9020  2s  -2031.9781  2p  -1805.6659  3s   -305.8657  3p   -232.0010
       3d   -109.4217

       N       E                     dE             d eps       ncg     rms          rms(c)
DAV:  15    -0.644471275524E+03   -0.87212E-04   -0.34614E-03  1192   0.144E-01    0.569E-01
DAV:  16    -0.644471294834E+03   -0.19310E-04   -0.26752E-04   888   0.400E-02
   1 F= -.64447129E+03 E0= -.64447129E+03  d E =-.368310E-19
```

VASP's list of core levels for the supercell without the hole has it at -109.4217 eV. So the hole adds (-644.471) − (-543.233) + (-109.422) + 0.533 = -210.127 eV to the level's depth.

| Site | Depth (eV) | Hole taken from | What it adds (eV) | Sum (eV) |
| --- | --- | --- | --- | --- |
| Mg1 | 46.338 | Mg1 | -37.381 | 8.957 |
| Mg2 | 46.753 | Mg2 | -37.384 | 9.369 |
| Rb1 | 107.551 | Rb1 | -210.127 | -102.576 |
| Rb2 | 107.627 | Rb2 | -210.127 | -102.500 |

### H2, a competing phase

None of its elements has a core line that is calculated here.

### MgAu, a competing phase

Within 0.02 Å its space group is Pm-3m, and its cell of 2 atoms has these vectors in Å, which fix x, y and z: a₁ = (3.2478, 0.0000, 0.0000); a₂ = (0.0000, 3.2478, 0.0000); a₃ = (0.0000, 0.0000, 3.2478). Each atom's number in VASP's tables for this cell (a supercell has its own), its site and its fractional coordinates are:

```
  1 Mg1   0.00000 0.00000 0.00000
  2 Au1   0.50000 0.50000 0.50000
```

(This table is printed above, under “Field gradients at the nuclei of KRb4Mg9Au4H27, polymorph F1”.)

The ground state in r²SCAN, on a 10×10×10 mesh, where the Fermi level is at 6.6334 eV. Its core levels, by atom, are:

```
       N       E                     dE             d eps       ncg     rms          rms(c)
DAV:   7    -0.552847301077E+02    0.16634E-06   -0.50317E-08  2168   0.323E-03
   1 F= -.55284730E+02 E0= -.55283312E+02  d E =-.283611E-02

the core state eigenenergies are
   1-  1s  -1271.2201  2s    -75.7041  2p    -41.8261
   2-  1s -80954.7733  2s -14320.8625  2p -12387.6791  3s  -3394.7418  3p  -2832.4434
       3d  -2233.6979  4s   -743.1576  4p   -557.7262  4d   -334.8348  4f    -87.0724
```

The ground state in LAK, on a 10×10×10 mesh, where the Fermi level is at 6.8535 eV. Its core levels, by atom, are:

```
       N       E                     dE             d eps       ncg     rms          rms(c)
DAV:   8     0.545825952475E+02   -0.37786E-07   -0.16587E-07  2520   0.341E-03
   1 F= 0.54582595E+02 E0= 0.54583956E+02  d E =-.272134E-02

the core state eigenenergies are
   1-  1s  -1272.8826  2s    -77.2967  2p    -42.9866
   2-  1s -80988.7216  2s -14342.2807  2p -12411.1796  3s  -3404.2635  3p  -2842.5121
       3d  -2245.0908  4s   -747.6225  4p   -562.1337  4d   -339.2864  4f    -90.8786
```

A level's depth is the Fermi level less its own energy:

| Site | Shell | Depth in r²SCAN (eV) | Depth in LAK (eV) |
| --- | --- | --- | --- |
| Mg1 | 2p | 48.459 | 49.840 |
| Au1 | 4f | 93.706 | 97.732 |

Its holes are made in a supercell of 32 atoms, in which a hole's images lie at least 9.2 Å away. It has no gap, so the electron stays in the cell, at the Fermi level.

A hole in Mg1's 2p shell, on a 4×5×4 mesh. The settings with the hole are below, and then the last cycles without it and with it.

```
ENCUT = 450
LREAL = Auto
NBANDS = 119
ISMEAR = 0
SIGMA = 0.1
METAGGA = R2SCAN
ICORELEVEL = 2
CLNT = 1
CLN = 2
CLL = 1
CLZ = 1
NELECT = 209.0

       N       E                     dE             d eps       ncg     rms          rms(c)
DAV:   5    -0.895843639530E+03    0.29055E-03   -0.17368E-03  6855   0.141E-01    0.292E-02
DAV:   6    -0.895843661020E+03   -0.21490E-04   -0.46678E-05  4237   0.230E-02
   1 F= -.89584366E+03 E0= -.89582234E+03  d E =-.426502E-01
the core state eigenenergies are
   1-  1s  -1270.8594  2s    -75.3492  2p    -41.4713

       N       E                     dE             d eps       ncg     rms          rms(c)
DAV:  10    -0.886132308840E+03   -0.35323E-04   -0.40397E-05  4298   0.315E-02    0.130E-02
DAV:  11    -0.886132312786E+03   -0.39456E-05   -0.15308E-05  3608   0.123E-02
   1 F= -.88613231E+03 E0= -.88611206E+03  d E =-.405154E-01
```

VASP's list of core levels for the supercell without the hole has it at -41.4713 eV, and that run has its Fermi level at 6.8897 eV. So the hole adds (-886.112) − (-895.822) + (-41.471) − (6.890) = -38.651 eV to the level's depth.

A hole in Au1's 4f shell, on a 4×5×4 mesh. The settings with the hole are below, and then the last cycles without it and with it.

```
ENCUT = 450
LREAL = Auto
NBANDS = 123
ISMEAR = 0
SIGMA = 0.1
NELECT = 217.0
METAGGA = R2SCAN
ICORELEVEL = 2
CLNT = 2
CLN = 4
CLL = 3
CLZ = 1

       N       E                     dE             d eps       ncg     rms          rms(c)
DAV:   7    -0.895109239875E+03   -0.46001E-04   -0.46300E-04  9259   0.128E-01    0.273E-02
DAV:   8    -0.895109219976E+03    0.19899E-04   -0.55884E-05  4440   0.161E-01
   1 F= -.89510922E+03 E0= -.89508791E+03  d E =-.426209E-01
the core state eigenenergies are
  17-  1s -80954.4813  2s -14320.5709  2p -12387.3875  3s  -3394.4484  3p  -2832.1500
       3d  -2233.4049  4s   -742.8611  4p   -557.4293  4d   -334.5375  4f    -86.7743

       N       E                     dE             d eps       ncg     rms          rms(c)
DAV:   9    -0.125915454236E+04    0.24192E-04   -0.45188E-04  7447   0.793E-02    0.282E-01
DAV:  10    -0.125915454999E+04   -0.76260E-05   -0.96426E-05  5572   0.428E-02
   1 F= -.12591545E+04 E0= -.12591319E+04  d E =-.453356E-01
```

VASP's list of core levels for the supercell without the hole has it at -86.7743 eV, and that run has its Fermi level at 6.8691 eV. So the hole adds (-1259.132) − (-895.088) + (-86.774) − (6.869) = -457.687 eV to the level's depth.

| Site | Depth (eV) | Hole taken from | What it adds (eV) | Sum (eV) |
| --- | --- | --- | --- | --- |
| Mg1 | 48.459 | Mg1 | -38.651 | 9.809 |
| Au1 | 93.706 | Au1 | -457.687 | -363.982 |

### KMgH3, a competing phase

Within 0.02 Å its space group is Pm-3m, and its cell of 5 atoms has these vectors in Å, which fix x, y and z: a₁ = (3.9722, 0.0000, 0.0000); a₂ = (0.0000, 3.9722, 0.0000); a₃ = (0.0000, 0.0000, 3.9722). Each atom's number in VASP's tables for this cell (a supercell has its own), its site and its fractional coordinates are:

```
  1 H1    0.00000 0.50000 0.00000
  2 H1    0.00000 0.00000 0.50000
  3 H1    0.50000 0.00000 0.00000
  4 Mg1   0.00000 0.00000 0.00000
  5 K1    0.50000 0.50000 0.50000
```

(This table is printed above, under “NMR shieldings of KRb4Mg9Au4H27, polymorph F1”.)

The ground state in r²SCAN, on a 6×6×6 mesh, where the highest filled level is at 0.9069 and the lowest empty one at 4.1216 eV. Its core levels, by atom, are:

```
       N       E                     dE             d eps       ncg     rms          rms(c)
DAV:   6    -0.247701101522E+02   -0.15541E-06   -0.12734E-06   800   0.873E-03
   1 F= -.24770110E+02 E0= -.24770110E+02  d E =-.963446E-11

the core state eigenenergies are
   1-
   2-
   3-
   4-  1s  -1275.1159  2s    -79.4944  2p    -45.6160
   5-  1s  -3553.0257  2s   -357.5334  2p   -284.4868
```

The ground state in LAK, on a 6×6×6 mesh, where the highest filled level is at 0.8492 and the lowest empty one at 4.2423 eV. Its core levels, by atom, are:

```
       N       E                     dE             d eps       ncg     rms          rms(c)
DAV:   6    -0.133761370302E+02   -0.88429E-06   -0.38424E-06   976   0.166E-02
   1 F= -.13376137E+02 E0= -.13376137E+02  d E =-.104177E-13

the core state eigenenergies are
   1-
   2-
   3-
   4-  1s  -1276.8524  2s    -81.1403  2p    -46.8274
   5-  1s  -3559.0934  2s   -360.5576  2p   -287.5533
```

A level's depth is the highest filled level less its own energy:

| Site | Shell | Depth in r²SCAN (eV) | Depth in LAK (eV) |
| --- | --- | --- | --- |
| Mg1 | 2p | 46.523 | 47.677 |
| K1 | 2p | 285.394 | 288.402 |

Its holes are made in a supercell of 45 atoms, in which a hole's images lie at least 8.9 Å away. The electron leaves the cell, whose charge a uniform background cancels.

The charge's images are screened by the electrons' permittivity, which r²SCAN gives, for independent particles and at zero frequency, as:

```
  frequency dependent      REAL DIELECTRIC FUNCTION (independent particle, no local field effects) density-density
     E(ev)        X           Y           Z          XY          YZ          ZX
  --------------------------------------------------------------------------------------------------------------
    0.000000    3.285946    3.285946    3.285946    0.000000    0.000000    0.000000
```

With it, Ewald's sum for a point charge in this supercell gives 0.764 eV, which the images have taken off the hole's energy and is added back.

A hole in Mg1's 2p shell, on a 2×2×2 mesh. The settings with the hole are below, and then the last cycles without it and with it.

```
ENCUT = 450
LREAL = Auto
NBANDS = 62
ISMEAR = 0
SIGMA = 0.03
METAGGA = R2SCAN
ICORELEVEL = 2
CLNT = 2
CLN = 2
CLL = 1
CLZ = 1
NELECT = 108.0

       N       E                     dE             d eps       ncg     rms          rms(c)
DAV:   5    -0.200210533266E+03    0.38046E-03   -0.46673E-04   488   0.676E-02    0.135E-02
DAV:   6    -0.200210552017E+03   -0.18751E-04   -0.15098E-05   336   0.199E-02
   1 F= -.20021055E+03 E0= -.20021055E+03  d E =-.379840E-12
the core state eigenenergies are
  28-  1s  -1277.6927  2s    -82.0727  2p    -48.1943

       N       E                     dE             d eps       ncg     rms          rms(c)
DAV:   9    -0.190128870395E+03   -0.12666E-03   -0.14835E-03   504   0.124E-01    0.444E-02
DAV:  10    -0.190128839362E+03    0.31033E-04   -0.32872E-05   408   0.335E-02
   1 F= -.19012884E+03 E0= -.19012884E+03  d E =-.629853E-17
```

VASP's list of core levels for the supercell without the hole has it at -48.1943 eV. So the hole adds (-190.129) − (-200.211) + (-48.194) + 0.764 = -37.348 eV to the level's depth.

A hole in K1's 2p shell, on a 2×2×2 mesh. The settings with the hole are below, and then the last cycles without it and with it.

```
ENCUT = 450
LREAL = Auto
NBANDS = 63
ISMEAR = 0
SIGMA = 0.03
NELECT = 110.0
METAGGA = R2SCAN
ICORELEVEL = 2
CLNT = 3
CLN = 2
CLL = 1
CLZ = 1

       N       E                     dE             d eps       ncg     rms          rms(c)
DAV:   6    -0.202738789812E+03   -0.68037E-04   -0.57667E-05   352   0.496E-02    0.313E-02
DAV:   7    -0.202738774612E+03    0.15200E-04   -0.39346E-05   336   0.381E-02
   1 F= -.20273877E+03 E0= -.20273877E+03  d E =-.175355E-23
the core state eigenenergies are
  37-  1s  -3555.2964  2s   -359.8116  2p   -286.7643

       N       E                     dE             d eps       ncg     rms          rms(c)
DAV:  12    -0.339674496404E+03   -0.22321E-03   -0.37144E-03   688   0.194E-01    0.108E+00
DAV:  13    -0.339674538996E+03   -0.42592E-04   -0.10271E-04   480   0.438E-02
   1 F= -.33967454E+03 E0= -.33967454E+03  d E =-.879184E-32
```

VASP's list of core levels for the supercell without the hole has it at -286.7643 eV. So the hole adds (-339.675) − (-202.739) + (-286.764) + 0.764 = -422.936 eV to the level's depth.

| Site | Depth (eV) | Hole taken from | What it adds (eV) | Sum (eV) |
| --- | --- | --- | --- | --- |
| Mg1 | 46.523 | Mg1 | -37.348 | 9.174 |
| K1 | 285.394 | K1 | -422.936 | -137.542 |

### Shifts

The mean of Mg's sums in RbMgH3, weighted by atoms, is 9.094 eV. So Mg1's line lies at 9.463 − (9.094) = +0.37 eV from it. The column without the hole is the same difference of the depths alone, and the error bar is how much that changes in LAK.

| Element | Reference | Mean of its sums (eV) |
| --- | --- | --- |
| Mg | RbMgH3 | 9.094 |
| K | KMgH3 | -137.542 |
| Rb | RbMgH3 | -102.525 |
| Au | MgAu | -363.982 |

| Line | Phase | Site | Atoms | Reference | Shift (eV) | That shell's level, without the hole (eV) | Own hole |
| --- | --- | --- | --- | --- | --- | --- | --- |
| Mg 2p | F1-1 | Mg1 | 1 | RbMgH3 | +0.37 ± 0.12 | +0.35 | yes |
| Mg 2p | F1-1 | Mg2 | 1 | RbMgH3 | +0.43 ± 0.12 | +0.38 | yes |
| Mg 2p | F1-1 | Mg3 | 1 | RbMgH3 | +0.32 ± 0.12 | +0.32 | yes |
| Mg 2p | F1-1 | Mg4 | 1 | RbMgH3 | +0.29 ± 0.12 | +0.27 | yes |
| Mg 2p | F1-1 | Mg5 | 1 | RbMgH3 | +0.35 ± 0.13 | +0.31 | yes |
| Mg 2p | F1-1 | Mg6 | 1 | RbMgH3 | +0.43 ± 0.13 | +0.39 | no |
| Mg 2p | F1-1 | Mg7 | 1 | RbMgH3 | +0.92 ± 0.16 | +0.94 | yes |
| Mg 2p | F1-1 | Mg8 | 1 | RbMgH3 | +1.05 ± 0.15 | +1.09 | yes |
| Mg 2p | F1-1 | Mg9 | 1 | RbMgH3 | +1.12 ± 0.16 | +1.08 | yes |
| Mg 2p | F1-2 | Mg1 | 1 | RbMgH3 | +0.38 ± 0.12 | +0.37 | yes |
| Mg 2p | F1-2 | Mg2 | 1 | RbMgH3 | +0.44 ± 0.12 | +0.41 | no |
| Mg 2p | F1-2 | Mg3 | 1 | RbMgH3 | +0.34 ± 0.11 | +0.35 | yes |
| Mg 2p | F1-2 | Mg4 | 1 | RbMgH3 | +0.29 ± 0.11 | +0.27 | yes |
| Mg 2p | F1-2 | Mg5 | 1 | RbMgH3 | +0.40 ± 0.13 | +0.36 | no |
| Mg 2p | F1-2 | Mg6 | 1 | RbMgH3 | +0.45 ± 0.12 | +0.42 | yes |
| Mg 2p | F1-2 | Mg7 | 1 | RbMgH3 | +0.96 ± 0.16 | +0.98 | yes |
| Mg 2p | F1-2 | Mg8 | 1 | RbMgH3 | +1.05 ± 0.15 | +1.10 | yes |
| Mg 2p | F1-2 | Mg9 | 1 | RbMgH3 | +1.15 ± 0.16 | +1.11 | yes |
| Mg 2p | RbMgH3 | Mg1 | 4 | RbMgH3 | -0.14 ± <0.01 | -0.14 | yes |
| Mg 2p | RbMgH3 | Mg2 | 2 | RbMgH3 | +0.27 ± 0.01 | +0.28 | yes |
| Mg 2p | MgAu | Mg1 | 1 | RbMgH3 | +0.71 ± 0.22 | +1.98 | yes |
| Mg 2p | KMgH3 | Mg1 | 1 | RbMgH3 | +0.08 ± 0.01 | +0.05 | yes |
| K 2p | F1-1 | K1 | 1 | KMgH3 | +0.77 ± 0.14 | +0.74 | yes |
| K 2p | F1-2 | K1 | 1 | KMgH3 | +0.72 ± 0.14 | +0.65 | yes |
| Rb 3d | F1-1 | Rb1 | 1 | RbMgH3 | +1.35 ± 0.17 | +1.22 | yes |
| Rb 3d | F1-1 | Rb2 | 1 | RbMgH3 | +0.71 ± 0.17 | +0.69 | yes |
| Rb 3d | F1-1 | Rb3 | 1 | RbMgH3 | +0.73 ± 0.16 | +0.73 | yes |
| Rb 3d | F1-1 | Rb4 | 1 | RbMgH3 | +1.03 ± 0.15 | +0.88 | yes |
| Rb 3d | F1-2 | Rb1 | 1 | RbMgH3 | +1.44 ± 0.17 | +1.30 | yes |
| Rb 3d | F1-2 | Rb2 | 1 | RbMgH3 | +0.78 ± 0.15 | +0.81 | yes |
| Rb 3d | F1-2 | Rb3 | 1 | RbMgH3 | +0.79 ± 0.16 | +0.78 | yes |
| Rb 3d | F1-2 | Rb4 | 1 | RbMgH3 | +1.05 ± 0.15 | +0.91 | yes |
| Rb 3d | RbMgH3 | Rb1 | 2 | RbMgH3 | -0.05 ± <0.01 | -0.05 | yes |
| Rb 3d | RbMgH3 | Rb2 | 4 | RbMgH3 | +0.03 ± <0.01 | +0.03 | yes |
| Au 4f | F1-1 | Au1 | 1 | MgAu | -0.50 ± 0.01 | -2.01 | yes |
| Au 4f | F1-1 | Au2 | 1 | MgAu | -0.40 ± 0.03 | -1.65 | yes |
| Au 4f | F1-1 | Au3 | 1 | MgAu | -0.48 ± 0.02 | -2.00 | no |
| Au 4f | F1-1 | Au4 | 1 | MgAu | -0.40 ± 0.01 | -1.92 | no |
| Au 4f | F1-2 | Au1 | 1 | MgAu | -0.50 ± 0.03 | -1.99 | yes |
| Au 4f | F1-2 | Au2 | 1 | MgAu | -0.42 ± 0.03 | -1.65 | yes |
| Au 4f | F1-2 | Au3 | 1 | MgAu | -0.49 ± 0.03 | -1.97 | no |
| Au 4f | F1-2 | Au4 | 1 | MgAu | -0.46 ± 0.03 | -1.88 | yes |

The spacing of two elements' lines needs no valence top, and no correction for images while both holes stay compact, so its change from a competing phase is the surer mark. Its error bar is how much the same change, taken from the depths alone, differs in LAK.

| Lines | Phase | Competing phase | Difference of the mean sums (eV) | The same in the competing phase (eV) | Change (eV) |
| --- | --- | --- | --- | --- | --- |
| K 2p − Mg 2p | F1-1 | KMgH3 | -146.457 | -146.717 | +0.26 ± <0.01 |
| K 2p − Mg 2p | F1-2 | KMgH3 | -146.520 | -146.717 | +0.20 ± <0.01 |
| Rb 3d − Mg 2p | F1-1 | RbMgH3 | -111.252 | -111.619 | +0.37 ± 0.03 |
| Rb 3d − Mg 2p | F1-2 | RbMgH3 | -111.212 | -111.619 | +0.41 ± 0.02 |
| Au 4f − Mg 2p | F1-1 | MgAu | -374.109 | -373.790 | -0.32 ± 0.07 |
| Au 4f − Mg 2p | F1-2 | MgAu | -374.149 | -373.790 | -0.36 ± 0.06 |

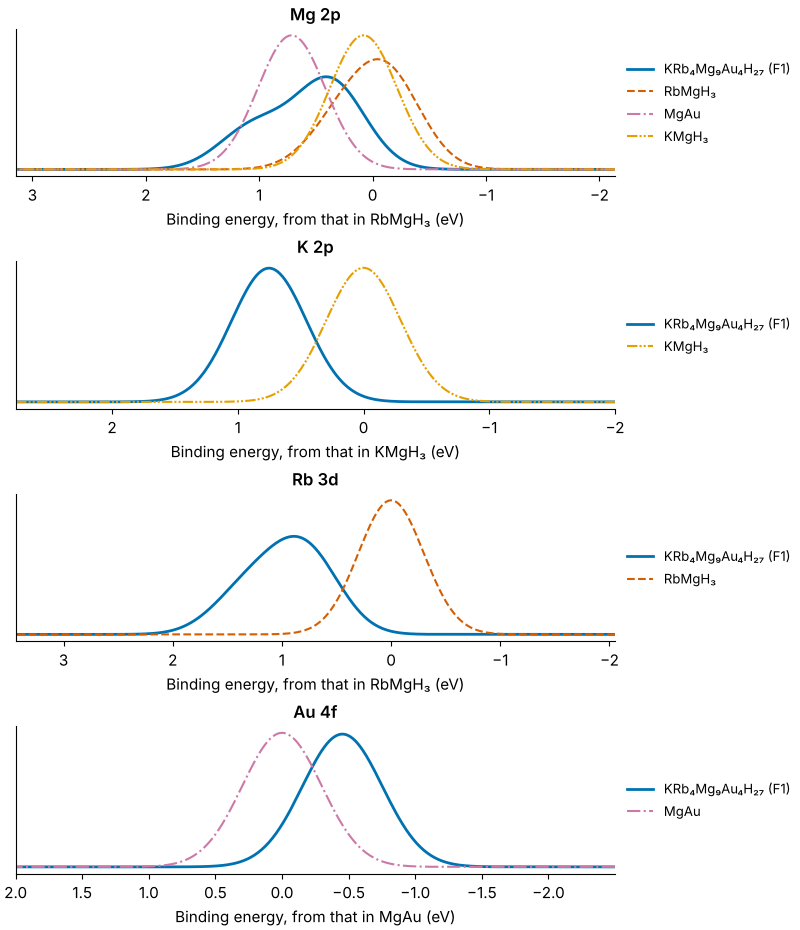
The core-level photoemission lines of KRb4Mg9Au4H27 (F1) and of its competing phases, with a core hole, in r²SCAN. Each crystal's energies are counted from its own valence top, or Fermi level if it has no gap, so unless both are metals, an offset between two crystals' lines includes the difference between those zeros. Each panel's zero is the mean line of the phase that its axis names. Lines are drawn 0.7 eV wide, without spin–orbit partners or satellites.

### Wall times

Each is the whole time from the start to the converged result. Like runs can differ several times over from one machine to another.

```
VASP, r²SCAN, core levels, KRb4Mg9Au4H27 (F1-1), 45 atoms, 500 eV, 3×3×3 k-points: 13.0 min on 16 virtual CPU cores (AMD EPYC)
VASP, LAK, core levels, KRb4Mg9Au4H27 (F1-1), 45 atoms, 500 eV, 3×3×3 k-points: 35.1 min on 16 virtual CPU cores (AMD EPYC)
VASP, r²SCAN, permittivity, KRb4Mg9Au4H27 (F1-1), 45 atoms, 450 eV, 4×3×4 k-points: 18.6 min on 16 virtual CPU cores (AMD EPYC)
VASP, r²SCAN, ground state and a hole in Mg1's 2p, KRb4Mg9Au4H27 (F1-1), 45 atoms, 450 eV, 2×2×2 k-points: 3.7 min on 16 virtual CPU cores (Intel(R) Xeon(R) Processor @ 2.80GHz)
VASP, r²SCAN, ground state and a hole in Mg2's 2p, KRb4Mg9Au4H27 (F1-1), 45 atoms, 450 eV, 2×2×2 k-points: 3.2 min on 16 virtual CPU cores (AMD EPYC)
VASP, r²SCAN, ground state and a hole in Mg3's 2p, KRb4Mg9Au4H27 (F1-1), 45 atoms, 450 eV, 2×2×2 k-points: 3.2 min on 16 virtual CPU cores (AMD EPYC)
VASP, r²SCAN, ground state and a hole in Mg4's 2p, KRb4Mg9Au4H27 (F1-1), 45 atoms, 450 eV, 2×2×2 k-points: 2.5 min on 16 virtual CPU cores (Intel(R) Xeon(R) Processor)
VASP, r²SCAN, ground state and a hole in Mg5's 2p, KRb4Mg9Au4H27 (F1-1), 45 atoms, 450 eV, 2×2×2 k-points: 3.8 min on 16 virtual CPU cores (AMD EPYC)
VASP, r²SCAN, ground state and a hole in Mg7's 2p, KRb4Mg9Au4H27 (F1-1), 45 atoms, 450 eV, 2×2×2 k-points: 2.5 min on 16 virtual CPU cores (AMD EPYC)
VASP, r²SCAN, ground state and a hole in Mg8's 2p, KRb4Mg9Au4H27 (F1-1), 45 atoms, 450 eV, 2×2×2 k-points: 2.8 min on 16 virtual CPU cores (AMD EPYC)
VASP, r²SCAN, ground state and a hole in Mg9's 2p, KRb4Mg9Au4H27 (F1-1), 45 atoms, 450 eV, 2×2×2 k-points: 2.5 min on 16 virtual CPU cores (AMD EPYC)
VASP, r²SCAN, ground state and a hole in K1's 2p, KRb4Mg9Au4H27 (F1-1), 45 atoms, 450 eV, 2×2×2 k-points: 2.6 min on 16 virtual CPU cores (AMD EPYC)
VASP, r²SCAN, ground state and a hole in Rb1's 3d, KRb4Mg9Au4H27 (F1-1), 45 atoms, 450 eV, 2×2×2 k-points: 2.7 min on 16 virtual CPU cores (AMD EPYC)
VASP, r²SCAN, ground state and a hole in Rb2's 3d, KRb4Mg9Au4H27 (F1-1), 45 atoms, 450 eV, 2×2×2 k-points: 3.7 min on 16 virtual CPU cores (AMD EPYC)
VASP, r²SCAN, ground state and a hole in Rb3's 3d, KRb4Mg9Au4H27 (F1-1), 45 atoms, 450 eV, 2×2×2 k-points: 1.9 min on 16 virtual CPU cores (Intel(R) Xeon(R) Processor)
VASP, r²SCAN, ground state and a hole in Rb4's 3d, KRb4Mg9Au4H27 (F1-1), 45 atoms, 450 eV, 2×2×2 k-points: 2.6 min on 16 virtual CPU cores (Intel(R) Xeon(R) Processor)
VASP, r²SCAN, ground state and a hole in Au1's 4f, KRb4Mg9Au4H27 (F1-1), 45 atoms, 450 eV, 2×2×2 k-points: 2.0 min on 16 virtual CPU cores (Intel(R) Xeon(R) Processor)
VASP, r²SCAN, ground state and a hole in Au2's 4f, KRb4Mg9Au4H27 (F1-1), 45 atoms, 450 eV, 2×2×2 k-points: 2.2 min on 16 virtual CPU cores (AMD EPYC)
VASP, r²SCAN, core levels, KRb4Mg9Au4H27 (F1-2), 45 atoms, 500 eV, 3×3×3 k-points: 21.1 min on 16 virtual CPU cores (AMD EPYC)
VASP, LAK, core levels, KRb4Mg9Au4H27 (F1-2), 45 atoms, 500 eV, 3×3×3 k-points: 17.2 min on 16 virtual CPU cores (Intel(R) Xeon(R) Processor)
VASP, r²SCAN, permittivity, KRb4Mg9Au4H27 (F1-2), 45 atoms, 450 eV, 4×3×4 k-points: 20.0 min on 16 virtual CPU cores (AMD EPYC)
VASP, r²SCAN, ground state and a hole in Mg1's 2p, KRb4Mg9Au4H27 (F1-2), 45 atoms, 450 eV, 2×2×2 k-points: 4.9 min on 16 virtual CPU cores (Intel(R) Xeon(R) Processor)
VASP, r²SCAN, ground state and a hole in Mg3's 2p, KRb4Mg9Au4H27 (F1-2), 45 atoms, 450 eV, 2×2×2 k-points: 4.7 min on 16 virtual CPU cores (AMD EPYC)
VASP, r²SCAN, ground state and a hole in Mg4's 2p, KRb4Mg9Au4H27 (F1-2), 45 atoms, 450 eV, 2×2×2 k-points: 2.9 min on 16 virtual CPU cores (Intel(R) Xeon(R) Processor)
VASP, r²SCAN, ground state and a hole in Mg6's 2p, KRb4Mg9Au4H27 (F1-2), 45 atoms, 450 eV, 2×2×2 k-points: 3.0 min on 16 virtual CPU cores (AMD EPYC)
VASP, r²SCAN, ground state and a hole in Mg7's 2p, KRb4Mg9Au4H27 (F1-2), 45 atoms, 450 eV, 2×2×2 k-points: 2.5 min on 16 virtual CPU cores (AMD EPYC)
VASP, r²SCAN, ground state and a hole in Mg8's 2p, KRb4Mg9Au4H27 (F1-2), 45 atoms, 450 eV, 2×2×2 k-points: 2.0 min on 16 virtual CPU cores (AMD EPYC)
VASP, r²SCAN, ground state and a hole in Mg9's 2p, KRb4Mg9Au4H27 (F1-2), 45 atoms, 450 eV, 2×2×2 k-points: 3.6 min on 16 virtual CPU cores (Intel(R) Xeon(R) Processor @ 2.80GHz)
VASP, r²SCAN, ground state and a hole in K1's 2p, KRb4Mg9Au4H27 (F1-2), 45 atoms, 450 eV, 2×2×2 k-points: 3.5 min on 16 virtual CPU cores (Intel(R) Xeon(R) Processor @ 2.80GHz)
VASP, r²SCAN, ground state and a hole in Rb1's 3d, KRb4Mg9Au4H27 (F1-2), 45 atoms, 450 eV, 2×2×2 k-points: 1.8 min on 16 virtual CPU cores (AMD EPYC)
VASP, r²SCAN, ground state and a hole in Rb2's 3d, KRb4Mg9Au4H27 (F1-2), 45 atoms, 450 eV, 2×2×2 k-points: 3.2 min on 16 virtual CPU cores (AMD EPYC)
VASP, r²SCAN, ground state and a hole in Rb3's 3d, KRb4Mg9Au4H27 (F1-2), 45 atoms, 450 eV, 2×2×2 k-points: 7.3 min on 16 virtual CPU cores (Intel(R) Xeon(R) Processor)
VASP, r²SCAN, ground state and a hole in Rb4's 3d, KRb4Mg9Au4H27 (F1-2), 45 atoms, 450 eV, 2×2×2 k-points: 3.6 min on 16 virtual CPU cores (AMD EPYC)
VASP, r²SCAN, ground state and a hole in Au1's 4f, KRb4Mg9Au4H27 (F1-2), 45 atoms, 450 eV, 2×2×2 k-points: 2.9 min on 16 virtual CPU cores (AMD EPYC)
VASP, r²SCAN, ground state and a hole in Au2's 4f, KRb4Mg9Au4H27 (F1-2), 45 atoms, 450 eV, 2×2×2 k-points: 3.1 min on 16 virtual CPU cores (AMD EPYC)
VASP, r²SCAN, ground state and a hole in Au4's 4f, KRb4Mg9Au4H27 (F1-2), 45 atoms, 450 eV, 2×2×2 k-points: 2.6 min on 16 virtual CPU cores (AMD EPYC)
VASP, r²SCAN, core levels, RbMgH3, 30 atoms, 500 eV, 5×5×2 k-points: 1.4 min on 16 virtual CPU cores (Intel(R) Xeon(R) Processor)
VASP, LAK, core levels, RbMgH3, 30 atoms, 500 eV, 5×5×2 k-points: 9.7 min on 16 virtual CPU cores (AMD EPYC)
VASP, r²SCAN, permittivity, RbMgH3, 30 atoms, 450 eV, 4×4×2 k-points: 2.5 min on 16 virtual CPU cores (AMD EPYC)
VASP, r²SCAN, ground state and a hole in Mg1's 2p, RbMgH3, 90 atoms, 450 eV, 2×2×2 k-points: 4.7 min on 16 virtual CPU cores (AMD EPYC)
VASP, r²SCAN, ground state and a hole in Mg2's 2p, RbMgH3, 90 atoms, 450 eV, 2×2×2 k-points: 4.5 min on 16 virtual CPU cores (Intel(R) Xeon(R) Processor)
VASP, r²SCAN, ground state and a hole in Rb1's 3d, RbMgH3, 90 atoms, 450 eV, 2×2×2 k-points: 11.6 min on 16 virtual CPU cores (AMD EPYC)
VASP, r²SCAN, ground state and a hole in Rb2's 3d, RbMgH3, 90 atoms, 450 eV, 2×2×2 k-points: 10.8 min on 16 virtual CPU cores (Intel(R) Xeon(R) Processor)
VASP, r²SCAN, core levels, MgAu, 2 atoms, 500 eV, 10×10×10 k-points: 0.63 min on 16 virtual CPU cores (Intel(R) Xeon(R) Processor)
VASP, LAK, core levels, MgAu, 2 atoms, 500 eV, 10×10×10 k-points: 0.28 min on 16 virtual CPU cores (AMD EPYC)
VASP, r²SCAN, ground state and a hole in Mg1's 2p, MgAu, 32 atoms, 450 eV, 4×5×4 k-points: 8.2 min on 16 virtual CPU cores (AMD EPYC)
VASP, r²SCAN, ground state and a hole in Au1's 4f, MgAu, 32 atoms, 450 eV, 4×5×4 k-points: 9.6 min on 16 virtual CPU cores (AMD EPYC)
VASP, r²SCAN, core levels, KMgH3, 5 atoms, 500 eV, 6×6×6 k-points: 0.18 min on 16 virtual CPU cores (AMD EPYC)
VASP, LAK, core levels, KMgH3, 5 atoms, 500 eV, 6×6×6 k-points: 0.35 min on 16 virtual CPU cores (Intel(R) Xeon(R) Processor @ 2.80GHz)
VASP, r²SCAN, permittivity, KMgH3, 5 atoms, 450 eV, 5×5×5 k-points: 0.48 min on 16 virtual CPU cores (AMD EPYC)
VASP, r²SCAN, ground state and a hole in Mg1's 2p, KMgH3, 45 atoms, 450 eV, 2×2×2 k-points: 1.2 min on 16 virtual CPU cores (Intel(R) Xeon(R) Processor)
VASP, r²SCAN, ground state and a hole in K1's 2p, KMgH3, 45 atoms, 450 eV, 2×2×2 k-points: 1.1 min on 16 virtual CPU cores (Intel(R) Xeon(R) Processor)
```

## Valence photoemission of KRb4Mg9Au4H27, polymorph F1

An X-ray ejects a valence electron from close to a nucleus, where its orbital is much as in the free atom. So the spectrum is the density of filled states, with each element's s, p, d and f parts weighted by that atomic shell's cross-section: I(E) = Σ (σ/s) × D(E), with s the share that is explained below. The weights fall at different rates as the photons harden, so two photon energies tell the orbitals apart.

The states are from r²SCAN, at a cutoff of 500 eV, on the structure that r²SCAN+rVV10 relaxed, and are repeated in LAK, a meta-GGA of another design, for an error bar. Their energies are Kohn–Sham levels, which put localised bands at too small a binding energy. Spin–orbit splitting, satellites, lifetimes and the angle of emission are left out. Spectra are broadened to 0.6 eV at half height.

A cross-section is for a whole electron, while D(E) counts only the part of each state that lies inside the atoms' spheres. So each cross-section is divided by the share of the free atom's orbital that lies inside the same sphere. That is rough where the share is small, as for a cation's empty outer shells.

Nothing bound by more than 34 eV is shown.

Orderings of polymorph F1: F1-1, P1, 45 atoms, standing for orderings with 59% of the polymorph's weight at 300 K; F1-2, P1, 45 atoms, standing for orderings with 33% of the polymorph's weight at 300 K. Taken as metals: MgAu.

For reference, RbMgH3, H2, MgAu and KMgH3 are relaxed in the same way and put through the same calculation. They made up the lowest mixture of competing phases at 0 K in the learned potential of the structure search. DFT may favour another mixture, so a sample that split could hold other phases, with other spectra.

The cross-sections are calculated for free atoms in their ground configurations, in the Hartree–Fock–Slater model, without relativity. For each electron of a shell l they are σ = (4π²αω/3)[l R(l − 1)² + (l + 1) R(l + 1)²]/(2l + 1), with R the radial dipole integral to the continuum. Each orbital is given the cross-section of the element's outermost shell of that kind. Where the filled s or p shell beneath is in the valence too, states within 6 eV of that deep band's peak are given the deep shell's cross-section instead. A d or f part with no such shell in the valence is mostly the neighbours' tails, and gets no weight.

| Shell | Level in the free atom (eV) | Barns per electron at 1.5 keV | Barns per electron at 6 keV | Radius set for the sphere (Å) | Share inside it |
| --- | --- | --- | --- | --- | --- |
| H 1s | -13.6 | 2.94 | 0.0263 | 0.6 | 0.396 |
| Mg 3s | -6.9 | 190 | 5.1 | 1.41 | 0.42 |
| Mg 3p | -3.6 | 13.9 | 0.0991 | 1.41 | 0.15 |
| K 4s | -4.2 | 92.7 | 3.65 | 1.45 | 0.0918 |
| K 3s | -40.2 | 1890 | 75.2 | 1.45 | 0.992 |
| K 4p | -2.7 | 19.1 | 0.226 | 1.45 | 0.0236 |
| K 3p | -23.6 | 799 | 9.34 | 1.45 | 0.975 |
| Rb 5s | -4.0 | 94.8 | 5.84 | 1.45 | 0.0643 |
| Rb 4s | -35.6 | 1690 | 105 | 1.45 | 0.981 |
| Rb 5p | -2.5 | 39.7 | 1.16 | 1.45 | 0.0171 |
| Rb 4p | -20.1 | 1380 | 40.5 | 1.45 | 0.94 |
| Au 6s | -6.5 | 273 | 21.2 | 1.36 | 0.304 |
| Au 6p | -3.3 | 84.4 | 5.98 | 1.36 | 0.0732 |
| Au 5d | -12.6 | 2590 | 94.9 | 1.36 | 0.938 |
| Rb 4d | -1.8 | 39.5 | 0.28 | 1.45 | 0.128 |
| H 2p | -3.4 | 0.000827 | 0.00000186 | 0.6 | 0.00616 |
| K 3d | -1.8 | 2.96 | 0.00784 | 1.45 | 0.185 |

### KRb4Mg9Au4H27, polymorph F1, ordering F1-1

In r²SCAN, on a 4×3×4 mesh, the highest filled level is at 0.5132 eV. The settings and the last cycles are below, and then, as a sample of VASP's projections, those of the highest filled band at the first k-point. The atoms are 27 H, 9 Mg, 1 K, 4 Rb, 4 Au, in that order.

```
ENCUT = 500
ISMEAR = 0
SIGMA = 0.03
METAGGA = R2SCAN
LORBIT = 1
RWIGS = 0.6 1.41 1.45 1.45 1.36

       N       E                     dE             d eps       ncg     rms          rms(c)
DAV:   4    -0.414167124060E+03    0.24871E-06   -0.13492E-05  4184   0.309E-02    0.389E-02
DAV:   5    -0.414167122678E+03    0.13822E-05   -0.88944E-06  4184   0.448E-02
   1 F= -.41416712E+03 E0= -.41416712E+03  d E =-.342598E-19

band    83 # energy    0.46667822 # occ.  2.00000000
ion      s     py     pz     px    dxy    dyz    dz2    dxz  x2-y2  fy3x2   fxyz   fyz2    fz3   fxz2   fzx2    fx3    tot
    1  0.001  0.000  0.000  0.000  0.000  0.000  0.000  0.000  0.000  0.000  0.000  0.000  0.000  0.000  0.000  0.000  0.001
    2  0.004  0.001  0.000  0.000  0.000  0.000  0.000  0.000  0.000  0.000  0.000  0.000  0.000  0.000  0.000  0.000  0.005
    3  0.002  0.000  0.000  0.000  0.000  0.000  0.000  0.000  0.000  0.000  0.000  0.000  0.000  0.000  0.000  0.000  0.003
    4  0.000  0.000  0.000  0.000  0.000  0.000  0.000  0.000  0.000  0.000  0.000  0.000  0.000  0.000  0.000  0.000  0.000
    5  0.001  0.000  0.000  0.000  0.000  0.000  0.000  0.000  0.000  0.000  0.000  0.000  0.000  0.000  0.000  0.000  0.001
    6  0.000  0.000  0.000  0.000  0.000  0.000  0.000  0.000  0.000  0.000  0.000  0.000  0.000  0.000  0.000  0.000  0.000
    7  0.000  0.000  0.000  0.000  0.000  0.000  0.000  0.000  0.000  0.000  0.000  0.000  0.000  0.000  0.000  0.000  0.000
    8  0.093  0.000  0.000  0.000  0.000  0.000  0.000  0.000  0.000  0.000  0.000  0.000  0.000  0.000  0.000  0.000  0.093
    9  0.000  0.000  0.000  0.000  0.000  0.000  0.000  0.000  0.000  0.000  0.000  0.000  0.000  0.000  0.000  0.000  0.000
   10  0.000  0.000  0.000  0.000  0.000  0.000  0.000  0.000  0.000  0.000  0.000  0.000  0.000  0.000  0.000  0.000  0.000
   11  0.000  0.000  0.000  0.000  0.000  0.000  0.000  0.000  0.000  0.000  0.000  0.000  0.000  0.000  0.000  0.000  0.000
   12  0.002  0.000  0.000  0.000  0.000  0.000  0.000  0.000  0.000  0.000  0.000  0.000  0.000  0.000  0.000  0.000  0.002
   13  0.000  0.000  0.000  0.000  0.000  0.000  0.000  0.000  0.000  0.000  0.000  0.000  0.000  0.000  0.000  0.000  0.000
   14  0.000  0.000  0.000  0.000  0.000  0.000  0.000  0.000  0.000  0.000  0.000  0.000  0.000  0.000  0.000  0.000  0.000
   15  0.002  0.000  0.000  0.000  0.000  0.000  0.000  0.000  0.000  0.000  0.000  0.000  0.000  0.000  0.000  0.000  0.002
   16  0.001  0.000  0.000  0.000  0.000  0.000  0.000  0.000  0.000  0.000  0.000  0.000  0.000  0.000  0.000  0.000  0.001
   17  0.000  0.000  0.000  0.000  0.000  0.000  0.000  0.000  0.000  0.000  0.000  0.000  0.000  0.000  0.000  0.000  0.000
   18  0.000  0.000  0.000  0.000  0.000  0.000  0.000  0.000  0.000  0.000  0.000  0.000  0.000  0.000  0.000  0.000  0.000
   19  0.012  0.000  0.000  0.000  0.000  0.000  0.000  0.000  0.000  0.000  0.000  0.000  0.000  0.000  0.000  0.000  0.012
   20  0.008  0.001  0.000  0.000  0.000  0.000  0.000  0.000  0.000  0.000  0.000  0.000  0.000  0.000  0.000  0.000  0.009
   21  0.014  0.000  0.000  0.000  0.000  0.000  0.000  0.000  0.000  0.000  0.000  0.000  0.000  0.000  0.000  0.000  0.014
   22  0.000  0.000  0.000  0.000  0.000  0.000  0.000  0.000  0.000  0.000  0.000  0.000  0.000  0.000  0.000  0.000  0.000
   23  0.000  0.000  0.000  0.000  0.000  0.000  0.000  0.000  0.000  0.000  0.000  0.000  0.000  0.000  0.000  0.000  0.000
   24  0.000  0.000  0.000  0.000  0.000  0.000  0.000  0.000  0.000  0.000  0.000  0.000  0.000  0.000  0.000  0.000  0.000
   25  0.001  0.000  0.000  0.000  0.000  0.000  0.000  0.000  0.000  0.000  0.000  0.000  0.000  0.000  0.000  0.000  0.001
   26  0.003  0.000  0.000  0.000  0.000  0.000  0.000  0.000  0.000  0.000  0.000  0.000  0.000  0.000  0.000  0.000  0.003
   27  0.002  0.000  0.000  0.000  0.000  0.000  0.000  0.000  0.000  0.000  0.000  0.000  0.000  0.000  0.000  0.000  0.002
   28  0.002  0.000  0.003  0.000  0.000  0.000  0.000  0.000  0.000  0.000  0.000  0.000  0.000  0.000  0.000  0.000  0.006
   29  0.001  0.000  0.000  0.000  0.000  0.000  0.000  0.000  0.000  0.000  0.000  0.000  0.000  0.000  0.000  0.000  0.002
   30  0.000  0.000  0.001  0.000  0.000  0.000  0.000  0.000  0.000  0.000  0.000  0.000  0.000  0.000  0.000  0.000  0.001
   31  0.000  0.000  0.000  0.000  0.000  0.000  0.001  0.000  0.000  0.000  0.000  0.000  0.000  0.000  0.000  0.000  0.001
   32  0.001  0.000  0.001  0.000  0.000  0.000  0.001  0.000  0.000  0.000  0.000  0.000  0.000  0.000  0.000  0.000  0.004
   33  0.000  0.000  0.000  0.000  0.000  0.000  0.000  0.000  0.000  0.000  0.000  0.000  0.000  0.000  0.000  0.000  0.001
   34  0.005  0.014  0.000  0.000  0.003  0.001  0.002  0.000  0.004  0.000  0.000  0.000  0.000  0.000  0.000  0.000  0.029
   35  0.012  0.023  0.001  0.001  0.005  0.000  0.001  0.000  0.000  0.000  0.000  0.000  0.000  0.000  0.000  0.000  0.046
   36  0.001  0.000  0.000  0.000  0.000  0.000  0.000  0.000  0.000  0.000  0.000  0.000  0.000  0.000  0.000  0.000  0.002
   37  0.001  0.002  0.000  0.001  0.002  0.000  0.002  0.000  0.000  0.000  0.000  0.000  0.000  0.000  0.000  0.000  0.008
   38  0.001  0.000  0.000  0.001  0.001  0.000  0.000  0.001  0.000  0.000  0.000  0.000  0.000  0.000  0.000  0.000  0.004
   39  0.000  0.000  0.001  0.001  0.000  0.000  0.000  0.001  0.000  0.000  0.000  0.000  0.000  0.000  0.000  0.000  0.005
   40  0.000  0.000  0.000  0.001  0.000  0.000  0.000  0.000  0.000  0.000  0.000  0.000  0.000  0.000  0.000  0.000  0.001
   41  0.000  0.000  0.000  0.001  0.000  0.000  0.000  0.000  0.000  0.000  0.000  0.000  0.000  0.000  0.000  0.000  0.002
   42  0.001  0.000  0.000  0.000  0.000  0.000  0.001  0.000  0.001  0.000  0.000  0.000  0.000  0.000  0.000  0.000  0.003
   43  0.009  0.051  0.017  0.001  0.009  0.035  0.007  0.001  0.088  0.000  0.000  0.000  0.001  0.000  0.001  0.000  0.218
   44  0.008  0.000  0.000  0.000  0.001  0.004  0.001  0.001  0.000  0.000  0.000  0.000  0.000  0.000  0.000  0.000  0.015
   45  0.000  0.000  0.000  0.001  0.000  0.000  0.000  0.000  0.000  0.000  0.000  0.000  0.000  0.000  0.000  0.000  0.002
tot    0.187  0.093  0.027  0.009  0.022  0.041  0.016  0.004  0.094  0.001  0.000  0.001  0.001  0.001  0.001  0.000  0.498
```

In LAK, on a 4×3×4 mesh, the highest filled level is at 0.5971 eV. The settings and the last cycles are below, and then, as a sample of VASP's projections, those of the highest filled band at the first k-point. The atoms are 27 H, 9 Mg, 1 K, 4 Rb, 4 Au, in that order.

```
ENCUT = 500
ISMEAR = 0
SIGMA = 0.03
METAGGA = LAK
LORBIT = 1
RWIGS = 0.6 1.41 1.45 1.45 1.36

       N       E                     dE             d eps       ncg     rms          rms(c)
DAV:  20     0.181032459941E+03    0.10267E-04   -0.70292E-04 10096   0.138E-01    0.495E-01
DAV:  21     0.181032459793E+03   -0.14824E-06   -0.26272E-05  5992   0.456E-02
   1 F= 0.18103246E+03 E0= 0.18103246E+03  d E =-.154360E-17

band    83 # energy    0.55448081 # occ.  2.00000000
ion      s     py     pz     px    dxy    dyz    dz2    dxz  x2-y2  fy3x2   fxyz   fyz2    fz3   fxz2   fzx2    fx3    tot
    1  0.001  0.000  0.000  0.000  0.000  0.000  0.000  0.000  0.000  0.000  0.000  0.000  0.000  0.000  0.000  0.000  0.001
    2  0.004  0.001  0.000  0.000  0.000  0.000  0.000  0.000  0.000  0.000  0.000  0.000  0.000  0.000  0.000  0.000  0.005
    3  0.002  0.000  0.000  0.000  0.000  0.000  0.000  0.000  0.000  0.000  0.000  0.000  0.000  0.000  0.000  0.000  0.002
    4  0.000  0.000  0.000  0.000  0.000  0.000  0.000  0.000  0.000  0.000  0.000  0.000  0.000  0.000  0.000  0.000  0.000
    5  0.001  0.000  0.000  0.000  0.000  0.000  0.000  0.000  0.000  0.000  0.000  0.000  0.000  0.000  0.000  0.000  0.001
    6  0.000  0.000  0.000  0.000  0.000  0.000  0.000  0.000  0.000  0.000  0.000  0.000  0.000  0.000  0.000  0.000  0.000
    7  0.000  0.000  0.000  0.000  0.000  0.000  0.000  0.000  0.000  0.000  0.000  0.000  0.000  0.000  0.000  0.000  0.000
    8  0.093  0.000  0.000  0.000  0.000  0.000  0.000  0.000  0.000  0.000  0.000  0.000  0.000  0.000  0.000  0.000  0.093
    9  0.000  0.000  0.000  0.000  0.000  0.000  0.000  0.000  0.000  0.000  0.000  0.000  0.000  0.000  0.000  0.000  0.000
   10  0.000  0.000  0.000  0.000  0.000  0.000  0.000  0.000  0.000  0.000  0.000  0.000  0.000  0.000  0.000  0.000  0.000
   11  0.000  0.000  0.000  0.000  0.000  0.000  0.000  0.000  0.000  0.000  0.000  0.000  0.000  0.000  0.000  0.000  0.000
   12  0.002  0.000  0.000  0.000  0.000  0.000  0.000  0.000  0.000  0.000  0.000  0.000  0.000  0.000  0.000  0.000  0.002
   13  0.000  0.000  0.000  0.000  0.000  0.000  0.000  0.000  0.000  0.000  0.000  0.000  0.000  0.000  0.000  0.000  0.000
   14  0.000  0.000  0.000  0.000  0.000  0.000  0.000  0.000  0.000  0.000  0.000  0.000  0.000  0.000  0.000  0.000  0.000
   15  0.002  0.000  0.000  0.000  0.000  0.000  0.000  0.000  0.000  0.000  0.000  0.000  0.000  0.000  0.000  0.000  0.002
   16  0.000  0.000  0.000  0.000  0.000  0.000  0.000  0.000  0.000  0.000  0.000  0.000  0.000  0.000  0.000  0.000  0.000
   17  0.000  0.000  0.000  0.000  0.000  0.000  0.000  0.000  0.000  0.000  0.000  0.000  0.000  0.000  0.000  0.000  0.000
   18  0.000  0.000  0.000  0.000  0.000  0.000  0.000  0.000  0.000  0.000  0.000  0.000  0.000  0.000  0.000  0.000  0.000
   19  0.011  0.000  0.000  0.000  0.000  0.000  0.000  0.000  0.000  0.000  0.000  0.000  0.000  0.000  0.000  0.000  0.012
   20  0.008  0.001  0.000  0.000  0.000  0.000  0.000  0.000  0.000  0.000  0.000  0.000  0.000  0.000  0.000  0.000  0.009
   21  0.013  0.000  0.000  0.000  0.000  0.000  0.000  0.000  0.000  0.000  0.000  0.000  0.000  0.000  0.000  0.000  0.013
   22  0.000  0.000  0.000  0.000  0.000  0.000  0.000  0.000  0.000  0.000  0.000  0.000  0.000  0.000  0.000  0.000  0.000
   23  0.000  0.000  0.000  0.000  0.000  0.000  0.000  0.000  0.000  0.000  0.000  0.000  0.000  0.000  0.000  0.000  0.000
   24  0.000  0.000  0.000  0.000  0.000  0.000  0.000  0.000  0.000  0.000  0.000  0.000  0.000  0.000  0.000  0.000  0.000
   25  0.001  0.000  0.000  0.000  0.000  0.000  0.000  0.000  0.000  0.000  0.000  0.000  0.000  0.000  0.000  0.000  0.001
   26  0.002  0.000  0.000  0.000  0.000  0.000  0.000  0.000  0.000  0.000  0.000  0.000  0.000  0.000  0.000  0.000  0.002
   27  0.002  0.000  0.000  0.000  0.000  0.000  0.000  0.000  0.000  0.000  0.000  0.000  0.000  0.000  0.000  0.000  0.002
   28  0.002  0.000  0.003  0.000  0.000  0.000  0.000  0.000  0.000  0.000  0.000  0.000  0.000  0.000  0.000  0.000  0.006
   29  0.001  0.000  0.000  0.000  0.000  0.000  0.000  0.000  0.000  0.000  0.000  0.000  0.000  0.000  0.000  0.000  0.002
   30  0.000  0.000  0.001  0.000  0.000  0.000  0.000  0.000  0.000  0.000  0.000  0.000  0.000  0.000  0.000  0.000  0.001
   31  0.000  0.000  0.000  0.000  0.000  0.000  0.001  0.000  0.000  0.000  0.000  0.000  0.000  0.000  0.000  0.000  0.001
   32  0.001  0.000  0.001  0.000  0.000  0.000  0.001  0.000  0.000  0.000  0.000  0.000  0.000  0.000  0.000  0.000  0.004
   33  0.000  0.000  0.000  0.000  0.000  0.000  0.000  0.000  0.000  0.000  0.000  0.000  0.000  0.000  0.000  0.000  0.001
   34  0.005  0.014  0.000  0.000  0.003  0.001  0.002  0.000  0.004  0.000  0.000  0.000  0.000  0.000  0.000  0.000  0.029
   35  0.013  0.023  0.001  0.002  0.005  0.000  0.001  0.000  0.000  0.000  0.000  0.000  0.000  0.000  0.000  0.000  0.046
   36  0.001  0.000  0.000  0.000  0.000  0.000  0.000  0.000  0.000  0.000  0.000  0.000  0.000  0.000  0.000  0.000  0.002
   37  0.001  0.002  0.000  0.001  0.002  0.000  0.002  0.000  0.000  0.000  0.000  0.000  0.000  0.000  0.000  0.000  0.008
   38  0.001  0.000  0.000  0.001  0.001  0.000  0.000  0.001  0.000  0.000  0.000  0.000  0.000  0.000  0.000  0.000  0.004
   39  0.000  0.000  0.001  0.001  0.000  0.000  0.000  0.001  0.000  0.000  0.000  0.000  0.000  0.000  0.000  0.000  0.004
   40  0.000  0.000  0.000  0.001  0.000  0.000  0.000  0.000  0.000  0.000  0.000  0.000  0.000  0.000  0.000  0.000  0.001
   41  0.000  0.000  0.000  0.001  0.000  0.000  0.000  0.000  0.000  0.000  0.000  0.000  0.000  0.000  0.000  0.000  0.002
   42  0.001  0.000  0.000  0.000  0.000  0.000  0.001  0.000  0.001  0.000  0.000  0.000  0.000  0.000  0.000  0.000  0.003
   43  0.009  0.050  0.017  0.001  0.010  0.037  0.008  0.001  0.093  0.000  0.000  0.000  0.001  0.000  0.001  0.000  0.226
   44  0.008  0.000  0.000  0.000  0.001  0.004  0.001  0.001  0.000  0.000  0.000  0.000  0.000  0.000  0.000  0.000  0.015
   45  0.000  0.000  0.000  0.001  0.000  0.000  0.000  0.000  0.000  0.000  0.000  0.000  0.000  0.000  0.000  0.000  0.001
tot    0.185  0.092  0.026  0.009  0.022  0.044  0.016  0.004  0.099  0.001  0.000  0.001  0.001  0.001  0.001  0.000  0.502
```

The filled states of r²SCAN, per eV and atom, summed from VASP's projections with a Gaussian of standard deviation 0.15 eV, and the two spectra in barns per eV and atom, are below. Rows with next to no filled states are left out.

| Binding energy (eV) | H s | Mg s | Mg p | Mg d | K s | K p | Rb s | Rb p | Au s | Au p | Au d | At 1.5 keV | At 6 keV |
| --- | --- | --- | --- | --- | --- | --- | --- | --- | --- | --- | --- | --- | --- |
| -0.4 | 0.000 | 0.000 | 0.000 | 0.000 | 0.000 | 0.000 | 0.000 | 0.000 | 0.000 | 0.000 | 0.000 | 7.94 | 0.332 |
| -0.2 | 0.004 | 0.001 | 0.001 | 0.001 | 0.000 | 0.000 | 0.000 | 0.000 | 0.000 | 0.002 | 0.004 | 23.5 | 0.982 |
| 0.0 | 0.016 | 0.002 | 0.005 | 0.002 | 0.000 | 0.000 | 0.000 | 0.001 | 0.001 | 0.008 | 0.017 | 37.8 | 1.58 |
| 0.2 | 0.011 | 0.001 | 0.004 | 0.002 | 0.000 | 0.000 | 0.000 | 0.000 | 0.001 | 0.005 | 0.012 | 33.9 | 1.42 |
| 0.4 | 0.001 | 0.000 | 0.000 | 0.000 | 0.000 | 0.000 | 0.000 | 0.000 | 0.000 | 0.001 | 0.001 | 22.1 | 0.927 |
| 0.6 | 0.005 | 0.000 | 0.001 | 0.001 | 0.000 | 0.000 | 0.000 | 0.000 | 0.001 | 0.000 | 0.003 | 27.6 | 1.16 |
| 0.8 | 0.026 | 0.001 | 0.004 | 0.006 | 0.000 | 0.000 | 0.000 | 0.000 | 0.008 | 0.002 | 0.017 | 52.4 | 2.2 |
| 1.0 | 0.041 | 0.002 | 0.007 | 0.010 | 0.000 | 0.000 | 0.000 | 0.001 | 0.011 | 0.003 | 0.025 | 80.3 | 3.33 |
| 1.2 | 0.060 | 0.002 | 0.011 | 0.014 | 0.000 | 0.000 | 0.000 | 0.001 | 0.009 | 0.003 | 0.028 | 109 | 4.45 |
| 1.4 | 0.096 | 0.004 | 0.020 | 0.021 | 0.000 | 0.000 | 0.000 | 0.002 | 0.013 | 0.005 | 0.044 | 144 | 5.81 |
| 1.6 | 0.107 | 0.006 | 0.024 | 0.021 | 0.000 | 0.000 | 0.000 | 0.002 | 0.016 | 0.006 | 0.056 | 174 | 7.02 |
| 1.8 | 0.109 | 0.008 | 0.024 | 0.020 | 0.000 | 0.000 | 0.000 | 0.002 | 0.014 | 0.009 | 0.056 | 193 | 7.79 |
| 2.0 | 0.090 | 0.006 | 0.020 | 0.013 | 0.000 | 0.000 | 0.000 | 0.003 | 0.011 | 0.012 | 0.055 | 231 | 9.21 |
| 2.2 | 0.081 | 0.004 | 0.020 | 0.008 | 0.000 | 0.000 | 0.000 | 0.003 | 0.013 | 0.014 | 0.083 | 341 | 13.3 |
| 2.4 | 0.069 | 0.005 | 0.022 | 0.006 | 0.000 | 0.000 | 0.000 | 0.003 | 0.015 | 0.010 | 0.160 | 570 | 21.6 |
| 2.6 | 0.058 | 0.004 | 0.023 | 0.005 | 0.000 | 0.000 | 0.000 | 0.003 | 0.013 | 0.007 | 0.321 | 901 | 33.6 |
| 2.8 | 0.053 | 0.004 | 0.024 | 0.004 | 0.000 | 0.000 | 0.001 | 0.003 | 0.010 | 0.005 | 0.451 | 1250 | 46.1 |
| 3.0 | 0.053 | 0.005 | 0.026 | 0.004 | 0.000 | 0.000 | 0.001 | 0.003 | 0.009 | 0.004 | 0.569 | 1500 | 55.3 |
| 3.2 | 0.054 | 0.006 | 0.026 | 0.003 | 0.000 | 0.001 | 0.001 | 0.003 | 0.010 | 0.005 | 0.650 | 1480 | 54.7 |
| 3.4 | 0.049 | 0.006 | 0.022 | 0.002 | 0.000 | 0.001 | 0.001 | 0.002 | 0.007 | 0.004 | 0.423 | 1100 | 40.5 |
| 3.6 | 0.037 | 0.007 | 0.018 | 0.002 | 0.000 | 0.000 | 0.000 | 0.001 | 0.003 | 0.002 | 0.125 | 577 | 21.3 |
| 3.8 | 0.037 | 0.011 | 0.019 | 0.002 | 0.000 | 0.000 | 0.000 | 0.001 | 0.001 | 0.001 | 0.036 | 239 | 8.8 |
| 4.0 | 0.033 | 0.012 | 0.016 | 0.002 | 0.000 | 0.000 | 0.000 | 0.001 | 0.001 | 0.001 | 0.027 | 125 | 4.57 |
| 4.2 | 0.031 | 0.012 | 0.013 | 0.002 | 0.000 | 0.000 | 0.000 | 0.001 | 0.001 | 0.002 | 0.036 | 115 | 4.24 |
| 4.4 | 0.032 | 0.013 | 0.011 | 0.002 | 0.000 | 0.000 | 0.000 | 0.001 | 0.002 | 0.002 | 0.045 | 129 | 4.77 |
| 4.6 | 0.031 | 0.013 | 0.010 | 0.001 | 0.000 | 0.000 | 0.000 | 0.001 | 0.004 | 0.002 | 0.046 | 133 | 4.96 |
| 4.8 | 0.030 | 0.014 | 0.010 | 0.001 | 0.000 | 0.000 | 0.000 | 0.001 | 0.004 | 0.001 | 0.043 | 120 | 4.49 |
| 5.0 | 0.024 | 0.014 | 0.008 | 0.001 | 0.000 | 0.000 | 0.000 | 0.001 | 0.002 | 0.001 | 0.027 | 97.5 | 3.6 |
| 5.2 | 0.025 | 0.018 | 0.008 | 0.001 | 0.000 | 0.000 | 0.000 | 0.001 | 0.001 | 0.001 | 0.023 | 78.6 | 2.86 |
| 5.4 | 0.021 | 0.016 | 0.006 | 0.001 | 0.000 | 0.000 | 0.000 | 0.001 | 0.001 | 0.001 | 0.019 | 66.3 | 2.38 |
| 5.6 | 0.022 | 0.018 | 0.005 | 0.001 | 0.000 | 0.000 | 0.000 | 0.001 | 0.001 | 0.000 | 0.018 | 54.6 | 1.95 |
| 5.8 | 0.014 | 0.012 | 0.003 | 0.001 | 0.000 | 0.000 | 0.000 | 0.000 | 0.001 | 0.000 | 0.010 | 43 | 1.53 |
| 6.0 | 0.013 | 0.013 | 0.002 | 0.000 | 0.000 | 0.000 | 0.000 | 0.001 | 0.001 | 0.000 | 0.007 | 46.6 | 1.7 |
| 6.2 | 0.020 | 0.018 | 0.003 | 0.001 | 0.000 | 0.000 | 0.000 | 0.001 | 0.003 | 0.000 | 0.015 | 86.3 | 3.28 |
| 6.4 | 0.038 | 0.018 | 0.003 | 0.001 | 0.000 | 0.000 | 0.000 | 0.002 | 0.012 | 0.000 | 0.049 | 160 | 6.25 |
| 6.6 | 0.056 | 0.010 | 0.004 | 0.001 | 0.000 | 0.000 | 0.000 | 0.003 | 0.025 | 0.000 | 0.093 | 216 | 8.52 |
| 6.8 | 0.046 | 0.007 | 0.003 | 0.000 | 0.000 | 0.000 | 0.000 | 0.003 | 0.022 | 0.000 | 0.073 | 198 | 7.85 |
| 7.0 | 0.024 | 0.008 | 0.001 | 0.000 | 0.000 | 0.000 | 0.000 | 0.002 | 0.011 | 0.000 | 0.030 | 132 | 5.25 |
| 7.2 | 0.021 | 0.012 | 0.001 | 0.000 | 0.000 | 0.000 | 0.000 | 0.001 | 0.008 | 0.000 | 0.020 | 74.5 | 2.98 |
| 7.4 | 0.009 | 0.006 | 0.000 | 0.000 | 0.000 | 0.000 | 0.000 | 0.001 | 0.004 | 0.000 | 0.008 | 36.8 | 1.48 |
| 7.6 | 0.001 | 0.001 | 0.000 | 0.000 | 0.000 | 0.000 | 0.000 | 0.000 | 0.000 | 0.000 | 0.001 | 13.4 | 0.537 |
| 10.2 | 0.000 | 0.000 | 0.000 | 0.000 | 0.000 | 0.000 | 0.000 | 0.012 | 0.000 | 0.000 | 0.000 | 128 | 3.78 |
| 10.4 | 0.000 | 0.000 | 0.000 | 0.000 | 0.000 | 0.000 | 0.000 | 0.173 | 0.000 | 0.000 | 0.000 | 392 | 11.5 |
| 10.6 | 0.001 | 0.000 | 0.000 | 0.000 | 0.000 | 0.000 | 0.000 | 0.626 | 0.001 | 0.000 | 0.001 | 719 | 21.2 |
| 10.8 | 0.002 | 0.000 | 0.000 | 0.000 | 0.000 | 0.000 | 0.000 | 0.730 | 0.001 | 0.000 | 0.001 | 836 | 24.6 |
| 11.0 | 0.001 | 0.000 | 0.000 | 0.000 | 0.000 | 0.000 | 0.000 | 0.456 | 0.001 | 0.000 | 0.000 | 666 | 19.6 |
| 11.2 | 0.000 | 0.000 | 0.000 | 0.000 | 0.000 | 0.000 | 0.000 | 0.246 | 0.000 | 0.000 | 0.000 | 387 | 11.4 |
| 11.4 | 0.000 | 0.000 | 0.000 | 0.000 | 0.000 | 0.000 | 0.000 | 0.047 | 0.000 | 0.000 | 0.000 | 160 | 4.71 |
| 11.6 | 0.000 | 0.000 | 0.000 | 0.000 | 0.000 | 0.000 | 0.000 | 0.002 | 0.000 | 0.000 | 0.000 | 42.9 | 1.26 |
| 13.0 | 0.000 | 0.000 | 0.000 | 0.000 | 0.000 | 0.001 | 0.000 | 0.000 | 0.000 | 0.000 | 0.000 | 22 | 0.258 |
| 13.2 | 0.000 | 0.000 | 0.000 | 0.000 | 0.000 | 0.042 | 0.000 | 0.000 | 0.000 | 0.000 | 0.000 | 76.2 | 0.895 |
| 13.4 | 0.000 | 0.000 | 0.000 | 0.000 | 0.000 | 0.250 | 0.000 | 0.000 | 0.000 | 0.000 | 0.000 | 144 | 1.69 |
| 13.6 | 0.000 | 0.000 | 0.000 | 0.000 | 0.000 | 0.269 | 0.000 | 0.000 | 0.000 | 0.000 | 0.000 | 147 | 1.73 |
| 13.8 | 0.000 | 0.000 | 0.000 | 0.000 | 0.000 | 0.052 | 0.000 | 0.000 | 0.000 | 0.000 | 0.000 | 82.2 | 0.966 |
| 14.0 | 0.000 | 0.000 | 0.000 | 0.000 | 0.000 | 0.002 | 0.000 | 0.000 | 0.000 | 0.000 | 0.000 | 24.9 | 0.293 |
| 26.6 | 0.000 | 0.000 | 0.000 | 0.000 | 0.000 | 0.000 | 0.002 | 0.000 | 0.000 | 0.000 | 0.000 | 53.5 | 3.32 |
| 26.8 | 0.000 | 0.000 | 0.000 | 0.000 | 0.000 | 0.000 | 0.057 | 0.000 | 0.000 | 0.000 | 0.000 | 172 | 10.6 |
| 27.0 | 0.000 | 0.000 | 0.000 | 0.000 | 0.000 | 0.000 | 0.252 | 0.000 | 0.000 | 0.000 | 0.000 | 315 | 19.6 |
| 27.2 | 0.000 | 0.000 | 0.000 | 0.000 | 0.000 | 0.000 | 0.258 | 0.000 | 0.000 | 0.000 | 0.000 | 352 | 21.9 |
| 27.4 | 0.000 | 0.000 | 0.000 | 0.000 | 0.000 | 0.000 | 0.143 | 0.000 | 0.000 | 0.000 | 0.000 | 270 | 16.8 |
| 27.6 | 0.000 | 0.000 | 0.000 | 0.000 | 0.000 | 0.000 | 0.095 | 0.000 | 0.000 | 0.000 | 0.000 | 158 | 9.83 |
| 27.8 | 0.000 | 0.000 | 0.000 | 0.000 | 0.000 | 0.000 | 0.017 | 0.000 | 0.000 | 0.000 | 0.000 | 67.7 | 4.2 |
| 28.0 | 0.000 | 0.000 | 0.000 | 0.000 | 0.000 | 0.000 | 0.001 | 0.000 | 0.000 | 0.000 | 0.000 | 18.4 | 1.14 |
| 30.4 | 0.000 | 0.000 | 0.000 | 0.000 | 0.009 | 0.000 | 0.000 | 0.000 | 0.000 | 0.000 | 0.000 | 51.6 | 2.05 |
| 30.6 | 0.000 | 0.000 | 0.000 | 0.000 | 0.073 | 0.000 | 0.000 | 0.000 | 0.000 | 0.000 | 0.000 | 108 | 4.29 |
| 30.8 | 0.000 | 0.000 | 0.000 | 0.000 | 0.103 | 0.000 | 0.000 | 0.000 | 0.000 | 0.000 | 0.000 | 122 | 4.85 |
| 31.0 | 0.000 | 0.000 | 0.000 | 0.000 | 0.025 | 0.000 | 0.000 | 0.000 | 0.000 | 0.000 | 0.000 | 74.3 | 2.95 |
| 31.2 | 0.000 | 0.000 | 0.000 | 0.000 | 0.001 | 0.000 | 0.000 | 0.000 | 0.000 | 0.000 | 0.000 | 24.4 | 0.972 |

The peaks at 1.5 keV are below. A peak's place in LAK is the energy that has the same share of the electrons above it.

| Phase | Binding energy (eV) | In LAK (eV) | Height (b/eV per atom) | Made of |
| --- | --- | --- | --- | --- |
| F1-1 | 3.1 ± <0.1 | 3.1 | 1540 | Au d 98% |
| F1-1 | 6.7 ± 0.1 | 6.8 | 217 | Au d 87% |
| F1-1 | 10.8 ± 0.1 | 10.9 | 836 | Rb p 100% |
| F1-1 | 13.5 ± 0.2 | 13.7 | 157 | K p 100% |
| F1-1 | 27.2 ± 0.2 | 27.4 | 352 | Rb s 100% |
| F1-1 | 30.7 ± 0.5 | 31.2 | 124 | K s 100% |

### KRb4Mg9Au4H27, polymorph F1, ordering F1-2

In r²SCAN, on a 4×3×4 mesh, the highest filled level is at 0.5303 eV. The settings and the last cycles are below, and then, as a sample of VASP's projections, those of the highest filled band at the first k-point. The atoms are 27 H, 9 Mg, 1 K, 4 Rb, 4 Au, in that order.

```
ENCUT = 500
ISMEAR = 0
SIGMA = 0.03
METAGGA = R2SCAN
LORBIT = 1
RWIGS = 0.6 1.41 1.45 1.45 1.36

       N       E                     dE             d eps       ncg     rms          rms(c)
DAV:  22    -0.414153609665E+03    0.25172E-04   -0.48167E-04  8664   0.134E-01    0.430E-01
DAV:  23    -0.414153609863E+03   -0.19790E-06   -0.64704E-05  5944   0.651E-02
   1 F= -.41415361E+03 E0= -.41415361E+03  d E =-.183106E-15

band    83 # energy    0.48466349 # occ.  2.00000000
ion      s     py     pz     px    dxy    dyz    dz2    dxz  x2-y2  fy3x2   fxyz   fyz2    fz3   fxz2   fzx2    fx3    tot
    1  0.001  0.000  0.000  0.000  0.000  0.000  0.000  0.000  0.000  0.000  0.000  0.000  0.000  0.000  0.000  0.000  0.001
    2  0.005  0.001  0.000  0.000  0.000  0.000  0.000  0.000  0.000  0.000  0.000  0.000  0.000  0.000  0.000  0.000  0.007
    3  0.002  0.000  0.000  0.000  0.000  0.000  0.000  0.000  0.000  0.000  0.000  0.000  0.000  0.000  0.000  0.000  0.002
    4  0.000  0.000  0.000  0.000  0.000  0.000  0.000  0.000  0.000  0.000  0.000  0.000  0.000  0.000  0.000  0.000  0.000
    5  0.001  0.000  0.000  0.000  0.000  0.000  0.000  0.000  0.000  0.000  0.000  0.000  0.000  0.000  0.000  0.000  0.001
    6  0.000  0.000  0.000  0.000  0.000  0.000  0.000  0.000  0.000  0.000  0.000  0.000  0.000  0.000  0.000  0.000  0.000
    7  0.000  0.000  0.000  0.000  0.000  0.000  0.000  0.000  0.000  0.000  0.000  0.000  0.000  0.000  0.000  0.000  0.000
    8  0.092  0.000  0.000  0.000  0.000  0.000  0.000  0.000  0.000  0.000  0.000  0.000  0.000  0.000  0.000  0.000  0.092
    9  0.000  0.000  0.000  0.000  0.000  0.000  0.000  0.000  0.000  0.000  0.000  0.000  0.000  0.000  0.000  0.000  0.000
   10  0.000  0.000  0.000  0.000  0.000  0.000  0.000  0.000  0.000  0.000  0.000  0.000  0.000  0.000  0.000  0.000  0.000
   11  0.000  0.000  0.000  0.000  0.000  0.000  0.000  0.000  0.000  0.000  0.000  0.000  0.000  0.000  0.000  0.000  0.000
   12  0.002  0.000  0.000  0.000  0.000  0.000  0.000  0.000  0.000  0.000  0.000  0.000  0.000  0.000  0.000  0.000  0.002
   13  0.000  0.000  0.000  0.000  0.000  0.000  0.000  0.000  0.000  0.000  0.000  0.000  0.000  0.000  0.000  0.000  0.000
   14  0.000  0.000  0.000  0.000  0.000  0.000  0.000  0.000  0.000  0.000  0.000  0.000  0.000  0.000  0.000  0.000  0.000
   15  0.002  0.000  0.000  0.000  0.000  0.000  0.000  0.000  0.000  0.000  0.000  0.000  0.000  0.000  0.000  0.000  0.002
   16  0.000  0.000  0.000  0.000  0.000  0.000  0.000  0.000  0.000  0.000  0.000  0.000  0.000  0.000  0.000  0.000  0.000
   17  0.000  0.000  0.000  0.000  0.000  0.000  0.000  0.000  0.000  0.000  0.000  0.000  0.000  0.000  0.000  0.000  0.000
   18  0.000  0.000  0.000  0.000  0.000  0.000  0.000  0.000  0.000  0.000  0.000  0.000  0.000  0.000  0.000  0.000  0.000
   19  0.011  0.000  0.000  0.000  0.000  0.000  0.000  0.000  0.000  0.000  0.000  0.000  0.000  0.000  0.000  0.000  0.012
   20  0.006  0.001  0.000  0.000  0.000  0.000  0.000  0.000  0.000  0.000  0.000  0.000  0.000  0.000  0.000  0.000  0.007
   21  0.014  0.000  0.000  0.000  0.000  0.000  0.000  0.000  0.000  0.000  0.000  0.000  0.000  0.000  0.000  0.000  0.014
   22  0.000  0.000  0.000  0.000  0.000  0.000  0.000  0.000  0.000  0.000  0.000  0.000  0.000  0.000  0.000  0.000  0.000
   23  0.000  0.000  0.000  0.000  0.000  0.000  0.000  0.000  0.000  0.000  0.000  0.000  0.000  0.000  0.000  0.000  0.000
   24  0.000  0.000  0.000  0.000  0.000  0.000  0.000  0.000  0.000  0.000  0.000  0.000  0.000  0.000  0.000  0.000  0.000
   25  0.001  0.000  0.000  0.000  0.000  0.000  0.000  0.000  0.000  0.000  0.000  0.000  0.000  0.000  0.000  0.000  0.001
   26  0.002  0.000  0.000  0.000  0.000  0.000  0.000  0.000  0.000  0.000  0.000  0.000  0.000  0.000  0.000  0.000  0.002
   27  0.001  0.000  0.000  0.000  0.000  0.000  0.000  0.000  0.000  0.000  0.000  0.000  0.000  0.000  0.000  0.000  0.001
   28  0.002  0.000  0.003  0.000  0.000  0.000  0.000  0.000  0.000  0.000  0.000  0.000  0.000  0.000  0.000  0.000  0.006
   29  0.001  0.000  0.000  0.000  0.000  0.000  0.000  0.000  0.000  0.000  0.000  0.000  0.000  0.000  0.000  0.000  0.002
   30  0.000  0.000  0.001  0.000  0.000  0.000  0.000  0.000  0.000  0.000  0.000  0.000  0.000  0.000  0.000  0.000  0.001
   31  0.000  0.000  0.000  0.000  0.000  0.000  0.001  0.000  0.000  0.000  0.000  0.000  0.000  0.000  0.000  0.000  0.001
   32  0.001  0.000  0.001  0.000  0.000  0.000  0.001  0.000  0.000  0.000  0.000  0.000  0.000  0.000  0.000  0.000  0.004
   33  0.000  0.000  0.000  0.000  0.000  0.000  0.000  0.000  0.000  0.000  0.000  0.000  0.000  0.000  0.000  0.000  0.001
   34  0.004  0.014  0.000  0.000  0.003  0.001  0.001  0.000  0.004  0.000  0.000  0.000  0.000  0.000  0.000  0.000  0.029
   35  0.012  0.024  0.001  0.001  0.005  0.000  0.001  0.000  0.000  0.000  0.000  0.000  0.000  0.000  0.000  0.000  0.046
   36  0.001  0.000  0.000  0.000  0.000  0.000  0.000  0.000  0.000  0.000  0.000  0.000  0.000  0.000  0.000  0.000  0.002
   37  0.001  0.000  0.001  0.001  0.000  0.001  0.000  0.001  0.000  0.000  0.000  0.000  0.000  0.000  0.000  0.000  0.005
   38  0.001  0.000  0.000  0.001  0.000  0.000  0.000  0.001  0.000  0.000  0.000  0.000  0.000  0.000  0.000  0.000  0.004
   39  0.001  0.002  0.000  0.001  0.001  0.000  0.002  0.000  0.000  0.000  0.000  0.000  0.000  0.000  0.000  0.000  0.008
   40  0.000  0.000  0.000  0.001  0.000  0.000  0.000  0.000  0.000  0.000  0.000  0.000  0.000  0.000  0.000  0.000  0.001
   41  0.000  0.000  0.000  0.000  0.000  0.000  0.000  0.000  0.000  0.000  0.000  0.000  0.000  0.000  0.000  0.000  0.002
   42  0.001  0.000  0.000  0.001  0.001  0.001  0.001  0.001  0.002  0.000  0.000  0.000  0.000  0.000  0.000  0.000  0.008
   43  0.009  0.048  0.020  0.001  0.004  0.037  0.010  0.000  0.089  0.000  0.000  0.000  0.001  0.000  0.001  0.000  0.221
   44  0.005  0.000  0.001  0.000  0.001  0.001  0.001  0.000  0.000  0.000  0.000  0.000  0.000  0.000  0.000  0.000  0.010
   45  0.000  0.000  0.000  0.000  0.000  0.000  0.000  0.000  0.000  0.000  0.000  0.000  0.000  0.000  0.000  0.000  0.002
tot    0.184  0.091  0.030  0.009  0.017  0.042  0.020  0.004  0.096  0.001  0.000  0.001  0.001  0.001  0.001  0.000  0.497
```

In LAK, on a 4×3×4 mesh, the highest filled level is at 0.6158 eV. The settings and the last cycles are below, and then, as a sample of VASP's projections, those of the highest filled band at the first k-point. The atoms are 27 H, 9 Mg, 1 K, 4 Rb, 4 Au, in that order.

```
ENCUT = 500
ISMEAR = 0
SIGMA = 0.03
METAGGA = LAK
LORBIT = 1
RWIGS = 0.6 1.41 1.45 1.45 1.36

       N       E                     dE             d eps       ncg     rms          rms(c)
DAV:  19     0.181073655319E+03   -0.11471E-03   -0.72922E-04 10120   0.151E-01    0.510E-01
DAV:  20     0.181073685518E+03    0.30199E-04   -0.40082E-05  6328   0.397E-02
   1 F= 0.18107369E+03 E0= 0.18107369E+03  d E =-.817010E-17

band    83 # energy    0.57431152 # occ.  2.00000000
ion      s     py     pz     px    dxy    dyz    dz2    dxz  x2-y2  fy3x2   fxyz   fyz2    fz3   fxz2   fzx2    fx3    tot
    1  0.001  0.000  0.000  0.000  0.000  0.000  0.000  0.000  0.000  0.000  0.000  0.000  0.000  0.000  0.000  0.000  0.001
    2  0.005  0.001  0.000  0.000  0.000  0.000  0.000  0.000  0.000  0.000  0.000  0.000  0.000  0.000  0.000  0.000  0.007
    3  0.002  0.000  0.000  0.000  0.000  0.000  0.000  0.000  0.000  0.000  0.000  0.000  0.000  0.000  0.000  0.000  0.002
    4  0.000  0.000  0.000  0.000  0.000  0.000  0.000  0.000  0.000  0.000  0.000  0.000  0.000  0.000  0.000  0.000  0.000
    5  0.001  0.000  0.000  0.000  0.000  0.000  0.000  0.000  0.000  0.000  0.000  0.000  0.000  0.000  0.000  0.000  0.001
    6  0.000  0.000  0.000  0.000  0.000  0.000  0.000  0.000  0.000  0.000  0.000  0.000  0.000  0.000  0.000  0.000  0.000
    7  0.000  0.000  0.000  0.000  0.000  0.000  0.000  0.000  0.000  0.000  0.000  0.000  0.000  0.000  0.000  0.000  0.000
    8  0.091  0.000  0.000  0.000  0.000  0.000  0.000  0.000  0.000  0.000  0.000  0.000  0.000  0.000  0.000  0.000  0.091
    9  0.000  0.000  0.000  0.000  0.000  0.000  0.000  0.000  0.000  0.000  0.000  0.000  0.000  0.000  0.000  0.000  0.000
   10  0.000  0.000  0.000  0.000  0.000  0.000  0.000  0.000  0.000  0.000  0.000  0.000  0.000  0.000  0.000  0.000  0.000
   11  0.000  0.000  0.000  0.000  0.000  0.000  0.000  0.000  0.000  0.000  0.000  0.000  0.000  0.000  0.000  0.000  0.000
   12  0.002  0.000  0.000  0.000  0.000  0.000  0.000  0.000  0.000  0.000  0.000  0.000  0.000  0.000  0.000  0.000  0.002
   13  0.000  0.000  0.000  0.000  0.000  0.000  0.000  0.000  0.000  0.000  0.000  0.000  0.000  0.000  0.000  0.000  0.000
   14  0.000  0.000  0.000  0.000  0.000  0.000  0.000  0.000  0.000  0.000  0.000  0.000  0.000  0.000  0.000  0.000  0.000
   15  0.002  0.000  0.000  0.000  0.000  0.000  0.000  0.000  0.000  0.000  0.000  0.000  0.000  0.000  0.000  0.000  0.002
   16  0.000  0.000  0.000  0.000  0.000  0.000  0.000  0.000  0.000  0.000  0.000  0.000  0.000  0.000  0.000  0.000  0.000
   17  0.000  0.000  0.000  0.000  0.000  0.000  0.000  0.000  0.000  0.000  0.000  0.000  0.000  0.000  0.000  0.000  0.000
   18  0.000  0.000  0.000  0.000  0.000  0.000  0.000  0.000  0.000  0.000  0.000  0.000  0.000  0.000  0.000  0.000  0.000
   19  0.011  0.000  0.000  0.000  0.000  0.000  0.000  0.000  0.000  0.000  0.000  0.000  0.000  0.000  0.000  0.000  0.011
   20  0.006  0.001  0.000  0.000  0.000  0.000  0.000  0.000  0.000  0.000  0.000  0.000  0.000  0.000  0.000  0.000  0.007
   21  0.013  0.000  0.000  0.000  0.000  0.000  0.000  0.000  0.000  0.000  0.000  0.000  0.000  0.000  0.000  0.000  0.013
   22  0.000  0.000  0.000  0.000  0.000  0.000  0.000  0.000  0.000  0.000  0.000  0.000  0.000  0.000  0.000  0.000  0.000
   23  0.000  0.000  0.000  0.000  0.000  0.000  0.000  0.000  0.000  0.000  0.000  0.000  0.000  0.000  0.000  0.000  0.000
   24  0.000  0.000  0.000  0.000  0.000  0.000  0.000  0.000  0.000  0.000  0.000  0.000  0.000  0.000  0.000  0.000  0.000
   25  0.001  0.000  0.000  0.000  0.000  0.000  0.000  0.000  0.000  0.000  0.000  0.000  0.000  0.000  0.000  0.000  0.001
   26  0.002  0.000  0.000  0.000  0.000  0.000  0.000  0.000  0.000  0.000  0.000  0.000  0.000  0.000  0.000  0.000  0.002
   27  0.001  0.000  0.000  0.000  0.000  0.000  0.000  0.000  0.000  0.000  0.000  0.000  0.000  0.000  0.000  0.000  0.001
   28  0.002  0.000  0.003  0.000  0.000  0.000  0.000  0.000  0.000  0.000  0.000  0.000  0.000  0.000  0.000  0.000  0.006
   29  0.001  0.000  0.000  0.000  0.000  0.000  0.000  0.000  0.000  0.000  0.000  0.000  0.000  0.000  0.000  0.000  0.002
   30  0.000  0.000  0.001  0.000  0.000  0.000  0.000  0.000  0.000  0.000  0.000  0.000  0.000  0.000  0.000  0.000  0.001
   31  0.000  0.000  0.000  0.000  0.000  0.000  0.000  0.000  0.000  0.000  0.000  0.000  0.000  0.000  0.000  0.000  0.001
   32  0.001  0.000  0.001  0.000  0.000  0.000  0.001  0.000  0.000  0.000  0.000  0.000  0.000  0.000  0.000  0.000  0.004
   33  0.000  0.000  0.000  0.000  0.000  0.000  0.000  0.000  0.000  0.000  0.000  0.000  0.000  0.000  0.000  0.000  0.001
   34  0.005  0.014  0.001  0.000  0.003  0.001  0.001  0.000  0.004  0.000  0.000  0.000  0.000  0.000  0.000  0.000  0.029
   35  0.013  0.023  0.001  0.002  0.005  0.000  0.001  0.000  0.000  0.000  0.000  0.000  0.000  0.000  0.000  0.000  0.047
   36  0.001  0.000  0.000  0.000  0.000  0.000  0.000  0.000  0.000  0.000  0.000  0.000  0.000  0.000  0.000  0.000  0.002
   37  0.001  0.000  0.001  0.001  0.000  0.001  0.000  0.001  0.000  0.000  0.000  0.000  0.000  0.000  0.000  0.000  0.005
   38  0.001  0.000  0.000  0.001  0.000  0.000  0.000  0.001  0.000  0.000  0.000  0.000  0.000  0.000  0.000  0.000  0.004
   39  0.001  0.002  0.000  0.001  0.001  0.000  0.002  0.000  0.000  0.000  0.000  0.000  0.000  0.000  0.000  0.000  0.008
   40  0.000  0.000  0.000  0.001  0.000  0.000  0.000  0.000  0.000  0.000  0.000  0.000  0.000  0.000  0.000  0.000  0.001
   41  0.000  0.000  0.000  0.000  0.000  0.000  0.000  0.000  0.000  0.000  0.000  0.000  0.000  0.000  0.000  0.000  0.002
   42  0.001  0.000  0.000  0.001  0.001  0.001  0.001  0.001  0.002  0.000  0.000  0.000  0.000  0.000  0.000  0.000  0.008
   43  0.010  0.047  0.020  0.001  0.004  0.040  0.011  0.000  0.094  0.000  0.000  0.000  0.001  0.000  0.001  0.000  0.230
   44  0.005  0.000  0.001  0.000  0.001  0.001  0.001  0.000  0.000  0.000  0.000  0.000  0.000  0.000  0.000  0.000  0.009
   45  0.000  0.000  0.000  0.000  0.000  0.000  0.000  0.000  0.000  0.000  0.000  0.000  0.000  0.000  0.000  0.000  0.001
tot    0.181  0.090  0.030  0.009  0.017  0.045  0.020  0.004  0.101  0.001  0.000  0.001  0.001  0.001  0.001  0.000  0.502
```

The filled states of r²SCAN, per eV and atom, summed from VASP's projections with a Gaussian of standard deviation 0.15 eV, and the two spectra in barns per eV and atom, are below. Rows with next to no filled states are left out.

| Binding energy (eV) | H s | Mg s | Mg p | Mg d | K s | K p | Rb s | Rb p | Au s | Au p | Au d | At 1.5 keV | At 6 keV |
| --- | --- | --- | --- | --- | --- | --- | --- | --- | --- | --- | --- | --- | --- |
| -0.4 | 0.000 | 0.000 | 0.000 | 0.000 | 0.000 | 0.000 | 0.000 | 0.000 | 0.000 | 0.000 | 0.000 | 9.25 | 0.386 |
| -0.2 | 0.005 | 0.001 | 0.002 | 0.001 | 0.000 | 0.000 | 0.000 | 0.000 | 0.000 | 0.002 | 0.006 | 25.9 | 1.08 |
| 0.0 | 0.017 | 0.002 | 0.005 | 0.002 | 0.000 | 0.000 | 0.000 | 0.001 | 0.002 | 0.008 | 0.018 | 39.3 | 1.64 |
| 0.2 | 0.009 | 0.001 | 0.003 | 0.001 | 0.000 | 0.000 | 0.000 | 0.001 | 0.001 | 0.005 | 0.010 | 33.6 | 1.4 |
| 0.4 | 0.001 | 0.000 | 0.000 | 0.000 | 0.000 | 0.000 | 0.000 | 0.000 | 0.000 | 0.000 | 0.001 | 22.9 | 0.963 |
| 0.6 | 0.006 | 0.000 | 0.001 | 0.001 | 0.000 | 0.000 | 0.000 | 0.000 | 0.002 | 0.001 | 0.005 | 32.1 | 1.36 |
| 0.8 | 0.029 | 0.001 | 0.005 | 0.007 | 0.000 | 0.000 | 0.000 | 0.001 | 0.009 | 0.002 | 0.020 | 58.3 | 2.45 |
| 1.0 | 0.038 | 0.002 | 0.006 | 0.009 | 0.000 | 0.000 | 0.000 | 0.001 | 0.010 | 0.003 | 0.025 | 83.3 | 3.46 |
| 1.2 | 0.056 | 0.002 | 0.010 | 0.013 | 0.000 | 0.000 | 0.000 | 0.001 | 0.009 | 0.003 | 0.027 | 109 | 4.45 |
| 1.4 | 0.097 | 0.004 | 0.020 | 0.021 | 0.000 | 0.000 | 0.000 | 0.002 | 0.013 | 0.005 | 0.045 | 143 | 5.78 |
| 1.6 | 0.105 | 0.006 | 0.024 | 0.021 | 0.000 | 0.000 | 0.000 | 0.002 | 0.016 | 0.006 | 0.055 | 173 | 6.95 |
| 1.8 | 0.108 | 0.008 | 0.024 | 0.020 | 0.000 | 0.000 | 0.000 | 0.002 | 0.013 | 0.009 | 0.056 | 191 | 7.67 |
| 2.0 | 0.089 | 0.006 | 0.020 | 0.013 | 0.000 | 0.000 | 0.000 | 0.002 | 0.010 | 0.012 | 0.054 | 226 | 9 |
| 2.2 | 0.078 | 0.005 | 0.020 | 0.008 | 0.000 | 0.001 | 0.000 | 0.002 | 0.012 | 0.013 | 0.084 | 328 | 12.8 |
| 2.4 | 0.069 | 0.005 | 0.022 | 0.006 | 0.000 | 0.001 | 0.000 | 0.003 | 0.015 | 0.010 | 0.153 | 534 | 20.3 |
| 2.6 | 0.058 | 0.004 | 0.022 | 0.005 | 0.000 | 0.001 | 0.000 | 0.002 | 0.012 | 0.008 | 0.289 | 837 | 31.3 |
| 2.8 | 0.052 | 0.004 | 0.023 | 0.004 | 0.000 | 0.001 | 0.000 | 0.003 | 0.009 | 0.005 | 0.420 | 1180 | 43.5 |
| 3.0 | 0.052 | 0.005 | 0.025 | 0.004 | 0.000 | 0.001 | 0.000 | 0.003 | 0.009 | 0.004 | 0.549 | 1450 | 53.6 |
| 3.2 | 0.054 | 0.006 | 0.026 | 0.003 | 0.000 | 0.001 | 0.001 | 0.003 | 0.010 | 0.005 | 0.642 | 1500 | 55.1 |
| 3.4 | 0.051 | 0.006 | 0.023 | 0.003 | 0.000 | 0.000 | 0.001 | 0.003 | 0.009 | 0.005 | 0.472 | 1170 | 43.1 |
| 3.6 | 0.040 | 0.006 | 0.019 | 0.002 | 0.000 | 0.000 | 0.000 | 0.001 | 0.004 | 0.003 | 0.160 | 652 | 24 |
| 3.8 | 0.037 | 0.011 | 0.019 | 0.002 | 0.000 | 0.000 | 0.000 | 0.001 | 0.002 | 0.002 | 0.043 | 279 | 10.3 |
| 4.0 | 0.034 | 0.012 | 0.017 | 0.002 | 0.000 | 0.000 | 0.000 | 0.001 | 0.001 | 0.002 | 0.028 | 135 | 4.95 |
| 4.2 | 0.031 | 0.012 | 0.013 | 0.002 | 0.000 | 0.000 | 0.000 | 0.001 | 0.001 | 0.002 | 0.033 | 114 | 4.2 |
| 4.4 | 0.032 | 0.013 | 0.011 | 0.002 | 0.000 | 0.000 | 0.000 | 0.001 | 0.002 | 0.002 | 0.044 | 127 | 4.71 |
| 4.6 | 0.031 | 0.013 | 0.010 | 0.001 | 0.000 | 0.000 | 0.000 | 0.001 | 0.004 | 0.002 | 0.047 | 135 | 5.02 |
| 4.8 | 0.030 | 0.014 | 0.010 | 0.001 | 0.000 | 0.000 | 0.000 | 0.001 | 0.004 | 0.002 | 0.044 | 124 | 4.62 |
| 5.0 | 0.024 | 0.014 | 0.008 | 0.001 | 0.000 | 0.000 | 0.000 | 0.001 | 0.002 | 0.001 | 0.028 | 101 | 3.73 |
| 5.2 | 0.025 | 0.018 | 0.008 | 0.001 | 0.000 | 0.000 | 0.000 | 0.001 | 0.001 | 0.001 | 0.024 | 80.8 | 2.94 |
| 5.4 | 0.022 | 0.017 | 0.006 | 0.001 | 0.000 | 0.000 | 0.000 | 0.001 | 0.001 | 0.001 | 0.020 | 67.8 | 2.44 |
| 5.6 | 0.022 | 0.018 | 0.005 | 0.001 | 0.000 | 0.000 | 0.000 | 0.001 | 0.001 | 0.000 | 0.019 | 56.2 | 2 |
| 5.8 | 0.015 | 0.013 | 0.003 | 0.001 | 0.000 | 0.000 | 0.000 | 0.000 | 0.001 | 0.000 | 0.011 | 44.3 | 1.58 |
| 6.0 | 0.012 | 0.013 | 0.002 | 0.000 | 0.000 | 0.000 | 0.000 | 0.001 | 0.001 | 0.000 | 0.007 | 45.4 | 1.65 |
| 6.2 | 0.019 | 0.018 | 0.003 | 0.001 | 0.000 | 0.000 | 0.000 | 0.001 | 0.002 | 0.000 | 0.014 | 79.7 | 3.02 |
| 6.4 | 0.034 | 0.018 | 0.003 | 0.001 | 0.000 | 0.000 | 0.000 | 0.002 | 0.010 | 0.000 | 0.043 | 150 | 5.81 |
| 6.6 | 0.053 | 0.010 | 0.004 | 0.001 | 0.000 | 0.000 | 0.000 | 0.003 | 0.024 | 0.000 | 0.088 | 210 | 8.27 |
| 6.8 | 0.048 | 0.007 | 0.003 | 0.000 | 0.000 | 0.000 | 0.000 | 0.003 | 0.024 | 0.000 | 0.078 | 203 | 8.05 |
| 7.0 | 0.027 | 0.009 | 0.001 | 0.000 | 0.000 | 0.000 | 0.000 | 0.002 | 0.013 | 0.000 | 0.035 | 141 | 5.63 |
| 7.2 | 0.021 | 0.012 | 0.001 | 0.000 | 0.000 | 0.000 | 0.000 | 0.002 | 0.009 | 0.000 | 0.021 | 80.8 | 3.24 |
| 7.4 | 0.010 | 0.006 | 0.000 | 0.000 | 0.000 | 0.000 | 0.000 | 0.001 | 0.004 | 0.000 | 0.009 | 39.9 | 1.61 |
| 7.6 | 0.001 | 0.001 | 0.000 | 0.000 | 0.000 | 0.000 | 0.000 | 0.000 | 0.001 | 0.000 | 0.001 | 14.7 | 0.593 |
| 10.2 | 0.000 | 0.000 | 0.000 | 0.000 | 0.000 | 0.000 | 0.000 | 0.003 | 0.000 | 0.000 | 0.000 | 86.1 | 2.54 |
| 10.4 | 0.000 | 0.000 | 0.000 | 0.000 | 0.000 | 0.000 | 0.000 | 0.094 | 0.000 | 0.000 | 0.000 | 305 | 8.97 |
| 10.6 | 0.001 | 0.000 | 0.000 | 0.000 | 0.000 | 0.000 | 0.000 | 0.521 | 0.000 | 0.000 | 0.000 | 630 | 18.5 |
| 10.8 | 0.002 | 0.000 | 0.000 | 0.000 | 0.000 | 0.000 | 0.000 | 0.707 | 0.001 | 0.000 | 0.001 | 814 | 24 |
| 11.0 | 0.001 | 0.000 | 0.000 | 0.000 | 0.000 | 0.000 | 0.000 | 0.529 | 0.001 | 0.000 | 0.000 | 731 | 21.6 |
| 11.2 | 0.000 | 0.000 | 0.000 | 0.000 | 0.000 | 0.000 | 0.000 | 0.359 | 0.000 | 0.000 | 0.000 | 484 | 14.3 |
| 11.4 | 0.000 | 0.000 | 0.000 | 0.000 | 0.000 | 0.000 | 0.000 | 0.075 | 0.000 | 0.000 | 0.000 | 223 | 6.57 |
| 11.6 | 0.000 | 0.000 | 0.000 | 0.000 | 0.000 | 0.000 | 0.000 | 0.003 | 0.000 | 0.000 | 0.000 | 64.2 | 1.89 |
| 13.0 | 0.000 | 0.000 | 0.000 | 0.000 | 0.000 | 0.009 | 0.000 | 0.000 | 0.000 | 0.000 | 0.000 | 44.7 | 0.525 |
| 13.2 | 0.000 | 0.000 | 0.000 | 0.000 | 0.000 | 0.129 | 0.000 | 0.000 | 0.000 | 0.000 | 0.000 | 113 | 1.33 |
| 13.4 | 0.000 | 0.000 | 0.000 | 0.000 | 0.000 | 0.320 | 0.000 | 0.000 | 0.000 | 0.000 | 0.000 | 157 | 1.85 |
| 13.6 | 0.000 | 0.000 | 0.000 | 0.000 | 0.000 | 0.144 | 0.000 | 0.000 | 0.000 | 0.000 | 0.000 | 118 | 1.39 |
| 13.8 | 0.000 | 0.000 | 0.000 | 0.000 | 0.000 | 0.012 | 0.000 | 0.000 | 0.000 | 0.000 | 0.000 | 48.6 | 0.571 |
| 26.8 | 0.000 | 0.000 | 0.000 | 0.000 | 0.000 | 0.000 | 0.022 | 0.000 | 0.000 | 0.000 | 0.000 | 126 | 7.8 |
| 27.0 | 0.000 | 0.000 | 0.000 | 0.000 | 0.000 | 0.000 | 0.187 | 0.000 | 0.000 | 0.000 | 0.000 | 280 | 17.4 |
| 27.2 | 0.000 | 0.000 | 0.000 | 0.000 | 0.000 | 0.000 | 0.310 | 0.000 | 0.000 | 0.000 | 0.000 | 363 | 22.5 |
| 27.4 | 0.000 | 0.000 | 0.000 | 0.000 | 0.000 | 0.000 | 0.155 | 0.000 | 0.000 | 0.000 | 0.000 | 303 | 18.8 |
| 27.6 | 0.000 | 0.000 | 0.000 | 0.000 | 0.000 | 0.000 | 0.114 | 0.000 | 0.000 | 0.000 | 0.000 | 188 | 11.7 |
| 27.8 | 0.000 | 0.000 | 0.000 | 0.000 | 0.000 | 0.000 | 0.035 | 0.000 | 0.000 | 0.000 | 0.000 | 90 | 5.59 |
| 28.0 | 0.000 | 0.000 | 0.000 | 0.000 | 0.000 | 0.000 | 0.002 | 0.000 | 0.000 | 0.000 | 0.000 | 28.8 | 1.79 |
| 30.2 | 0.000 | 0.000 | 0.000 | 0.000 | 0.001 | 0.000 | 0.000 | 0.000 | 0.000 | 0.000 | 0.000 | 28 | 1.11 |
| 30.4 | 0.000 | 0.000 | 0.000 | 0.000 | 0.031 | 0.000 | 0.000 | 0.000 | 0.000 | 0.000 | 0.000 | 80 | 3.18 |
| 30.6 | 0.000 | 0.000 | 0.000 | 0.000 | 0.108 | 0.000 | 0.000 | 0.000 | 0.000 | 0.000 | 0.000 | 124 | 4.92 |
| 30.8 | 0.000 | 0.000 | 0.000 | 0.000 | 0.064 | 0.000 | 0.000 | 0.000 | 0.000 | 0.000 | 0.000 | 103 | 4.11 |
| 31.0 | 0.000 | 0.000 | 0.000 | 0.000 | 0.006 | 0.000 | 0.000 | 0.000 | 0.000 | 0.000 | 0.000 | 46.6 | 1.85 |

The peaks at 1.5 keV are below. A peak's place in LAK is the energy that has the same share of the electrons above it.

| Phase | Binding energy (eV) | In LAK (eV) | Height (b/eV per atom) | Made of |
| --- | --- | --- | --- | --- |
| F1-2 | 3.1 ± <0.1 | 3.1 | 1520 | Au d 98% |
| F1-2 | 6.7 ± 0.1 | 6.8 | 216 | Au d 87% |
| F1-2 | 10.8 ± 0.1 | 10.9 | 814 | Rb p 100% |
| F1-2 | 13.4 ± 0.2 | 13.6 | 157 | K p 100% |
| F1-2 | 27.2 ± 0.2 | 27.4 | 363 | Rb s 100% |
| F1-2 | 30.6 ± 0.5 | 31.1 | 124 | K s 100% |

### RbMgH3, a competing phase

In r²SCAN, on a 6×6×2 mesh, the highest filled level is at 0.2509 eV. The settings and the last cycles are below, and then, as a sample of VASP's projections, those of the highest filled band at the first k-point. The atoms are 18 H, 6 Mg, 6 Rb, in that order.

```
ENCUT = 500
ISMEAR = 0
SIGMA = 0.03
METAGGA = R2SCAN
LORBIT = 1
RWIGS = 0.6 1.41 1.45

       N       E                     dE             d eps       ncg     rms          rms(c)
DAV:   4    -0.194087382364E+03   -0.24416E-05   -0.21188E-06  1178   0.537E-03    0.270E-02
DAV:   5    -0.194087382193E+03    0.17119E-06   -0.12085E-06  1160   0.399E-03
   1 F= -.19408738E+03 E0= -.19408738E+03  d E =-.162892E-22

band    42 # energy   -0.06082378 # occ.  2.00000000
ion      s     py     pz     px    dxy    dyz    dz2    dxz  x2-y2  fy3x2   fxyz   fyz2    fz3   fxz2   fzx2    fx3    tot
    1  0.036  0.000  0.000  0.000  0.000  0.000  0.000  0.000  0.000  0.000  0.000  0.000  0.000  0.000  0.000  0.000  0.036
    2  0.036  0.000  0.000  0.000  0.000  0.000  0.000  0.000  0.000  0.000  0.000  0.000  0.000  0.000  0.000  0.000  0.036
    3  0.000  0.000  0.000  0.000  0.000  0.000  0.000  0.000  0.000  0.000  0.000  0.000  0.000  0.000  0.000  0.000  0.000
    4  0.000  0.000  0.000  0.000  0.000  0.000  0.000  0.000  0.000  0.000  0.000  0.000  0.000  0.000  0.000  0.000  0.000
    5  0.036  0.000  0.000  0.000  0.000  0.000  0.000  0.000  0.000  0.000  0.000  0.000  0.000  0.000  0.000  0.000  0.036
    6  0.036  0.000  0.000  0.000  0.000  0.000  0.000  0.000  0.000  0.000  0.000  0.000  0.000  0.000  0.000  0.000  0.036
    7  0.022  0.000  0.000  0.000  0.000  0.000  0.000  0.000  0.000  0.000  0.000  0.000  0.000  0.000  0.000  0.000  0.022
    8  0.022  0.000  0.000  0.000  0.000  0.000  0.000  0.000  0.000  0.000  0.000  0.000  0.000  0.000  0.000  0.000  0.022
    9  0.000  0.000  0.000  0.000  0.000  0.000  0.000  0.000  0.000  0.000  0.000  0.000  0.000  0.000  0.000  0.000  0.000
   10  0.000  0.000  0.000  0.000  0.000  0.000  0.000  0.000  0.000  0.000  0.000  0.000  0.000  0.000  0.000  0.000  0.000
   11  0.022  0.000  0.000  0.000  0.000  0.000  0.000  0.000  0.000  0.000  0.000  0.000  0.000  0.000  0.000  0.000  0.022
   12  0.022  0.000  0.000  0.000  0.000  0.000  0.000  0.000  0.000  0.000  0.000  0.000  0.000  0.000  0.000  0.000  0.022
   13  0.022  0.000  0.000  0.000  0.000  0.000  0.000  0.000  0.000  0.000  0.000  0.000  0.000  0.000  0.000  0.000  0.022
   14  0.022  0.000  0.000  0.000  0.000  0.000  0.000  0.000  0.000  0.000  0.000  0.000  0.000  0.000  0.000  0.000  0.022
   15  0.000  0.000  0.000  0.000  0.000  0.000  0.000  0.000  0.000  0.000  0.000  0.000  0.000  0.000  0.000  0.000  0.000
   16  0.000  0.000  0.000  0.000  0.000  0.000  0.000  0.000  0.000  0.000  0.000  0.000  0.000  0.000  0.000  0.000  0.000
   17  0.022  0.000  0.000  0.000  0.000  0.000  0.000  0.000  0.000  0.000  0.000  0.000  0.000  0.000  0.000  0.000  0.022
   18  0.022  0.000  0.000  0.000  0.000  0.000  0.000  0.000  0.000  0.000  0.000  0.000  0.000  0.000  0.000  0.000  0.022
   19  0.000  0.000  0.000  0.000  0.001  0.009  0.000  0.003  0.003  0.000  0.000  0.000  0.000  0.000  0.000  0.000  0.016
   20  0.000  0.000  0.000  0.000  0.001  0.009  0.000  0.003  0.003  0.000  0.000  0.000  0.000  0.000  0.000  0.000  0.016
   21  0.000  0.000  0.000  0.000  0.001  0.009  0.000  0.003  0.003  0.000  0.000  0.000  0.000  0.000  0.000  0.000  0.016
   22  0.000  0.000  0.000  0.000  0.001  0.009  0.000  0.003  0.003  0.000  0.000  0.000  0.000  0.000  0.000  0.000  0.016
   23  0.000  0.000  0.000  0.000  0.001  0.005  0.000  0.002  0.003  0.000  0.000  0.000  0.000  0.000  0.000  0.000  0.011
   24  0.000  0.000  0.000  0.000  0.001  0.005  0.000  0.002  0.003  0.000  0.000  0.000  0.000  0.000  0.000  0.000  0.011
   25  0.000  0.001  0.000  0.000  0.001  0.000  0.000  0.000  0.002  0.000  0.000  0.000  0.000  0.000  0.000  0.000  0.004
   26  0.000  0.001  0.000  0.000  0.001  0.000  0.000  0.000  0.002  0.000  0.000  0.000  0.000  0.000  0.000  0.000  0.004
   27  0.000  0.000  0.000  0.000  0.000  0.002  0.000  0.001  0.001  0.000  0.000  0.000  0.000  0.000  0.000  0.000  0.004
   28  0.000  0.000  0.000  0.000  0.000  0.002  0.000  0.001  0.001  0.000  0.000  0.000  0.000  0.000  0.000  0.000  0.004
   29  0.000  0.000  0.000  0.000  0.000  0.002  0.000  0.001  0.001  0.000  0.000  0.000  0.000  0.000  0.000  0.000  0.004
   30  0.000  0.000  0.000  0.000  0.000  0.002  0.000  0.001  0.001  0.000  0.000  0.000  0.000  0.000  0.000  0.000  0.004
tot    0.318  0.003  0.000  0.001  0.008  0.054  0.000  0.018  0.025  0.000  0.000  0.001  0.000  0.000  0.000  0.000  0.427
```

In LAK, on a 6×6×2 mesh, the highest filled level is at 0.2031 eV. The settings and the last cycles are below, and then, as a sample of VASP's projections, those of the highest filled band at the first k-point. The atoms are 18 H, 6 Mg, 6 Rb, in that order.

```
ENCUT = 500
ISMEAR = 0
SIGMA = 0.03
METAGGA = LAK
LORBIT = 1
RWIGS = 0.6 1.41 1.45

       N       E                     dE             d eps       ncg     rms          rms(c)
DAV:  15     0.265182937078E+02    0.12500E-03   -0.46690E-04  2294   0.603E-02    0.138E-01
DAV:  16     0.265183038937E+02    0.10186E-04   -0.17802E-04  2054   0.435E-02
   1 F= 0.26518304E+02 E0= 0.26518304E+02  d E =-.219809E-19

band    42 # energy   -0.09454386 # occ.  2.00000000
ion      s     py     pz     px    dxy    dyz    dz2    dxz  x2-y2  fy3x2   fxyz   fyz2    fz3   fxz2   fzx2    fx3    tot
    1  0.012  0.000  0.000  0.000  0.000  0.000  0.000  0.000  0.000  0.000  0.000  0.000  0.000  0.000  0.000  0.000  0.012
    2  0.012  0.000  0.000  0.000  0.000  0.000  0.000  0.000  0.000  0.000  0.000  0.000  0.000  0.000  0.000  0.000  0.012
    3  0.049  0.000  0.000  0.000  0.000  0.000  0.000  0.000  0.000  0.000  0.000  0.000  0.000  0.000  0.000  0.000  0.049
    4  0.049  0.000  0.000  0.000  0.000  0.000  0.000  0.000  0.000  0.000  0.000  0.000  0.000  0.000  0.000  0.000  0.049
    5  0.012  0.000  0.000  0.000  0.000  0.000  0.000  0.000  0.000  0.000  0.000  0.000  0.000  0.000  0.000  0.000  0.012
    6  0.012  0.000  0.000  0.000  0.000  0.000  0.000  0.000  0.000  0.000  0.000  0.000  0.000  0.000  0.000  0.000  0.012
    7  0.007  0.000  0.000  0.000  0.000  0.000  0.000  0.000  0.000  0.000  0.000  0.000  0.000  0.000  0.000  0.000  0.007
    8  0.007  0.000  0.000  0.000  0.000  0.000  0.000  0.000  0.000  0.000  0.000  0.000  0.000  0.000  0.000  0.000  0.007
    9  0.028  0.000  0.000  0.000  0.000  0.000  0.000  0.000  0.000  0.000  0.000  0.000  0.000  0.000  0.000  0.000  0.028
   10  0.028  0.000  0.000  0.000  0.000  0.000  0.000  0.000  0.000  0.000  0.000  0.000  0.000  0.000  0.000  0.000  0.028
   11  0.007  0.000  0.000  0.000  0.000  0.000  0.000  0.000  0.000  0.000  0.000  0.000  0.000  0.000  0.000  0.000  0.007
   12  0.007  0.000  0.000  0.000  0.000  0.000  0.000  0.000  0.000  0.000  0.000  0.000  0.000  0.000  0.000  0.000  0.007
   13  0.007  0.000  0.000  0.000  0.000  0.000  0.000  0.000  0.000  0.000  0.000  0.000  0.000  0.000  0.000  0.000  0.007
   14  0.007  0.000  0.000  0.000  0.000  0.000  0.000  0.000  0.000  0.000  0.000  0.000  0.000  0.000  0.000  0.000  0.007
   15  0.028  0.000  0.000  0.000  0.000  0.000  0.000  0.000  0.000  0.000  0.000  0.000  0.000  0.000  0.000  0.000  0.028
   16  0.028  0.000  0.000  0.000  0.000  0.000  0.000  0.000  0.000  0.000  0.000  0.000  0.000  0.000  0.000  0.000  0.028
   17  0.007  0.000  0.000  0.000  0.000  0.000  0.000  0.000  0.000  0.000  0.000  0.000  0.000  0.000  0.000  0.000  0.007
   18  0.007  0.000  0.000  0.000  0.000  0.000  0.000  0.000  0.000  0.000  0.000  0.000  0.000  0.000  0.000  0.000  0.007
   19  0.000  0.000  0.000  0.000  0.003  0.003  0.000  0.009  0.001  0.000  0.000  0.000  0.000  0.000  0.000  0.000  0.016
   20  0.000  0.000  0.000  0.000  0.003  0.003  0.000  0.009  0.001  0.000  0.000  0.000  0.000  0.000  0.000  0.000  0.016
   21  0.000  0.000  0.000  0.000  0.003  0.003  0.000  0.009  0.001  0.000  0.000  0.000  0.000  0.000  0.000  0.000  0.016
   22  0.000  0.000  0.000  0.000  0.003  0.003  0.000  0.009  0.001  0.000  0.000  0.000  0.000  0.000  0.000  0.000  0.016
   23  0.000  0.000  0.000  0.000  0.003  0.002  0.000  0.005  0.001  0.000  0.000  0.000  0.000  0.000  0.000  0.000  0.011
   24  0.000  0.000  0.000  0.000  0.003  0.002  0.000  0.005  0.001  0.000  0.000  0.000  0.000  0.000  0.000  0.000  0.011
   25  0.000  0.000  0.000  0.001  0.002  0.000  0.000  0.000  0.001  0.000  0.000  0.000  0.000  0.000  0.000  0.000  0.004
   26  0.000  0.000  0.000  0.001  0.002  0.000  0.000  0.000  0.001  0.000  0.000  0.000  0.000  0.000  0.000  0.000  0.004
   27  0.000  0.000  0.000  0.000  0.001  0.001  0.000  0.002  0.000  0.000  0.000  0.000  0.000  0.000  0.000  0.000  0.004
   28  0.000  0.000  0.000  0.000  0.001  0.001  0.000  0.002  0.000  0.000  0.000  0.000  0.000  0.000  0.000  0.000  0.004
   29  0.000  0.000  0.000  0.000  0.001  0.001  0.000  0.002  0.000  0.000  0.000  0.000  0.000  0.000  0.000  0.000  0.004
   30  0.000  0.000  0.000  0.000  0.001  0.001  0.000  0.002  0.000  0.000  0.000  0.000  0.000  0.000  0.000  0.000  0.004
tot    0.317  0.001  0.000  0.003  0.025  0.018  0.000  0.054  0.008  0.000  0.000  0.000  0.000  0.001  0.000  0.000  0.427
```

The filled states of r²SCAN, per eV and atom, summed from VASP's projections with a Gaussian of standard deviation 0.15 eV, and the two spectra in barns per eV and atom, are below. Rows with next to no filled states are left out.

| Binding energy (eV) | H s | Mg s | Mg p | Mg d | Rb s | Rb p | Rb d | At 1.5 keV | At 6 keV |
| --- | --- | --- | --- | --- | --- | --- | --- | --- | --- |
| -0.2 | 0.003 | 0.000 | 0.000 | 0.001 | 0.000 | 0.000 | 0.000 | 0.487 | 0.0102 |
| 0.0 | 0.020 | 0.000 | 0.001 | 0.005 | 0.000 | 0.000 | 0.000 | 1.76 | 0.0382 |
| 0.2 | 0.066 | 0.000 | 0.003 | 0.016 | 0.000 | 0.001 | 0.002 | 4.35 | 0.0984 |
| 0.4 | 0.095 | 0.000 | 0.007 | 0.022 | 0.000 | 0.002 | 0.004 | 7.9 | 0.187 |
| 0.6 | 0.094 | 0.001 | 0.011 | 0.019 | 0.000 | 0.004 | 0.004 | 11.6 | 0.286 |
| 0.8 | 0.094 | 0.001 | 0.015 | 0.017 | 0.000 | 0.005 | 0.004 | 15 | 0.38 |
| 1.0 | 0.093 | 0.001 | 0.021 | 0.014 | 0.001 | 0.005 | 0.004 | 19.2 | 0.494 |
| 1.2 | 0.108 | 0.002 | 0.032 | 0.012 | 0.001 | 0.008 | 0.005 | 25.1 | 0.651 |
| 1.4 | 0.115 | 0.002 | 0.040 | 0.010 | 0.001 | 0.010 | 0.004 | 31 | 0.813 |
| 1.6 | 0.117 | 0.003 | 0.047 | 0.007 | 0.001 | 0.011 | 0.004 | 35.7 | 0.946 |
| 1.8 | 0.136 | 0.002 | 0.061 | 0.004 | 0.001 | 0.014 | 0.005 | 37.4 | 1 |
| 2.0 | 0.117 | 0.003 | 0.055 | 0.003 | 0.002 | 0.011 | 0.004 | 32.7 | 0.889 |
| 2.2 | 0.054 | 0.005 | 0.024 | 0.001 | 0.001 | 0.005 | 0.002 | 25.4 | 0.703 |
| 2.4 | 0.047 | 0.013 | 0.016 | 0.001 | 0.001 | 0.005 | 0.002 | 23 | 0.644 |
| 2.6 | 0.050 | 0.019 | 0.015 | 0.001 | 0.001 | 0.007 | 0.002 | 23.4 | 0.661 |
| 2.8 | 0.037 | 0.016 | 0.010 | 0.001 | 0.001 | 0.006 | 0.001 | 20.4 | 0.579 |
| 3.0 | 0.013 | 0.006 | 0.004 | 0.000 | 0.000 | 0.002 | 0.000 | 17.1 | 0.485 |
| 3.2 | 0.017 | 0.012 | 0.004 | 0.000 | 0.000 | 0.003 | 0.001 | 22.1 | 0.627 |
| 3.4 | 0.044 | 0.034 | 0.008 | 0.001 | 0.001 | 0.010 | 0.001 | 32.3 | 0.923 |
| 3.6 | 0.043 | 0.034 | 0.008 | 0.001 | 0.001 | 0.011 | 0.001 | 35.4 | 1.02 |
| 3.8 | 0.020 | 0.017 | 0.003 | 0.000 | 0.001 | 0.005 | 0.000 | 32.7 | 0.941 |
| 4.0 | 0.030 | 0.032 | 0.004 | 0.001 | 0.001 | 0.010 | 0.001 | 32.8 | 0.949 |
| 4.2 | 0.037 | 0.041 | 0.005 | 0.001 | 0.001 | 0.012 | 0.001 | 31.7 | 0.926 |
| 4.4 | 0.024 | 0.026 | 0.003 | 0.000 | 0.001 | 0.007 | 0.000 | 25.2 | 0.748 |
| 4.6 | 0.016 | 0.018 | 0.001 | 0.000 | 0.001 | 0.004 | 0.000 | 17.1 | 0.523 |
| 4.8 | 0.011 | 0.012 | 0.001 | 0.000 | 0.001 | 0.002 | 0.000 | 10.9 | 0.344 |
| 5.0 | 0.008 | 0.008 | 0.000 | 0.000 | 0.001 | 0.001 | 0.000 | 6.57 | 0.212 |
| 5.2 | 0.003 | 0.004 | 0.000 | 0.000 | 0.000 | 0.000 | 0.000 | 3.32 | 0.109 |
| 5.4 | 0.001 | 0.001 | 0.000 | 0.000 | 0.000 | 0.000 | 0.000 | 1.23 | 0.0411 |
| 9.4 | 0.000 | 0.000 | 0.000 | 0.000 | 0.000 | 0.016 | 0.000 | 238 | 7 |
| 9.6 | 0.000 | 0.000 | 0.000 | 0.000 | 0.000 | 0.309 | 0.000 | 766 | 22.5 |
| 9.8 | 0.001 | 0.000 | 0.001 | 0.000 | 0.000 | 1.223 | 0.000 | 1500 | 44.2 |
| 10.0 | 0.003 | 0.001 | 0.001 | 0.000 | 0.000 | 1.627 | 0.000 | 1910 | 56.3 |
| 10.2 | 0.005 | 0.003 | 0.002 | 0.000 | 0.000 | 1.366 | 0.000 | 1650 | 48.6 |
| 10.4 | 0.003 | 0.002 | 0.001 | 0.000 | 0.000 | 0.527 | 0.000 | 954 | 28.1 |
| 10.6 | 0.000 | 0.000 | 0.000 | 0.000 | 0.000 | 0.057 | 0.000 | 351 | 10.3 |
| 10.8 | 0.000 | 0.000 | 0.000 | 0.000 | 0.000 | 0.001 | 0.000 | 78 | 2.3 |
| 25.8 | 0.000 | 0.000 | 0.000 | 0.000 | 0.001 | 0.000 | 0.000 | 82 | 5.09 |
| 26.0 | 0.000 | 0.000 | 0.000 | 0.000 | 0.052 | 0.000 | 0.000 | 342 | 21.2 |
| 26.2 | 0.000 | 0.000 | 0.000 | 0.000 | 0.501 | 0.000 | 0.000 | 783 | 48.6 |
| 26.4 | 0.000 | 0.000 | 0.000 | 0.000 | 0.942 | 0.000 | 0.000 | 984 | 61.1 |
| 26.6 | 0.000 | 0.000 | 0.000 | 0.000 | 0.337 | 0.000 | 0.000 | 678 | 42.1 |
| 26.8 | 0.000 | 0.000 | 0.000 | 0.000 | 0.022 | 0.000 | 0.000 | 255 | 15.9 |

The peaks at 1.5 keV are below. A peak's place in LAK is the energy that has the same share of the electrons above it.

| Phase | Binding energy (eV) | In LAK (eV) | Height (b/eV per atom) | Made of |
| --- | --- | --- | --- | --- |
| RbMgH3 | 1.8 ± 0.1 | 1.7 | 37.4 | Rb p 72%, Mg p 13% |
| RbMgH3 | 3.6 ± 0.1 | 3.5 | 35.4 | Rb p 57%, Mg s 36% |
| RbMgH3 | 10.0 ± <0.1 | 10.0 | 1910 | Rb p 100% |
| RbMgH3 | 26.4 ± <0.1 | 26.4 | 984 | Rb s 100% |

### H2, a competing phase

In r²SCAN, on a 8×8×6 mesh, the highest filled level is at -8.9380 eV. The settings and the last cycles are below, and then, as a sample of VASP's projections, those of the highest filled band at the first k-point. The atoms are 4 H, in that order.

```
ENCUT = 500
ISMEAR = 0
SIGMA = 0.03
METAGGA = R2SCAN
LORBIT = 1
RWIGS = 0.6

       N       E                     dE             d eps       ncg     rms          rms(c)
DAV:   4    -0.137833803919E+02    0.38456E-05   -0.26899E-06  2000   0.123E-02    0.235E-03
DAV:   5    -0.137833781425E+02    0.22494E-05   -0.70849E-07  1736   0.591E-03
   1 F= -.13783378E+02 E0= -.13783378E+02  d E =-.438344E-11

band     2 # energy   -8.98780667 # occ.  2.00000000
ion      s     py     pz     px    dxy    dyz    dz2    dxz  x2-y2    tot
    1  0.152  0.003  0.003  0.000  0.000  0.001  0.000  0.000  0.000  0.159
    2  0.152  0.003  0.003  0.000  0.000  0.001  0.000  0.000  0.000  0.159
    3  0.152  0.003  0.003  0.000  0.000  0.001  0.000  0.000  0.000  0.159
    4  0.152  0.003  0.003  0.000  0.000  0.001  0.000  0.000  0.000  0.159
tot    0.606  0.012  0.012  0.000  0.000  0.003  0.000  0.000  0.001  0.634
```

In LAK, on a 8×8×6 mesh, the highest filled level is at -9.0390 eV. The settings and the last cycles are below, and then, as a sample of VASP's projections, those of the highest filled band at the first k-point. The atoms are 4 H, in that order.

```
ENCUT = 500
ISMEAR = 0
SIGMA = 0.03
METAGGA = LAK
LORBIT = 1
RWIGS = 0.6

       N       E                     dE             d eps       ncg     rms          rms(c)
DAV:   5    -0.139260425554E+02   -0.53574E-05   -0.73755E-06  1714   0.191E-02    0.119E-03
DAV:   6    -0.139260449032E+02   -0.23478E-05   -0.30057E-07  1208   0.331E-03
   1 F= -.13926045E+02 E0= -.13926045E+02  d E =-.102530E-16

band     2 # energy   -9.09010251 # occ.  2.00000000
ion      s     py     pz     px    dxy    dyz    dz2    dxz  x2-y2    tot
    1  0.152  0.003  0.003  0.000  0.000  0.001  0.000  0.000  0.000  0.159
    2  0.152  0.003  0.003  0.000  0.000  0.001  0.000  0.000  0.000  0.159
    3  0.152  0.003  0.003  0.000  0.000  0.001  0.000  0.000  0.000  0.159
    4  0.152  0.003  0.003  0.000  0.000  0.001  0.000  0.000  0.000  0.159
tot    0.606  0.012  0.012  0.000  0.000  0.002  0.000  0.000  0.001  0.634
```

The filled states of r²SCAN, per eV and atom, summed from VASP's projections with a Gaussian of standard deviation 0.15 eV, and the two spectra in barns per eV and atom, are below. Rows with next to no filled states are left out.

| Binding energy (eV) | H s | H p | At 1.5 keV | At 6 keV |
| --- | --- | --- | --- | --- |
| -0.4 | 0.002 | 0.000 | 0.255 | 0.00229 |
| -0.2 | 0.049 | 0.002 | 0.993 | 0.00889 |
| 0.0 | 0.313 | 0.012 | 2.34 | 0.021 |
| 0.2 | 0.602 | 0.024 | 3.55 | 0.0318 |
| 0.4 | 0.580 | 0.022 | 3.77 | 0.0338 |
| 0.6 | 0.425 | 0.016 | 3.1 | 0.0278 |
| 0.8 | 0.262 | 0.010 | 2.21 | 0.0198 |
| 1.0 | 0.197 | 0.007 | 1.54 | 0.0138 |
| 1.2 | 0.135 | 0.005 | 1.1 | 0.00983 |
| 1.4 | 0.104 | 0.004 | 0.803 | 0.00719 |
| 1.6 | 0.079 | 0.003 | 0.58 | 0.00519 |
| 1.8 | 0.049 | 0.002 | 0.377 | 0.00338 |
| 2.0 | 0.023 | 0.001 | 0.202 | 0.00181 |
| 2.2 | 0.004 | 0.000 | 0.0795 | 0.000711 |

The peaks at 1.5 keV are below. A peak's place in LAK is the energy that has the same share of the electrons above it.

| Phase | Binding energy (eV) | In LAK (eV) | Height (b/eV per atom) | Made of |
| --- | --- | --- | --- | --- |
| H2 | 0.3 ± <0.1 | 0.3 | 3.81 | H s 100% |

### MgAu, a competing phase

In r²SCAN, on a 11×11×11 mesh, the Fermi level is at 6.5772 eV. The settings and the last cycles are below, and then, as a sample of VASP's projections, those of the highest filled band at the first k-point. The atoms are 1 Mg, 1 Au, in that order.

```
ENCUT = 500
ISMEAR = 0
SIGMA = 0.1
METAGGA = R2SCAN
LORBIT = 1
RWIGS = 1.41 1.36

       N       E                     dE             d eps       ncg     rms          rms(c)
DAV:   5    -0.552664122821E+02   -0.93107E-05   -0.11435E-05  3144   0.434E-02    0.448E-03
DAV:   6    -0.552664116569E+02    0.62520E-06   -0.30861E-07  1684   0.132E-02
   1 F= -.55266412E+02 E0= -.55264607E+02  d E =-.360982E-02

band    10 # energy    2.22329046 # occ.  2.00000000
ion      s     py     pz     px    dxy    dyz    dz2    dxz  x2-y2  fy3x2   fxyz   fyz2    fz3   fxz2   fzx2    fx3    tot
    1  0.000  0.000  0.000  0.000  0.010  0.000  0.000  0.000  0.000  0.000  0.000  0.000  0.000  0.000  0.000  0.000  0.010
    2  0.000  0.000  0.000  0.000  0.912  0.001  0.000  0.000  0.000  0.000  0.000  0.000  0.000  0.000  0.000  0.000  0.913
tot    0.000  0.000  0.000  0.000  0.922  0.001  0.000  0.000  0.000  0.000  0.000  0.000  0.000  0.000  0.000  0.000  0.924
```

In LAK, on a 11×11×11 mesh, the Fermi level is at 6.7910 eV. The settings and the last cycles are below, and then, as a sample of VASP's projections, those of the highest filled band at the first k-point. The atoms are 1 Mg, 1 Au, in that order.

```
ENCUT = 500
ISMEAR = 0
SIGMA = 0.1
METAGGA = LAK
LORBIT = 1
RWIGS = 1.41 1.36

       N       E                     dE             d eps       ncg     rms          rms(c)
DAV:   6     0.546009953781E+02   -0.72455E-05   -0.10185E-05  3324   0.237E-02    0.351E-03
DAV:   7     0.546009937018E+02   -0.16763E-05   -0.22734E-06  2520   0.127E-02
   1 F= 0.54600994E+02 E0= 0.54602750E+02  d E =-.351231E-02

band    10 # energy    2.40284090 # occ.  2.00000000
ion      s     py     pz     px    dxy    dyz    dz2    dxz  x2-y2  fy3x2   fxyz   fyz2    fz3   fxz2   fzx2    fx3    tot
    1  0.000  0.000  0.000  0.000  0.011  0.000  0.000  0.000  0.000  0.000  0.000  0.000  0.000  0.000  0.000  0.000  0.011
    2  0.000  0.000  0.000  0.000  0.913  0.000  0.000  0.000  0.000  0.000  0.000  0.000  0.000  0.000  0.000  0.000  0.913
tot    0.000  0.000  0.000  0.000  0.924  0.000  0.000  0.000  0.000  0.000  0.000  0.000  0.000  0.000  0.000  0.000  0.924
```

The filled states of r²SCAN, per eV and atom, summed from VASP's projections with a Gaussian of standard deviation 0.15 eV, and the two spectra in barns per eV and atom, are below. Rows with next to no filled states are left out.

| Binding energy (eV) | Mg s | Mg p | Mg d | Mg f | Au s | Au p | Au d | At 1.5 keV | At 6 keV |
| --- | --- | --- | --- | --- | --- | --- | --- | --- | --- |
| -0.4 | 0.000 | 0.000 | 0.000 | 0.000 | 0.000 | 0.000 | 0.001 | 14.8 | 0.673 |
| -0.2 | 0.002 | 0.005 | 0.001 | 0.000 | 0.002 | 0.005 | 0.008 | 45.5 | 2.08 |
| 0.0 | 0.007 | 0.018 | 0.003 | 0.000 | 0.008 | 0.016 | 0.025 | 92.3 | 4.28 |
| 0.2 | 0.008 | 0.025 | 0.006 | 0.001 | 0.016 | 0.026 | 0.031 | 143 | 6.68 |
| 0.4 | 0.016 | 0.032 | 0.009 | 0.001 | 0.023 | 0.037 | 0.048 | 184 | 8.57 |
| 0.6 | 0.020 | 0.032 | 0.008 | 0.001 | 0.018 | 0.037 | 0.057 | 199 | 9.12 |
| 0.8 | 0.014 | 0.022 | 0.004 | 0.001 | 0.015 | 0.023 | 0.039 | 197 | 9.03 |
| 1.0 | 0.016 | 0.036 | 0.006 | 0.001 | 0.025 | 0.036 | 0.053 | 208 | 9.62 |
| 1.2 | 0.016 | 0.043 | 0.008 | 0.001 | 0.026 | 0.044 | 0.058 | 211 | 9.85 |
| 1.4 | 0.009 | 0.026 | 0.006 | 0.001 | 0.024 | 0.027 | 0.037 | 197 | 9.18 |
| 1.6 | 0.011 | 0.021 | 0.005 | 0.000 | 0.024 | 0.022 | 0.050 | 203 | 9.2 |
| 1.8 | 0.014 | 0.021 | 0.004 | 0.000 | 0.024 | 0.022 | 0.062 | 238 | 10.6 |
| 2.0 | 0.012 | 0.024 | 0.007 | 0.001 | 0.042 | 0.023 | 0.081 | 290 | 12.7 |
| 2.2 | 0.013 | 0.023 | 0.006 | 0.001 | 0.043 | 0.020 | 0.103 | 330 | 14.2 |
| 2.4 | 0.010 | 0.018 | 0.005 | 0.001 | 0.042 | 0.014 | 0.109 | 338 | 14.4 |
| 2.6 | 0.006 | 0.016 | 0.005 | 0.000 | 0.039 | 0.012 | 0.090 | 325 | 13.8 |
| 2.8 | 0.006 | 0.019 | 0.004 | 0.000 | 0.035 | 0.014 | 0.096 | 326 | 13.7 |
| 3.0 | 0.008 | 0.018 | 0.004 | 0.000 | 0.033 | 0.015 | 0.108 | 348 | 14.4 |
| 3.2 | 0.011 | 0.016 | 0.004 | 0.001 | 0.031 | 0.015 | 0.114 | 398 | 16.1 |
| 3.4 | 0.012 | 0.011 | 0.003 | 0.000 | 0.019 | 0.013 | 0.132 | 529 | 20.7 |
| 3.6 | 0.014 | 0.011 | 0.003 | 0.000 | 0.017 | 0.014 | 0.287 | 749 | 28.6 |
| 3.8 | 0.012 | 0.011 | 0.004 | 0.001 | 0.021 | 0.014 | 0.309 | 1050 | 39.6 |
| 4.0 | 0.014 | 0.014 | 0.006 | 0.001 | 0.027 | 0.018 | 0.438 | 1600 | 60.1 |
| 4.2 | 0.015 | 0.018 | 0.008 | 0.003 | 0.026 | 0.022 | 0.868 | 2560 | 95.3 |
| 4.4 | 0.012 | 0.019 | 0.012 | 0.005 | 0.020 | 0.018 | 1.348 | 3760 | 139 |
| 4.6 | 0.009 | 0.019 | 0.021 | 0.007 | 0.025 | 0.013 | 1.825 | 4900 | 181 |
| 4.8 | 0.005 | 0.026 | 0.028 | 0.008 | 0.033 | 0.012 | 2.224 | 5560 | 205 |
| 5.0 | 0.003 | 0.039 | 0.023 | 0.008 | 0.019 | 0.012 | 2.079 | 5440 | 200 |
| 5.2 | 0.007 | 0.043 | 0.018 | 0.006 | 0.011 | 0.014 | 1.703 | 4780 | 176 |
| 5.4 | 0.019 | 0.040 | 0.014 | 0.004 | 0.010 | 0.017 | 1.304 | 4260 | 157 |
| 5.6 | 0.025 | 0.055 | 0.016 | 0.004 | 0.021 | 0.021 | 1.522 | 4240 | 157 |
| 5.8 | 0.029 | 0.062 | 0.019 | 0.005 | 0.034 | 0.018 | 1.693 | 4250 | 157 |
| 6.0 | 0.030 | 0.047 | 0.020 | 0.004 | 0.039 | 0.012 | 1.437 | 3730 | 138 |
| 6.2 | 0.039 | 0.038 | 0.013 | 0.001 | 0.038 | 0.008 | 0.899 | 2840 | 106 |
| 6.4 | 0.073 | 0.037 | 0.009 | 0.001 | 0.042 | 0.012 | 0.691 | 2060 | 77.1 |
| 6.6 | 0.077 | 0.028 | 0.008 | 0.001 | 0.053 | 0.011 | 0.503 | 1440 | 54.6 |
| 6.8 | 0.050 | 0.025 | 0.005 | 0.000 | 0.068 | 0.009 | 0.242 | 881 | 34.5 |
| 7.0 | 0.028 | 0.021 | 0.002 | 0.000 | 0.061 | 0.007 | 0.088 | 476 | 19.8 |
| 7.2 | 0.025 | 0.022 | 0.001 | 0.000 | 0.066 | 0.006 | 0.054 | 272 | 12.3 |
| 7.4 | 0.029 | 0.019 | 0.001 | 0.000 | 0.063 | 0.006 | 0.039 | 184 | 8.94 |
| 7.6 | 0.022 | 0.012 | 0.001 | 0.000 | 0.045 | 0.004 | 0.020 | 132 | 6.74 |
| 7.8 | 0.026 | 0.011 | 0.000 | 0.000 | 0.047 | 0.004 | 0.014 | 98.3 | 5.26 |
| 8.0 | 0.024 | 0.007 | 0.000 | 0.000 | 0.039 | 0.003 | 0.008 | 75.3 | 4.21 |
| 8.2 | 0.020 | 0.005 | 0.000 | 0.000 | 0.031 | 0.002 | 0.004 | 60.2 | 3.49 |
| 8.4 | 0.025 | 0.005 | 0.000 | 0.000 | 0.038 | 0.002 | 0.004 | 50.8 | 3.03 |
| 8.6 | 0.017 | 0.003 | 0.000 | 0.000 | 0.025 | 0.001 | 0.002 | 41.4 | 2.52 |
| 8.8 | 0.016 | 0.002 | 0.000 | 0.000 | 0.023 | 0.001 | 0.001 | 33.9 | 2.1 |
| 9.0 | 0.018 | 0.002 | 0.000 | 0.000 | 0.024 | 0.001 | 0.000 | 28.6 | 1.79 |
| 9.2 | 0.012 | 0.001 | 0.000 | 0.000 | 0.016 | 0.000 | 0.000 | 22.2 | 1.4 |
| 9.4 | 0.009 | 0.000 | 0.000 | 0.000 | 0.013 | 0.000 | 0.000 | 15.2 | 0.963 |

The peaks at 1.5 keV are below. A peak's place in LAK is the energy that has the same share of the electrons above it.

| Phase | Binding energy (eV) | In LAK (eV) | Height (b/eV per atom) | Made of |
| --- | --- | --- | --- | --- |
| MgAu | 4.9 ± <0.1 | 4.9 | 5600 | Au d 99% |

### KMgH3, a competing phase

In r²SCAN, on a 7×7×7 mesh, the highest filled level is at 0.8808 eV. The settings and the last cycles are below, and then, as a sample of VASP's projections, those of the highest filled band at the first k-point. The atoms are 3 H, 1 Mg, 1 K, in that order.

```
ENCUT = 500
ISMEAR = 0
SIGMA = 0.03
METAGGA = R2SCAN
LORBIT = 1
RWIGS = 0.6 1.41 1.45

       N       E                     dE             d eps       ncg     rms          rms(c)
DAV:   5    -0.247690972104E+02   -0.51299E-05   -0.52430E-05  1216   0.564E-02    0.251E-02
DAV:   6    -0.247690973079E+02   -0.97447E-07   -0.97001E-07   400   0.787E-03
   1 F= -.24769097E+02 E0= -.24769097E+02  d E =-.261489E-25

band     7 # energy    0.45053589 # occ.  2.00000000
ion      s     py     pz     px    dxy    dyz    dz2    dxz  x2-y2    tot
    1  0.161  0.000  0.000  0.000  0.000  0.000  0.000  0.000  0.000  0.161
    2  0.000  0.000  0.000  0.000  0.000  0.000  0.000  0.000  0.000  0.000
    3  0.161  0.000  0.000  0.000  0.000  0.000  0.000  0.000  0.000  0.161
    4  0.000  0.000  0.000  0.000  0.000  0.000  0.000  0.000  0.092  0.092
    5  0.000  0.000  0.000  0.000  0.000  0.000  0.000  0.000  0.029  0.029
tot    0.322  0.000  0.000  0.000  0.000  0.000  0.000  0.000  0.121  0.444
```

In LAK, on a 7×7×7 mesh, the highest filled level is at 0.8243 eV. The settings and the last cycles are below, and then, as a sample of VASP's projections, those of the highest filled band at the first k-point. The atoms are 3 H, 1 Mg, 1 K, in that order.

```
ENCUT = 500
ISMEAR = 0
SIGMA = 0.03
METAGGA = LAK
LORBIT = 1
RWIGS = 0.6 1.41 1.45

       N       E                     dE             d eps       ncg     rms          rms(c)
DAV:   5    -0.133745032490E+02    0.38331E-04   -0.19332E-04  1232   0.101E-01    0.131E-02
DAV:   6    -0.133745021142E+02    0.11348E-05   -0.63561E-06   896   0.218E-02
   1 F= -.13374502E+02 E0= -.13374502E+02  d E =-.270387E-31

band     7 # energy    0.41566852 # occ.  2.00000000
ion      s     py     pz     px    dxy    dyz    dz2    dxz  x2-y2    tot
    1  0.054  0.000  0.000  0.000  0.000  0.000  0.000  0.000  0.000  0.054
    2  0.215  0.000  0.000  0.000  0.000  0.000  0.000  0.000  0.000  0.215
    3  0.054  0.000  0.000  0.000  0.000  0.000  0.000  0.000  0.000  0.054
    4  0.000  0.000  0.000  0.000  0.000  0.000  0.093  0.000  0.000  0.093
    5  0.000  0.000  0.000  0.000  0.000  0.000  0.028  0.000  0.000  0.028
tot    0.322  0.000  0.000  0.000  0.000  0.000  0.121  0.000  0.000  0.443
```

The filled states of r²SCAN, per eV and atom, summed from VASP's projections with a Gaussian of standard deviation 0.15 eV, and the two spectra in barns per eV and atom, are below. Rows with next to no filled states are left out.

| Binding energy (eV) | H s | Mg s | Mg p | Mg d | K s | K p | K d | At 1.5 keV | At 6 keV |
| --- | --- | --- | --- | --- | --- | --- | --- | --- | --- |
| -0.2 | 0.003 | 0.000 | 0.000 | 0.001 | 0.000 | 0.000 | 0.000 | 0.0932 | 0.000929 |
| 0.0 | 0.013 | 0.000 | 0.000 | 0.004 | 0.000 | 0.000 | 0.000 | 0.346 | 0.00359 |
| 0.2 | 0.040 | 0.000 | 0.002 | 0.010 | 0.000 | 0.000 | 0.001 | 0.918 | 0.00964 |
| 0.4 | 0.083 | 0.000 | 0.007 | 0.020 | 0.000 | 0.000 | 0.004 | 1.74 | 0.0184 |
| 0.6 | 0.094 | 0.000 | 0.011 | 0.021 | 0.000 | 0.001 | 0.005 | 2.58 | 0.0286 |
| 0.8 | 0.068 | 0.000 | 0.010 | 0.014 | 0.000 | 0.001 | 0.004 | 3.55 | 0.0441 |
| 1.0 | 0.082 | 0.002 | 0.019 | 0.013 | 0.000 | 0.001 | 0.005 | 5.17 | 0.0689 |
| 1.2 | 0.105 | 0.002 | 0.029 | 0.014 | 0.000 | 0.003 | 0.006 | 7.41 | 0.0981 |
| 1.4 | 0.119 | 0.002 | 0.039 | 0.013 | 0.001 | 0.006 | 0.006 | 9.7 | 0.125 |
| 1.6 | 0.103 | 0.002 | 0.037 | 0.009 | 0.001 | 0.006 | 0.005 | 11.8 | 0.152 |
| 1.8 | 0.117 | 0.002 | 0.051 | 0.004 | 0.001 | 0.008 | 0.006 | 14.2 | 0.189 |
| 2.0 | 0.151 | 0.002 | 0.070 | 0.003 | 0.002 | 0.011 | 0.007 | 15.5 | 0.223 |
| 2.2 | 0.092 | 0.003 | 0.043 | 0.002 | 0.003 | 0.006 | 0.004 | 13.6 | 0.223 |
| 2.4 | 0.050 | 0.004 | 0.023 | 0.001 | 0.003 | 0.003 | 0.002 | 10.2 | 0.195 |
| 2.6 | 0.030 | 0.007 | 0.011 | 0.001 | 0.001 | 0.002 | 0.002 | 8.51 | 0.181 |
| 2.8 | 0.025 | 0.012 | 0.006 | 0.001 | 0.000 | 0.002 | 0.002 | 9.66 | 0.216 |
| 3.0 | 0.037 | 0.023 | 0.007 | 0.002 | 0.000 | 0.003 | 0.003 | 12.9 | 0.291 |
| 3.2 | 0.036 | 0.023 | 0.006 | 0.001 | 0.000 | 0.004 | 0.002 | 16.6 | 0.376 |
| 3.4 | 0.046 | 0.033 | 0.007 | 0.001 | 0.001 | 0.007 | 0.002 | 20.5 | 0.463 |
| 3.6 | 0.048 | 0.036 | 0.007 | 0.001 | 0.001 | 0.008 | 0.002 | 23.1 | 0.523 |
| 3.8 | 0.042 | 0.034 | 0.005 | 0.001 | 0.001 | 0.008 | 0.001 | 23.2 | 0.531 |
| 4.0 | 0.041 | 0.034 | 0.005 | 0.001 | 0.002 | 0.008 | 0.001 | 20.6 | 0.479 |
| 4.2 | 0.022 | 0.018 | 0.003 | 0.000 | 0.001 | 0.004 | 0.000 | 16.5 | 0.392 |
| 4.4 | 0.021 | 0.018 | 0.002 | 0.000 | 0.002 | 0.003 | 0.000 | 14 | 0.346 |
| 4.6 | 0.025 | 0.023 | 0.002 | 0.000 | 0.002 | 0.004 | 0.000 | 12.8 | 0.324 |
| 4.8 | 0.015 | 0.013 | 0.001 | 0.000 | 0.001 | 0.002 | 0.000 | 10.3 | 0.266 |
| 5.0 | 0.010 | 0.010 | 0.001 | 0.000 | 0.001 | 0.001 | 0.000 | 7.69 | 0.205 |
| 5.2 | 0.010 | 0.010 | 0.000 | 0.000 | 0.001 | 0.001 | 0.000 | 5.81 | 0.16 |
| 5.4 | 0.006 | 0.006 | 0.000 | 0.000 | 0.001 | 0.000 | 0.000 | 3.77 | 0.105 |
| 5.6 | 0.002 | 0.002 | 0.000 | 0.000 | 0.000 | 0.000 | 0.000 | 1.78 | 0.0503 |
| 12.2 | 0.000 | 0.000 | 0.000 | 0.000 | 0.000 | 0.007 | 0.000 | 131 | 1.53 |
| 12.4 | 0.000 | 0.000 | 0.000 | 0.000 | 0.000 | 0.224 | 0.000 | 497 | 5.82 |
| 12.6 | 0.001 | 0.000 | 0.001 | 0.000 | 0.000 | 1.512 | 0.000 | 1080 | 12.6 |
| 12.8 | 0.002 | 0.001 | 0.001 | 0.000 | 0.000 | 2.507 | 0.000 | 1340 | 15.7 |
| 13.0 | 0.002 | 0.001 | 0.001 | 0.000 | 0.000 | 1.143 | 0.000 | 959 | 11.2 |
| 13.2 | 0.000 | 0.000 | 0.000 | 0.000 | 0.000 | 0.131 | 0.000 | 396 | 4.63 |
| 13.4 | 0.000 | 0.000 | 0.000 | 0.000 | 0.000 | 0.003 | 0.000 | 93.6 | 1.1 |
| 29.6 | 0.000 | 0.000 | 0.000 | 0.000 | 0.037 | 0.000 | 0.000 | 359 | 14.3 |
| 29.8 | 0.000 | 0.000 | 0.000 | 0.000 | 0.467 | 0.000 | 0.000 | 865 | 34.4 |
| 30.0 | 0.000 | 0.000 | 0.000 | 0.000 | 0.999 | 0.000 | 0.000 | 1130 | 44.8 |
| 30.2 | 0.000 | 0.000 | 0.000 | 0.000 | 0.363 | 0.000 | 0.000 | 792 | 31.5 |
| 30.4 | 0.000 | 0.000 | 0.000 | 0.000 | 0.022 | 0.000 | 0.000 | 301 | 12 |

The peaks at 1.5 keV are below. A peak's place in LAK is the energy that has the same share of the electrons above it.

| Phase | Binding energy (eV) | In LAK (eV) | Height (b/eV per atom) | Made of |
| --- | --- | --- | --- | --- |
| KMgH3 | 2.0 ± 0.1 | 1.9 | 15.5 | K p 43%, Mg p 32%, K s 12% |
| KMgH3 | 3.7 ± 0.1 | 3.6 | 23.5 | Mg s 65%, K p 27% |
| KMgH3 | 12.8 ± 0.1 | 12.9 | 1340 | K p 100% |
| KMgH3 | 30.0 ± 0.4 | 30.4 | 1130 | K s 100% |

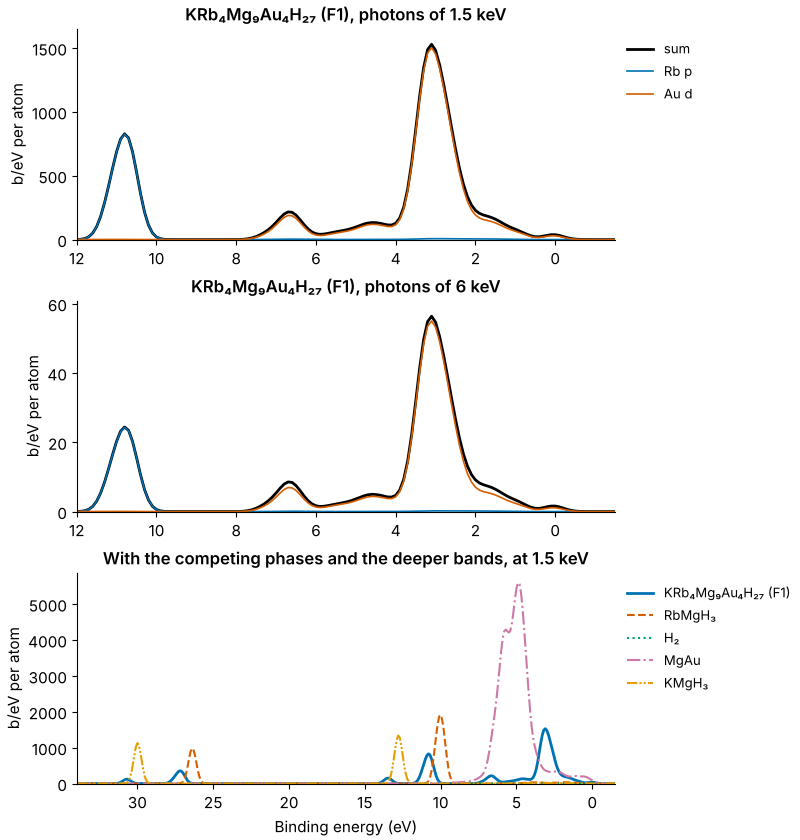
The valence photoemission of KRb4Mg9Au4H27 (F1) in r²SCAN without spin–orbit coupling, by orbital at two photon energies, and beside its competing phases. Each crystal's energies are counted from its own valence top, or Fermi level if it has no gap, and lines are drawn 0.6 eV wide. The first two panels are scaled to the upper band, so a deeper peak may run off them.

### Wall times

Each is the whole time from the start to the converged result. Like runs can differ several times over from one machine to another.

```
VASP, r²SCAN, valence states, KRb4Mg9Au4H27 (F1-1), 45 atoms, 500 eV, 4×3×4 k-points: 75.9 min on 16 virtual CPU cores (AMD EPYC)
VASP, LAK, valence states, KRb4Mg9Au4H27 (F1-1), 45 atoms, 500 eV, 4×3×4 k-points: 39.8 min on 16 virtual CPU cores (AMD EPYC)
VASP, r²SCAN, valence states, KRb4Mg9Au4H27 (F1-2), 45 atoms, 500 eV, 4×3×4 k-points: 35.2 min on 16 virtual CPU cores (AMD EPYC)
VASP, LAK, valence states, KRb4Mg9Au4H27 (F1-2), 45 atoms, 500 eV, 4×3×4 k-points: 57.7 min on 16 virtual CPU cores (AMD EPYC)
VASP, r²SCAN, valence states, RbMgH3, 30 atoms, 500 eV, 6×6×2 k-points: 8.3 min on 16 virtual CPU cores (AMD EPYC)
VASP, LAK, valence states, RbMgH3, 30 atoms, 500 eV, 6×6×2 k-points: 3.2 min on 16 virtual CPU cores (AMD EPYC)
VASP, r²SCAN, valence states, H2, 4 atoms, 500 eV, 8×8×6 k-points: 0.18 min on 16 virtual CPU cores (Intel(R) Xeon(R) Processor)
VASP, LAK, valence states, H2, 4 atoms, 500 eV, 8×8×6 k-points: 0.18 min on 16 virtual CPU cores (Intel(R) Xeon(R) Processor)
VASP, r²SCAN, valence states, MgAu, 2 atoms, 500 eV, 11×11×11 k-points: 0.25 min on 16 virtual CPU cores (AMD EPYC)
VASP, LAK, valence states, MgAu, 2 atoms, 500 eV, 11×11×11 k-points: 0.27 min on 16 virtual CPU cores (AMD EPYC)
VASP, r²SCAN, valence states, KMgH3, 5 atoms, 500 eV, 7×7×7 k-points: 0.22 min on 16 virtual CPU cores (Intel(R) Xeon(R) Processor)
VASP, LAK, valence states, KMgH3, 5 atoms, 500 eV, 7×7×7 k-points: 0.25 min on 16 virtual CPU cores (AMD EPYC)
```

## X-ray absorption at the K edges of KRb4Mg9Au4H27, polymorph F1

At a K edge an X-ray lifts a 1s electron into the empty states that have p character at the same atom. The edge's place follows the atom's charge, and its shape the neighbours' arrangement, so it is a fingerprint of the site that needs no long-range order. An electron-loss spectrum at small angles has the same shape.

The hole pulls those states down, so it is put in. For each absorbing site a supercell is converged in r²SCAN at a cutoff of 450 eV, with the atoms held and one electron taken from that atom's 1s shell. With that density held, many more bands are found on a mesh at least as fine, and VASP sums the dipole transitions into the imaginary permittivity ε₂. It prints that multiplied by the factor CH_AMPLIFICATION, and the cross-section is σ = ωε₂V/c, with V the supercell's volume.

A transition's energy is the cost of making the hole, plus the empty level's own energy, which in a metal is counted from the Fermi level. That holds a constant of the absorber's PAW file, so only differences between crystals have meaning. The absorbing atom can have a fuller PAW file than the others, with its hole or without, so one supercell's energy and count of electrons can differ from one absorbing element to the next. The holes are made on sites that are picked to differ in the ground state's core levels and in neighbours, and each stands for the sites that are most like it in both. Quadrupole transitions, spin–orbit coupling, vibrations, multiplets and the hole's lifetime are left out.

Orderings of polymorph F1: F1-1, P1, 45 atoms, standing for orderings with 59% of the polymorph's weight at 300 K; F1-2, P1, 45 atoms, standing for orderings with 33% of the polymorph's weight at 300 K. Taken as metals: MgAu.

For reference, RbMgH3, H2, MgAu and KMgH3 are relaxed in the same way and put through the same calculation. They made up the lowest mixture of competing phases at 0 K in the learned potential of the structure search. DFT may favour another mixture, so a sample that split could hold other phases, with other spectra.

### KRb4Mg9Au4H27, polymorph F1, ordering F1-1

Within 0.02 Å its space group is P1, and its cell of 45 atoms has these vectors in Å, which fix x, y and z: a₁ = (8.7342, -0.0031, -0.0020); a₂ = (-0.3688, 9.4152, 0.0158); a₃ = (-4.3637, -2.7885, 8.0791). Each atom's number in VASP's tables for this cell (a supercell has its own), its site and its fractional coordinates are:

(This output is printed above, under “Field gradients at the nuclei of KRb4Mg9Au4H27, polymorph F1”.)

(This table is printed above, under “NMR shieldings of KRb4Mg9Au4H27, polymorph F1”.)

Its holes are made in a supercell of 45 atoms, in which a hole's images lie at least 8.7 Å away. The electron leaves the cell, whose charge a uniform background cancels.

With this electronic permittivity, from r²SCAN for independent particles, the images' energy is 0.637 eV.

```
  frequency dependent      REAL DIELECTRIC FUNCTION (independent particle, no local field effects) density-density
     E(ev)        X           Y           Z
  ------------------------------------------------
    0.000000    3.811244    3.736719    3.592831
```

Only the diagonal is shown and used.

A hole in Mg1's 1s shell, on a 2×2×2 mesh. The settings with the hole are below, and then the last cycles without it and with it.

```
ENCUT = 450
LREAL = Auto
NBANDS = 74
ISMEAR = 0
SIGMA = 0.03
NELECT = 132.0
METAGGA = R2SCAN
ICORELEVEL = 2
CLNT = 2
CLN = 1
CLL = 0
CLZ = 1

       N       E                     dE             d eps       ncg     rms          rms(c)
DAV:   7    -0.419566112774E+03    0.17688E-03   -0.14765E-03  1342   0.168E-01    0.599E-02
DAV:   8    -0.419566127488E+03   -0.14713E-04   -0.28238E-04  1192   0.759E-02
   1 F= -.41956613E+03 E0= -.41956613E+03  d E =-.114392E-17
the core state eigenenergies are
  28-  1s  -1276.1350

       N       E                     dE             d eps       ncg     rms          rms(c)
DAV:  16    -0.750410443275E+03   -0.35474E-03   -0.22715E-04  1176   0.921E-02    0.166E-01
DAV:  17    -0.750410462087E+03   -0.18811E-04   -0.44106E-05   712   0.320E-02
   1 F= -.75041046E+03 E0= -.75041046E+03  d E =-.155022E-61
```

The transitions use 448 bands on a 4×3×3 mesh, and are amplified 60000 times. These are VASP's rows round the strongest, with the energy in eV on its own scale and ε₂ along xx, yy and zz, cut of the off-diagonal columns, which aren't used:

```
   1276.548540494778      0.380641746648      0.613957972117      0.372494777699
   1276.581001270270      0.432096225061      0.517658085177      0.467262353210
   1276.613462045763      0.539611118109      0.455441462226      0.513420965494
   1276.645922821256      0.619022940976      0.436496758341      0.415125533386
   1276.678383596749      0.671036332012      0.611952986059      0.315635103402
   1276.710844372242      0.695081827686      0.891879622530      0.298991952268
   1276.743305147734      0.635065248173      0.965607484421      0.333722060912
   1276.775765923227      0.542187262236      0.842787917439      0.388980576052
   1276.808226698720      0.544799396982      0.791492011373      0.386329605449
   1276.840687474213      0.558849753979      0.883373046548      0.332181719228
   1276.873148249706      0.532263310223      1.015765298133      0.282145281405
   1276.905609025198      0.494044593638      0.960884397998      0.260921092927
   1276.938069800691      0.397647330733      0.761491136540      0.314981545556
```

In the strongest row the mean of xx, yy and zz is 0.645, so before any further broadening σ = 1276.7 eV × (0.645/60000) × 665 Å³/(ħc = 1973.3 eV Å) = 0.462 Mb, as 1 Å² is 100 Mb. The table's scale differs from the bands' by a constant, and on theirs that row is at 4.10 eV.

With the PAW file's arbitrary constant, the hole changes the energy by (-750.410) − (-419.566) = -330.844 eV, and the lowest empty level is at 2.042 eV. So on the scale with that constant, which isn't the photon's energy, the transitions begin at -328.803 eV. This site stands for Mg1.

A hole in Mg2's 1s shell, on a 2×2×2 mesh. The settings with the hole are below, and then the last cycles without it and with it.

```
ENCUT = 450
LREAL = Auto
NBANDS = 74
ISMEAR = 0
SIGMA = 0.03
NELECT = 132.0
METAGGA = R2SCAN
ICORELEVEL = 2
CLNT = 2
CLN = 1
CLL = 0
CLZ = 1

       N       E                     dE             d eps       ncg     rms          rms(c)
DAV:   7    -0.419567191845E+03    0.21597E-03   -0.16061E-03  1368   0.176E-01    0.624E-02
DAV:   8    -0.419567204247E+03   -0.12402E-04   -0.31771E-04  1184   0.816E-02
   1 F= -.41956720E+03 E0= -.41956720E+03  d E =-.429613E-17
the core state eigenenergies are
  28-  1s  -1276.1758

       N       E                     dE             d eps       ncg     rms          rms(c)
DAV:  15    -0.750348781266E+03   -0.19277E-03   -0.78806E-04  1344   0.147E-01    0.274E-01
DAV:  16    -0.750348757303E+03    0.23963E-04   -0.66522E-05   768   0.381E-02
   1 F= -.75034876E+03 E0= -.75034876E+03  d E =-.670761E-74
```

The transitions use 448 bands on a 4×3×3 mesh, and are amplified 60000 times. These are VASP's rows round the strongest, with the energy in eV on its own scale and ε₂ along xx, yy and zz, cut of the off-diagonal columns, which aren't used:

```
   1276.556693936317      0.337157780306      0.610337946953      0.498209109883
   1276.589164764834      0.536448918404      0.757802941562      0.612342456263
   1276.621635593351      0.676546395817      0.878932075151      0.593426424936
   1276.654106421868      0.703327278027      0.872967202881      0.530895558663
   1276.686577250385      0.699252981508      0.758949673057      0.566911778106
   1276.719048078901      0.773440697931      0.797658270007      0.684155583547
   1276.751518907418      0.842314241588      0.931403207552      0.726501354463
   1276.783989735935      0.667206954979      0.785346567033      0.567851769955
   1276.816460564452      0.380506447480      0.509582578322      0.312811976911
   1276.848931392969      0.238183989690      0.482920135082      0.186103839921
   1276.881402221486      0.271611913498      0.734074744939      0.217539327372
   1276.913873050002      0.382266272164      0.975503489223      0.263003904283
   1276.946343878519      0.487626773403      1.071487540107      0.286592441921
```

In the strongest row the mean of xx, yy and zz is 0.833, so before any further broadening σ = 1276.8 eV × (0.833/60000) × 665 Å³/(ħc = 1973.3 eV Å) = 0.597 Mb, as 1 Å² is 100 Mb. The table's scale differs from the bands' by a constant, and on theirs that row is at 4.11 eV.

With the PAW file's arbitrary constant, the hole changes the energy by (-750.349) − (-419.567) = -330.782 eV, and the lowest empty level is at 2.113 eV. So on the scale with that constant, which isn't the photon's energy, the transitions begin at -328.668 eV. This site stands for Mg2.

A hole in Mg3's 1s shell, on a 2×2×2 mesh. The settings with the hole are below, and then the last cycles without it and with it.

```
ENCUT = 450
LREAL = Auto
NBANDS = 74
ISMEAR = 0
SIGMA = 0.03
NELECT = 132.0
METAGGA = R2SCAN
ICORELEVEL = 2
CLNT = 2
CLN = 1
CLL = 0
CLZ = 1

       N       E                     dE             d eps       ncg     rms          rms(c)
DAV:   7    -0.419564931887E+03    0.17398E-03   -0.13853E-03  1366   0.172E-01    0.573E-02
DAV:   8    -0.419564943892E+03   -0.12005E-04   -0.31606E-04  1256   0.835E-02
   1 F= -.41956494E+03 E0= -.41956494E+03  d E =-.117222E-17
the core state eigenenergies are
  28-  1s  -1276.1038

       N       E                     dE             d eps       ncg     rms          rms(c)
DAV:  11    -0.750453393923E+03   -0.21910E-03   -0.17905E-03  1336   0.180E-01    0.302E-01
DAV:  12    -0.750453411033E+03   -0.17110E-04   -0.10971E-04   924   0.528E-02
   1 F= -.75045341E+03 E0= -.75045341E+03  d E =-.328472E-39
```

The transitions use 448 bands on a 4×3×3 mesh, and are amplified 60000 times. These are VASP's rows round the strongest, with the energy in eV on its own scale and ε₂ along xx, yy and zz, cut of the off-diagonal columns, which aren't used:

```
   1276.049579756572      0.253126106801      0.227196518002      0.820192908883
   1276.082029479201      0.292991237445      0.197913944345      0.902901937672
   1276.114479201831      0.294585798928      0.135503346225      0.650850358823
   1276.146928924460      0.321482753698      0.142627915872      0.461993013075
   1276.179378647089      0.490919717096      0.239026287521      0.575407009742
   1276.211828369719      0.750063279347      0.396969263238      0.972256490435
   1276.244278092348      0.827577494923      0.488604033210      1.255306653564
   1276.276727814977      0.666755369831      0.452727243028      1.156029904839
   1276.309177537607      0.483914666219      0.408071762757      1.004548138903
   1276.341627260236      0.388336061303      0.379225691029      0.900256111711
   1276.374076982865      0.311237721002      0.275188846167      0.600001102459
   1276.406526705494      0.273153012496      0.225040064530      0.300299771145
   1276.438976428124      0.339390746293      0.384788698675      0.277491957953
```

In the strongest row the mean of xx, yy and zz is 0.857, so before any further broadening σ = 1276.2 eV × (0.857/60000) × 665 Å³/(ħc = 1973.3 eV Å) = 0.614 Mb, as 1 Å² is 100 Mb. The table's scale differs from the bands' by a constant, and on theirs that row is at 3.61 eV.

With the PAW file's arbitrary constant, the hole changes the energy by (-750.453) − (-419.565) = -330.888 eV, and the lowest empty level is at 1.982 eV. So on the scale with that constant, which isn't the photon's energy, the transitions begin at -328.907 eV. This site stands for Mg3.

A hole in Mg4's 1s shell, on a 2×2×2 mesh. The settings with the hole are below, and then the last cycles without it and with it.

```
ENCUT = 450
LREAL = Auto
NBANDS = 74
ISMEAR = 0
SIGMA = 0.03
NELECT = 132.0
METAGGA = R2SCAN
ICORELEVEL = 2
CLNT = 2
CLN = 1
CLL = 0
CLZ = 1

       N       E                     dE             d eps       ncg     rms          rms(c)
DAV:   7    -0.419565486122E+03    0.29681E-03   -0.17291E-03  1400   0.186E-01    0.666E-02
DAV:   8    -0.419565506116E+03   -0.19994E-04   -0.34846E-04  1198   0.827E-02
   1 F= -.41956551E+03 E0= -.41956551E+03  d E =-.213162E-18
the core state eigenenergies are
  28-  1s  -1276.0519

       N       E                     dE             d eps       ncg     rms          rms(c)
DAV:  12    -0.750480834494E+03    0.10656E-03   -0.27207E-04  1344   0.939E-02    0.269E-01
DAV:  13    -0.750480857006E+03   -0.22512E-04   -0.60464E-05   784   0.520E-02
   1 F= -.75048086E+03 E0= -.75048086E+03  d E =-.480871E-49
```

The transitions use 448 bands on a 4×3×3 mesh, and are amplified 60000 times. These are VASP's rows round the strongest, with the energy in eV on its own scale and ε₂ along xx, yy and zz, cut of the off-diagonal columns, which aren't used:

```
   1275.878932928724      0.245995488257      0.614062752026      0.665206812512
   1275.911380563284      0.221416603850      0.508754411839      0.729453547639
   1275.943828197845      0.216385675792      0.384130931641      0.701671171494
   1275.976275832405      0.181538761255      0.267913624801      0.593018111437
   1276.008723466965      0.205761840650      0.219648408129      0.691682037132
   1276.041171101524      0.401640766075      0.424102956629      1.127393496465
   1276.073618736085      0.588665824630      0.672382572096      1.405091505112
   1276.106066370645      0.631298606448      0.629627188943      1.206604283754
   1276.138514005205      0.605232089844      0.573051506571      0.958589091211
   1276.170961639765      0.492623091750      0.732475041379      1.091979237124
   1276.203409274325      0.342340680970      0.820750840992      1.332868848443
   1276.235856908885      0.262104222034      0.722681602002      1.472960846911
   1276.268304543445      0.245727635033      0.614769930333      1.542612812299
```

In the strongest row the mean of xx, yy and zz is 0.889, so before any further broadening σ = 1276.1 eV × (0.889/60000) × 665 Å³/(ħc = 1973.3 eV Å) = 0.637 Mb, as 1 Å² is 100 Mb. The table's scale differs from the bands' by a constant, and on theirs that row is at 3.44 eV.

With the PAW file's arbitrary constant, the hole changes the energy by (-750.481) − (-419.566) = -330.915 eV, and the lowest empty level is at 2.092 eV. So on the scale with that constant, which isn't the photon's energy, the transitions begin at -328.824 eV. This site stands for Mg4.

A hole in Mg5's 1s shell, on a 2×2×2 mesh. The settings with the hole are below, and then the last cycles without it and with it.

```
ENCUT = 450
LREAL = Auto
NBANDS = 74
ISMEAR = 0
SIGMA = 0.03
NELECT = 132.0
METAGGA = R2SCAN
ICORELEVEL = 2
CLNT = 2
CLN = 1
CLL = 0
CLZ = 1

       N       E                     dE             d eps       ncg     rms          rms(c)
DAV:   7    -0.419567277412E+03    0.18470E-03   -0.14456E-03  1392   0.168E-01    0.566E-02
DAV:   8    -0.419567299420E+03   -0.22008E-04   -0.26789E-04  1176   0.701E-02
   1 F= -.41956730E+03 E0= -.41956730E+03  d E =-.174133E-17
the core state eigenenergies are
  28-  1s  -1276.0956

       N       E                     dE             d eps       ncg     rms          rms(c)
DAV:  12    -0.750427829272E+03    0.87548E-05   -0.97186E-04  1240   0.138E-01    0.282E-01
DAV:  13    -0.750427830278E+03   -0.10062E-05   -0.10941E-04   968   0.680E-02
   1 F= -.75042783E+03 E0= -.75042783E+03  d E =-.769319E-13
```

The transitions use 448 bands on a 4×3×3 mesh, and are amplified 60000 times. These are VASP's rows round the strongest, with the energy in eV on its own scale and ε₂ along xx, yy and zz, cut of the off-diagonal columns, which aren't used:

```
   1276.699026580407      0.487876197658      0.538822962774      0.500750507344
   1276.731484435041      0.536934400832      0.658423858352      0.563037799481
   1276.763942289676      0.506524239541      0.580959211963      0.442129881897
   1276.796400144311      0.495181448579      0.495620644346      0.366149802988
   1276.828857998945      0.586210584639      0.602414805091      0.555107164395
   1276.861315853580      0.683958716586      0.823143387031      0.821879396670
   1276.893773708215      0.719516278805      0.924812189280      0.796490203028
   1276.926231562850      0.725267502422      0.764429644417      0.579292640360
   1276.958689417484      0.645724706189      0.530012761921      0.403105834092
   1276.991147272119      0.521260238813      0.384984011644      0.291698970818
   1277.023605126754      0.433598598978      0.277242770843      0.205989115642
   1277.056062981388      0.443568647982      0.256646778566      0.175840322183
   1277.088520836023      0.478142784932      0.426196842763      0.229154920335
```

In the strongest row the mean of xx, yy and zz is 0.814, so before any further broadening σ = 1276.9 eV × (0.814/60000) × 665 Å³/(ħc = 1973.3 eV Å) = 0.583 Mb, as 1 Å² is 100 Mb. The table's scale differs from the bands' by a constant, and on theirs that row is at 4.26 eV.

With the PAW file's arbitrary constant, the hole changes the energy by (-750.428) − (-419.567) = -330.861 eV, and the lowest empty level is at 2.138 eV. So on the scale with that constant, which isn't the photon's energy, the transitions begin at -328.723 eV. This site stands for Mg5, Mg6.

A hole in Mg7's 1s shell, on a 2×2×2 mesh. The settings with the hole are below, and then the last cycles without it and with it.

```
ENCUT = 450
LREAL = Auto
NBANDS = 74
ISMEAR = 0
SIGMA = 0.03
NELECT = 132.0
METAGGA = R2SCAN
ICORELEVEL = 2
CLNT = 2
CLN = 1
CLL = 0
CLZ = 1

       N       E                     dE             d eps       ncg     rms          rms(c)
DAV:   7    -0.419572990269E+03    0.40082E-04   -0.84865E-04  1288   0.122E-01    0.353E-02
DAV:   8    -0.419572992719E+03   -0.24499E-05   -0.82105E-05   804   0.470E-02
   1 F= -.41957299E+03 E0= -.41957299E+03  d E =-.121635E-13
the core state eigenenergies are
  28-  1s  -1276.7412

       N       E                     dE             d eps       ncg     rms          rms(c)
DAV:  32    -0.749867780595E+03    0.42179E-04   -0.72264E-03  1438   0.340E-01    0.261E-01
DAV:  33    -0.749867769519E+03    0.11076E-04   -0.27120E-04  1190   0.794E-02
   1 F= -.74986777E+03 E0= -.74986777E+03  d E =-.195083E-21
```

The transitions use 448 bands on a 4×3×3 mesh, and are amplified 60000 times. These are VASP's rows round the strongest, with the energy in eV on its own scale and ε₂ along xx, yy and zz, cut of the off-diagonal columns, which aren't used:

```
   1276.040762669555      0.377499697550      0.441163142016      0.327848708359
   1276.073274790963      0.443218641607      0.695901829045      0.459584281104
   1276.105786912372      0.623599040140      0.859895488562      0.641655726341
   1276.138299033781      0.645679792844      0.750070154971      0.705424241008
   1276.170811155189      0.521562166827      0.747599193929      0.726672826940
   1276.203323276598      0.519125097309      1.088826735696      0.779917812440
   1276.235835398006      0.677568362493      1.448106072754      0.846653444729
   1276.268347519415      0.709604131670      1.294505195312      0.773868620918
   1276.300859640824      0.475234425032      0.817273778418      0.490527656000
   1276.333371762232      0.320987413003      0.633897867978      0.321943637068
   1276.365883883641      0.427242077883      0.648954532491      0.446700759786
   1276.398396005050      0.552718997050      0.581698255556      0.602099499208
   1276.430908126458      0.615867602649      0.537446729833      0.670086256281
```

In the strongest row the mean of xx, yy and zz is 0.991, so before any further broadening σ = 1276.2 eV × (0.991/60000) × 665 Å³/(ħc = 1973.3 eV Å) = 0.71 Mb, as 1 Å² is 100 Mb. The table's scale differs from the bands' by a constant, and on theirs that row is at 3.60 eV.

With the PAW file's arbitrary constant, the hole changes the energy by (-749.868) − (-419.573) = -330.295 eV, and the lowest empty level is at 1.664 eV. So on the scale with that constant, which isn't the photon's energy, the transitions begin at -328.630 eV. This site stands for Mg7.

A hole in Mg8's 1s shell, on a 2×2×2 mesh. The settings with the hole are below, and then the last cycles without it and with it.

```
ENCUT = 450
LREAL = Auto
NBANDS = 74
ISMEAR = 0
SIGMA = 0.03
NELECT = 132.0
METAGGA = R2SCAN
ICORELEVEL = 2
CLNT = 2
CLN = 1
CLL = 0
CLZ = 1

       N       E                     dE             d eps       ncg     rms          rms(c)
DAV:   7    -0.419572016606E+03    0.50985E-04   -0.61228E-04  1208   0.109E-01    0.303E-02
DAV:   8    -0.419572016735E+03   -0.12840E-06   -0.76501E-05   804   0.515E-02
   1 F= -.41957202E+03 E0= -.41957202E+03  d E =-.449681E-13
the core state eigenenergies are
  28-  1s  -1276.8814

       N       E                     dE             d eps       ncg     rms          rms(c)
DAV:  12    -0.749756831768E+03    0.13185E-03   -0.14558E-04  1040   0.676E-02    0.645E-02
DAV:  13    -0.749756801073E+03    0.30695E-04   -0.50909E-05   740   0.412E-02
   1 F= -.74975680E+03 E0= -.74975680E+03  d E =-.257511E-70
```

The transitions use 448 bands on a 4×3×3 mesh, and are amplified 60000 times. These are VASP's rows round the strongest, with the energy in eV on its own scale and ε₂ along xx, yy and zz, cut of the off-diagonal columns, which aren't used:

```
   1275.307752080209      0.009638059865      0.191373846123      0.139861081589
   1275.340259762308      0.009953436064      0.312387088339      0.198629054862
   1275.372767444408      0.029948741798      0.451018873483      0.306471008235
   1275.405275126507      0.128201725614      0.513344798899      0.327592254649
   1275.437782808607      0.487453339509      0.574686601039      0.359496959868
   1275.470290490706      1.251678428267      0.948742073654      0.536376979496
   1275.502798172806      1.755804346400      1.330338549565      0.683825706431
   1275.535305854905      1.352910809979      1.136447251543      0.544106052603
   1275.567813537005      0.831429829331      0.759377395388      0.326886132730
   1275.600321219104      0.778979278303      0.639529975498      0.218833614578
   1275.632828901204      0.756457860589      0.575107409098      0.243871742404
   1275.665336583304      0.526635051574      0.463063682915      0.379524939653
   1275.697844265403      0.301366634474      0.359346090144      0.390921037376
```

In the strongest row the mean of xx, yy and zz is 1.26, so before any further broadening σ = 1275.5 eV × (1.26/60000) × 665 Å³/(ħc = 1973.3 eV Å) = 0.9 Mb, as 1 Å² is 100 Mb. The table's scale differs from the bands' by a constant, and on theirs that row is at 2.86 eV.

With the PAW file's arbitrary constant, the hole changes the energy by (-749.757) − (-419.572) = -330.185 eV, and the lowest empty level is at 1.699 eV. So on the scale with that constant, which isn't the photon's energy, the transitions begin at -328.485 eV. This site stands for Mg8.

A hole in Mg9's 1s shell, on a 2×2×2 mesh. The settings with the hole are below, and then the last cycles without it and with it.

```
ENCUT = 450
LREAL = Auto
NBANDS = 74
ISMEAR = 0
SIGMA = 0.03
NELECT = 132.0
METAGGA = R2SCAN
ICORELEVEL = 2
CLNT = 2
CLN = 1
CLL = 0
CLZ = 1

       N       E                     dE             d eps       ncg     rms          rms(c)
DAV:   7    -0.419573613339E+03    0.85628E-04   -0.10148E-03  1288   0.146E-01    0.451E-02
DAV:   8    -0.419573622679E+03   -0.93406E-05   -0.13424E-04  1024   0.551E-02
   1 F= -.41957362E+03 E0= -.41957362E+03  d E =-.140478E-11
the core state eigenenergies are
  28-  1s  -1276.8893

       N       E                     dE             d eps       ncg     rms          rms(c)
DAV:  12    -0.749666232342E+03    0.69819E-04   -0.33683E-05   720   0.378E-02    0.135E-01
DAV:  13    -0.749666257176E+03   -0.24834E-04   -0.57976E-05   820   0.397E-02
   1 F= -.74966626E+03 E0= -.74966626E+03  d E =-.503464E-78
```

The transitions use 448 bands on a 4×3×3 mesh, and are amplified 60000 times. These are VASP's rows round the strongest, with the energy in eV on its own scale and ε₂ along xx, yy and zz, cut of the off-diagonal columns, which aren't used:

```
   1275.538492470476      0.134250898426      0.291895054296      0.789353786934
   1275.571017194550      0.216256870138      0.574327103292      1.133034125576
   1275.603541918623      0.212200197018      0.817435705005      0.949076400394
   1275.636066642697      0.178056610119      0.788714688923      0.728115597435
   1275.668591366770      0.226037721224      0.845396953682      0.997284371136
   1275.701116090844      0.361674165153      1.142840032167      1.232445370453
   1275.733640814917      0.564340774963      1.363265439544      1.083709674274
   1275.766165538991      0.691740896030      1.340726868830      0.854973801250
   1275.798690263064      0.607695418181      1.073115151835      0.735583855582
   1275.831214987138      0.586519446742      0.870084640276      0.762797204328
   1275.863739711211      0.746137258084      0.756756770936      0.718102253392
   1275.896264435285      0.822288771503      0.577207706711      0.571322319810
   1275.928789159358      0.729627674146      0.574278144884      0.550531092344
```

In the strongest row the mean of xx, yy and zz is 1, so before any further broadening σ = 1275.7 eV × (1/60000) × 665 Å³/(ħc = 1973.3 eV Å) = 0.719 Mb, as 1 Å² is 100 Mb. The table's scale differs from the bands' by a constant, and on theirs that row is at 3.10 eV.

With the PAW file's arbitrary constant, the hole changes the energy by (-749.666) − (-419.574) = -330.093 eV, and the lowest empty level is at 1.518 eV. So on the scale with that constant, which isn't the photon's energy, the transitions begin at -328.575 eV. This site stands for Mg9.

A hole in K1's 1s shell, on a 2×2×2 mesh. The settings with the hole are below, and then the last cycles without it and with it.

```
ENCUT = 450
LREAL = Auto
NBANDS = 71
ISMEAR = 0
SIGMA = 0.03
NELECT = 126.0
METAGGA = R2SCAN
ICORELEVEL = 2
CLNT = 3
CLN = 1
CLL = 0
CLZ = 1

       N       E                     dE             d eps       ncg     rms          rms(c)
DAV:   6    -0.407939348812E+03   -0.19728E-04   -0.12672E-03  1408   0.172E-01    0.716E-02
DAV:   7    -0.407939361630E+03   -0.12818E-04   -0.20255E-04  1104   0.657E-02
   1 F= -.40793936E+03 E0= -.40793936E+03  d E =-.390282E-21
the core state eigenenergies are
  37-  1s  -3554.9930  2s   -359.5103  2p   -286.4629

       N       E                     dE             d eps       ncg     rms          rms(c)
DAV:  13    -0.423935994220E+03   -0.12397E-03   -0.17976E-03  1488   0.188E-01    0.463E-01
DAV:  14    -0.423935974169E+03    0.20051E-04   -0.40486E-04  1224   0.128E-01
   1 F= -.42393597E+03 E0= -.42393597E+03  d E =-.200405E-20
```

The transitions use 448 bands on a 4×3×3 mesh, and are amplified 500000 times. These are VASP's rows round the strongest, with the energy in eV on its own scale and ε₂ along xx, yy and zz, cut of the off-diagonal columns, which aren't used:

```
   3537.477187582876      0.196266031351      0.265449045156      0.272168879245
   3537.501877825760      0.187240838460      0.302198534778      0.357724679603
   3537.526568068644      0.169508634684      0.385938025532      0.453013454054
   3537.551258311527      0.174316346342      0.447218650519      0.515915906185
   3537.575948554411      0.209481942041      0.484001000213      0.589104010741
   3537.600638797294      0.259594137011      0.543812080948      0.675785839276
   3537.625329040178      0.293677749577      0.621667735455      0.693722931587
   3537.650019283062      0.280312508491      0.655508012452      0.601825203184
   3537.674709525945      0.228506382578      0.622570765755      0.464805228564
   3537.699399768829      0.183021672545      0.544929412924      0.354839431187
   3537.724090011713      0.174324733190      0.451068100084      0.290776983905
   3537.748780254596      0.196242458340      0.376373305398      0.271531105846
   3537.773470497480      0.226636956203      0.353557372122      0.288800447684
```

In the strongest row the mean of xx, yy and zz is 0.536, so before any further broadening σ = 3537.6 eV × (0.536/500000) × 665 Å³/(ħc = 1973.3 eV Å) = 0.128 Mb, as 1 Å² is 100 Mb. The table's scale differs from the bands' by a constant, and on theirs that row is at 13.41 eV.

With the PAW file's arbitrary constant, the hole changes the energy by (-423.936) − (-407.939) = -15.997 eV, and the lowest empty level is at 2.027 eV. So on the scale with that constant, which isn't the photon's energy, the transitions begin at -13.970 eV. This site stands for K1.

A hole in Rb1's 1s shell, on a 2×2×2 mesh. The settings with the hole are below, and then the last cycles without it and with it.

```
ENCUT = 450
LREAL = Auto
NBANDS = 71
ISMEAR = 0
SIGMA = 0.03
NELECT = 126.0
METAGGA = R2SCAN
ICORELEVEL = 2
CLNT = 4
CLN = 1
CLL = 0
CLZ = 1

       N       E                     dE             d eps       ncg     rms          rms(c)
DAV:   6    -0.407708615982E+03    0.15068E-03   -0.41921E-03  1400   0.275E-01    0.771E-02
DAV:   7    -0.407708609434E+03    0.65478E-05   -0.43750E-04  1352   0.779E-02
   1 F= -.40770861E+03 E0= -.40770861E+03  d E =-.127907E-12
the core state eigenenergies are
  38-  1s -15109.6957  2s  -2031.7617  2p  -1805.4512  3s   -305.6245  3p   -231.7593
       3d   -109.1797

       N       E                     dE             d eps       ncg     rms          rms(c)
DAV:  21    -0.135749708856E+03    0.10100E-03   -0.91782E-04  1320   0.166E-01    0.513E-01
DAV:  22    -0.135749723150E+03   -0.14294E-04   -0.13724E-04  1112   0.557E-02
   1 F= -.13574972E+03 E0= -.13574972E+03  d E =-.895120E-15
```

The transitions use 448 bands on a 4×3×3 mesh, and are amplified 9e+06 times. These are VASP's rows round the strongest, with the energy in eV on its own scale and ε₂ along xx, yy and zz, cut of the off-diagonal columns, which aren't used:

```
  15044.880807140740      0.514886527276      0.273379408706      0.310050869081
  15044.905561606738      0.593376002515      0.271484434768      0.290280030455
  15044.930316072736      0.576095122483      0.269327576480      0.265154286372
  15044.955070538732      0.459245879644      0.266007732397      0.284420315888
  15044.979825004730      0.363030218593      0.268729765204      0.384328614474
  15045.004579470728      0.365676657901      0.269921439369      0.531814477219
  15045.029333936725      0.418394107286      0.249777614609      0.629791857614
  15045.054088402723      0.441165791048      0.223538092898      0.625010258068
  15045.078842868721      0.409616365129      0.220117877639      0.556193742488
  15045.103597334717      0.343749278795      0.224980792023      0.475255293741
  15045.128351800715      0.290667878798      0.217133794183      0.423280697260
  15045.153106266713      0.270412335260      0.201958323138      0.397321663527
  15045.177860732711      0.254396708958      0.185447250893      0.347755023107
```

In the strongest row the mean of xx, yy and zz is 0.433, so before any further broadening σ = 15045.0 eV × (0.433/9e+06) × 665 Å³/(ħc = 1973.3 eV Å) = 0.0244 Mb, as 1 Å² is 100 Mb. The table's scale differs from the bands' by a constant, and on theirs that row is at 11.74 eV.

With the PAW file's arbitrary constant, the hole changes the energy by (-135.750) − (-407.709) = 271.959 eV, and the lowest empty level is at 1.522 eV. So on the scale with that constant, which isn't the photon's energy, the transitions begin at 273.481 eV. This site stands for Rb1.

A hole in Rb2's 1s shell, on a 2×2×2 mesh. The settings with the hole are below, and then the last cycles without it and with it.

```
ENCUT = 450
LREAL = Auto
NBANDS = 71
ISMEAR = 0
SIGMA = 0.03
NELECT = 126.0
METAGGA = R2SCAN
ICORELEVEL = 2
CLNT = 4
CLN = 1
CLL = 0
CLZ = 1

       N       E                     dE             d eps       ncg     rms          rms(c)
DAV:   8    -0.407721061684E+03    0.89313E-04   -0.21909E-04  1296   0.869E-02    0.382E-01
DAV:   9    -0.407721062355E+03   -0.67110E-06   -0.26043E-04  1280   0.762E-02
   1 F= -.40772106E+03 E0= -.40772106E+03  d E =-.402744E-21
the core state eigenenergies are
  38-  1s -15109.1291  2s  -2031.2055  2p  -1804.8935  3s   -305.0892  3p   -231.2245
       3d   -108.6454

       N       E                     dE             d eps       ncg     rms          rms(c)
DAV:  21    -0.136429281785E+03    0.17204E-03   -0.84273E-04  1250   0.159E-01    0.153E+00
DAV:  22    -0.136429288524E+03   -0.67389E-05   -0.20163E-04  1112   0.514E-02
   1 F= -.13642929E+03 E0= -.13642929E+03  d E =-.130355E-15
```

The transitions use 448 bands on a 4×3×3 mesh, and are amplified 9e+06 times. These are VASP's rows round the strongest, with the energy in eV on its own scale and ε₂ along xx, yy and zz, cut of the off-diagonal columns, which aren't used:

```
  15044.871260823984      0.405628971018      0.217747088238      0.438470408579
  15044.896003005075      0.445689905146      0.220192855942      0.474910383365
  15044.920745186164      0.507168069846      0.249279478066      0.591448806501
  15044.945487367255      0.507742152340      0.278387646538      0.648960854663
  15044.970229548346      0.490380462938      0.331629042165      0.595718642048
  15044.994971729435      0.525449859800      0.452242110969      0.504037595509
  15045.019713910526      0.567455996005      0.582671469324      0.417292414569
  15045.044456091617      0.521079077967      0.588247391351      0.325379725620
  15045.069198272706      0.424548465040      0.464421170235      0.269672967661
  15045.093940453797      0.371218832796      0.357443589418      0.319721431084
  15045.118682634888      0.372641500660      0.347275534683      0.460441917216
  15045.143424815977      0.390842857516      0.373925326090      0.578990869115
  15045.168166997068      0.385084665848      0.354510808091      0.577397762003
```

In the strongest row the mean of xx, yy and zz is 0.522, so before any further broadening σ = 15045.0 eV × (0.522/9e+06) × 665 Å³/(ħc = 1973.3 eV Å) = 0.0294 Mb, as 1 Å² is 100 Mb. The table's scale differs from the bands' by a constant, and on theirs that row is at 11.73 eV.

With the PAW file's arbitrary constant, the hole changes the energy by (-136.429) − (-407.721) = 271.292 eV, and the lowest empty level is at 1.991 eV. So on the scale with that constant, which isn't the photon's energy, the transitions begin at 273.282 eV. This site stands for Rb2.

A hole in Rb3's 1s shell, on a 2×2×2 mesh. The settings with the hole are below, and then the last cycles without it and with it.

```
ENCUT = 450
LREAL = Auto
NBANDS = 71
ISMEAR = 0
SIGMA = 0.03
NELECT = 126.0
METAGGA = R2SCAN
ICORELEVEL = 2
CLNT = 4
CLN = 1
CLL = 0
CLZ = 1

       N       E                     dE             d eps       ncg     rms          rms(c)
DAV:   8    -0.407724943496E+03    0.61827E-04   -0.34472E-04  1336   0.116E-01    0.837E-02
DAV:   9    -0.407724954592E+03   -0.11096E-04   -0.11080E-04   896   0.442E-02
   1 F= -.40772495E+03 E0= -.40772495E+03  d E =-.387360E-20
the core state eigenenergies are
  38-  1s -15109.1698  2s  -2031.2448  2p  -1804.9330  3s   -305.1269  3p   -231.2621
       3d   -108.6829

       N       E                     dE             d eps       ncg     rms          rms(c)
DAV:  21    -0.136418010747E+03    0.15244E-03   -0.84526E-04  1313   0.167E-01    0.987E-01
DAV:  22    -0.136418019523E+03   -0.87761E-05   -0.15179E-04  1066   0.503E-02
   1 F= -.13641802E+03 E0= -.13641802E+03  d E =-.582050E-15
```

The transitions use 448 bands on a 4×3×3 mesh, and are amplified 9e+06 times. These are VASP's rows round the strongest, with the energy in eV on its own scale and ε₂ along xx, yy and zz, cut of the off-diagonal columns, which aren't used:

```
  15046.898460896013      0.397972698974      0.315335155380      0.362690990260
  15046.923203453613      0.385787741037      0.405007575233      0.447283990186
  15046.947946011212      0.390294588719      0.492498765619      0.470480507611
  15046.972688568811      0.412613955713      0.547424732058      0.433220260593
  15046.997431126410      0.465758674159      0.562334996919      0.385243935797
  15047.022173684010      0.549129601662      0.549333278922      0.355636971536
  15047.046916241610      0.594156220173      0.533803711575      0.364309528728
  15047.071658799210      0.536507580397      0.520811840036      0.424034569433
  15047.096401356808      0.430364983713      0.487291596728      0.485757321418
  15047.121143914408      0.380104533014      0.435997244489      0.483719082488
  15047.145886472008      0.385716438871      0.381968635361      0.416578638282
  15047.170629029608      0.387766327297      0.324731991236      0.340618733027
  15047.195371587208      0.385852162249      0.284880984941      0.320554843624
```

In the strongest row the mean of xx, yy and zz is 0.497, so before any further broadening σ = 15047.0 eV × (0.497/9e+06) × 665 Å³/(ħc = 1973.3 eV Å) = 0.028 Mb, as 1 Å² is 100 Mb. The table's scale differs from the bands' by a constant, and on theirs that row is at 13.76 eV.

With the PAW file's arbitrary constant, the hole changes the energy by (-136.418) − (-407.725) = 271.307 eV, and the lowest empty level is at 1.941 eV. So on the scale with that constant, which isn't the photon's energy, the transitions begin at 273.248 eV. This site stands for Rb3.

A hole in Rb4's 1s shell, on a 2×2×2 mesh. The settings with the hole are below, and then the last cycles without it and with it.

```
ENCUT = 450
LREAL = Auto
NBANDS = 71
ISMEAR = 0
SIGMA = 0.03
NELECT = 126.0
METAGGA = R2SCAN
ICORELEVEL = 2
CLNT = 4
CLN = 1
CLL = 0
CLZ = 1

       N       E                     dE             d eps       ncg     rms          rms(c)
DAV:   7    -0.407709099064E+03    0.29995E-04   -0.64000E-04  1200   0.113E-01    0.651E-02
DAV:   8    -0.407709081698E+03    0.17367E-04   -0.15906E-04  1176   0.723E-02
   1 F= -.40770908E+03 E0= -.40770908E+03  d E =-.706299E-17
the core state eigenenergies are
  38-  1s -15109.3409  2s  -2031.4124  2p  -1805.1011  3s   -305.2846  3p   -231.4196
       3d   -108.8404

       N       E                     dE             d eps       ncg     rms          rms(c)
DAV:  21    -0.136075488835E+03    0.14887E-03   -0.11170E-03  1220   0.182E-01    0.826E-01
DAV:  22    -0.136075508712E+03   -0.19878E-04   -0.19683E-04  1128   0.671E-02
   1 F= -.13607551E+03 E0= -.13607551E+03  d E =-.111445E-24
```

The transitions use 448 bands on a 4×3×3 mesh, and are amplified 9e+06 times. These are VASP's rows round the strongest, with the energy in eV on its own scale and ε₂ along xx, yy and zz, cut of the off-diagonal columns, which aren't used:

```
  15042.035876629596      0.307251109520      0.210070087598      0.365140543724
  15042.060627883948      0.274325021574      0.216698612847      0.331094675295
  15042.085379138300      0.240111553576      0.216736252361      0.312761313349
  15042.110130392652      0.247628377832      0.223045223813      0.388720624134
  15042.134881647004      0.312891288983      0.238756909185      0.561809814153
  15042.159632901354      0.398978979812      0.255146836339      0.707776042832
  15042.184384155706      0.455813490563      0.275654734240      0.699739574884
  15042.209135410058      0.457436372505      0.294679842872      0.571989047422
  15042.233886664410      0.399509916145      0.279509325255      0.448523033051
  15042.258637918761      0.296100385582      0.216239744035      0.368079940866
  15042.283389173113      0.197792031155      0.141400679204      0.298930785126
  15042.308140427465      0.160237064782      0.096278046469      0.259016387110
  15042.332891681817      0.189869235526      0.093152998246      0.281340390643
```

In the strongest row the mean of xx, yy and zz is 0.477, so before any further broadening σ = 15042.2 eV × (0.477/9e+06) × 665 Å³/(ħc = 1973.3 eV Å) = 0.0269 Mb, as 1 Å² is 100 Mb. The table's scale differs from the bands' by a constant, and on theirs that row is at 8.90 eV.

With the PAW file's arbitrary constant, the hole changes the energy by (-136.076) − (-407.709) = 271.634 eV, and the lowest empty level is at 1.986 eV. So on the scale with that constant, which isn't the photon's energy, the transitions begin at 273.619 eV. This site stands for Rb4.

### KRb4Mg9Au4H27, polymorph F1, ordering F1-2

Within 0.02 Å its space group is P1, and its cell of 45 atoms has these vectors in Å, which fix x, y and z: a₁ = (8.7421, 0.0190, -0.0008); a₂ = (-0.3016, 9.4065, 0.0139); a₃ = (-4.3683, -2.7900, 8.0903). Each atom's number in VASP's tables for this cell (a supercell has its own), its site and its fractional coordinates are:

(This output is printed above, under “Field gradients at the nuclei of KRb4Mg9Au4H27, polymorph F1”.)

(This table is printed above, under “NMR shieldings of KRb4Mg9Au4H27, polymorph F1”.)

Its holes are made in a supercell of 45 atoms, in which a hole's images lie at least 8.7 Å away. The electron leaves the cell, whose charge a uniform background cancels.

With this electronic permittivity, from r²SCAN for independent particles, the images' energy is 0.634 eV.

```
  frequency dependent      REAL DIELECTRIC FUNCTION (independent particle, no local field effects) density-density
     E(ev)        X           Y           Z
  ------------------------------------------------
    0.000000    3.848488    3.737820    3.601936
```

Only the diagonal is shown and used.

A hole in Mg1's 1s shell, on a 2×2×2 mesh. The settings with the hole are below, and then the last cycles without it and with it.

```
ENCUT = 450
LREAL = Auto
NBANDS = 74
ISMEAR = 0
SIGMA = 0.03
NELECT = 132.0
METAGGA = R2SCAN
ICORELEVEL = 2
CLNT = 2
CLN = 1
CLL = 0
CLZ = 1

       N       E                     dE             d eps       ncg     rms          rms(c)
DAV:   7    -0.419560601214E+03    0.19895E-03   -0.14312E-03  1342   0.166E-01    0.612E-02
DAV:   8    -0.419560614293E+03   -0.13079E-04   -0.27140E-04  1192   0.783E-02
   1 F= -.41956061E+03 E0= -.41956061E+03  d E =-.992376E-62
the core state eigenenergies are
  28-  1s  -1276.1364

       N       E                     dE             d eps       ncg     rms          rms(c)
DAV:  55    -0.750410207871E+03    0.11738E-03   -0.15033E-04  1030   0.615E-02    0.666E-02
DAV:  56    -0.750410181077E+03    0.26794E-04   -0.34262E-05   624   0.319E-02
   1 F= -.75041018E+03 E0= -.75041018E+03  d E =-.100594E-57
```

The transitions use 448 bands on a 4×3×3 mesh, and are amplified 60000 times. These are VASP's rows round the strongest, with the energy in eV on its own scale and ε₂ along xx, yy and zz, cut of the off-diagonal columns, which aren't used:

```
   1276.553234387974      0.432703595739      0.418711591202      0.312867082894
   1276.585680266692      0.565659167653      0.446816289487      0.376469043601
   1276.618126145411      0.669816850274      0.600357591133      0.459670595228
   1276.650572024130      0.579826609985      0.775227981675      0.444626983487
   1276.683017902848      0.549021454083      0.845362091821      0.401371279508
   1276.715463781567      0.725895925077      0.846120795683      0.403314982984
   1276.747909660286      0.853153761927      0.826102046144      0.396705125348
   1276.780355539004      0.727493616453      0.830411298421      0.370397388449
   1276.812801417723      0.529314018529      0.894810076315      0.362626933659
   1276.845247296442      0.441982103907      0.921039724582      0.351807191805
   1276.877693175160      0.387909663350      0.876199271596      0.333619731262
   1276.910139053879      0.391185511108      0.841897483293      0.364349093397
   1276.942584932598      0.454946649238      0.749021624402      0.360572094460
```

In the strongest row the mean of xx, yy and zz is 0.692, so before any further broadening σ = 1276.7 eV × (0.692/60000) × 666 Å³/(ħc = 1973.3 eV Å) = 0.497 Mb, as 1 Å² is 100 Mb. The table's scale differs from the bands' by a constant, and on theirs that row is at 4.11 eV.

With the PAW file's arbitrary constant, the hole changes the energy by (-750.410) − (-419.561) = -330.850 eV, and the lowest empty level is at 2.053 eV. So on the scale with that constant, which isn't the photon's energy, the transitions begin at -328.797 eV. This site stands for Mg1.

A hole in Mg3's 1s shell, on a 2×2×2 mesh. The settings with the hole are below, and then the last cycles without it and with it.

```
ENCUT = 450
LREAL = Auto
NBANDS = 74
ISMEAR = 0
SIGMA = 0.03
NELECT = 132.0
METAGGA = R2SCAN
ICORELEVEL = 2
CLNT = 2
CLN = 1
CLL = 0
CLZ = 1

       N       E                     dE             d eps       ncg     rms          rms(c)
DAV:   7    -0.419558183296E+03    0.19155E-03   -0.14012E-03  1368   0.173E-01    0.597E-02
DAV:   8    -0.419558196584E+03   -0.13287E-04   -0.31271E-04  1230   0.842E-02
   1 F= -.41955820E+03 E0= -.41955820E+03  d E =-.366812E-61
the core state eigenenergies are
  28-  1s  -1276.1165

       N       E                     dE             d eps       ncg     rms          rms(c)
DAV:  11    -0.750444439964E+03   -0.22227E-03   -0.15495E-03  1344   0.158E-01    0.254E-01
DAV:  12    -0.750444482402E+03   -0.42438E-04   -0.11446E-04   880   0.519E-02
   1 F= -.75044448E+03 E0= -.75044448E+03  d E =-.337948E-34
```

The transitions use 448 bands on a 4×3×3 mesh, and are amplified 60000 times. These are VASP's rows round the strongest, with the energy in eV on its own scale and ε₂ along xx, yy and zz, cut of the off-diagonal columns, which aren't used:

```
   1276.389087475169      0.236474407937      0.357506060166      0.428072360118
   1276.421532879019      0.255278644995      0.465174662626      0.321612031664
   1276.453978282869      0.353927518671      0.532331605473      0.270036185456
   1276.486423686719      0.421086167109      0.446672652592      0.268937627824
   1276.518869090570      0.456066104082      0.335522481951      0.387830984632
   1276.551314494420      0.570936283905      0.438483820820      0.666077424631
   1276.583759898270      0.687537860763      0.608982954867      0.856040747633
   1276.616205302120      0.626853287563      0.562133946048      0.768294202277
   1276.648650705970      0.462848858199      0.427788421031      0.593594613622
   1276.681096109820      0.437627365762      0.404989536046      0.569905498607
   1276.713541513670      0.572820324461      0.503496163937      0.735814850010
   1276.745986917520      0.669497151186      0.555820415937      0.747453126746
   1276.778432321370      0.616683292932      0.531554236181      0.546320560226
```

In the strongest row the mean of xx, yy and zz is 0.718, so before any further broadening σ = 1276.6 eV × (0.718/60000) × 666 Å³/(ħc = 1973.3 eV Å) = 0.515 Mb, as 1 Å² is 100 Mb. The table's scale differs from the bands' by a constant, and on theirs that row is at 3.95 eV.

With the PAW file's arbitrary constant, the hole changes the energy by (-750.444) − (-419.558) = -330.886 eV, and the lowest empty level is at 1.976 eV. So on the scale with that constant, which isn't the photon's energy, the transitions begin at -328.911 eV. This site stands for Mg3.

A hole in Mg4's 1s shell, on a 2×2×2 mesh. The settings with the hole are below, and then the last cycles without it and with it.

```
ENCUT = 450
LREAL = Auto
NBANDS = 74
ISMEAR = 0
SIGMA = 0.03
NELECT = 132.0
METAGGA = R2SCAN
ICORELEVEL = 2
CLNT = 2
CLN = 1
CLL = 0
CLZ = 1

       N       E                     dE             d eps       ncg     rms          rms(c)
DAV:   7    -0.419557687153E+03    0.27445E-03   -0.15431E-03  1392   0.171E-01    0.581E-02
DAV:   8    -0.419557705501E+03   -0.18347E-04   -0.30173E-04  1192   0.781E-02
   1 F= -.41955771E+03 E0= -.41955771E+03  d E =-.301250E-11
the core state eigenenergies are
  28-  1s  -1276.0361

       N       E                     dE             d eps       ncg     rms          rms(c)
DAV:  12    -0.750490157931E+03    0.79163E-04   -0.18516E-04  1184   0.682E-02    0.298E-01
DAV:  13    -0.750490172879E+03   -0.14949E-04   -0.56220E-05   776   0.464E-02
   1 F= -.75049017E+03 E0= -.75049017E+03  d E =-.135572E-51
```

The transitions use 448 bands on a 4×3×3 mesh, and are amplified 60000 times. These are VASP's rows round the strongest, with the energy in eV on its own scale and ε₂ along xx, yy and zz, cut of the off-diagonal columns, which aren't used:

```
   1276.015105481232      0.200132883207      0.433711786457      0.835777522024
   1276.047546643078      0.344131889691      0.331334498158      0.760204953722
   1276.079987804924      0.643887417628      0.333216338248      0.663375034068
   1276.112428966770      0.748423689608      0.420926674737      0.725776495769
   1276.144870128615      0.540505999719      0.511443475579      1.057867449152
   1276.177311290461      0.314402873382      0.639352190994      1.504537402545
   1276.209752452307      0.240853250254      0.695125630503      1.706237168807
   1276.242193614152      0.214238209642      0.598158416291      1.534270545813
   1276.274634775998      0.197943075007      0.525296445262      1.281715702437
   1276.307075937844      0.216897109668      0.515803004535      1.316219485339
   1276.339517099690      0.241273550378      0.514663680713      1.391987035336
   1276.371958261536      0.238012673669      0.537847437463      1.099578800376
   1276.404399423381      0.221483656483      0.495927881809      0.598118148413
```

In the strongest row the mean of xx, yy and zz is 0.881, so before any further broadening σ = 1276.2 eV × (0.881/60000) × 666 Å³/(ħc = 1973.3 eV Å) = 0.632 Mb, as 1 Å² is 100 Mb. The table's scale differs from the bands' by a constant, and on theirs that row is at 3.57 eV.

With the PAW file's arbitrary constant, the hole changes the energy by (-750.490) − (-419.558) = -330.932 eV, and the lowest empty level is at 2.088 eV. So on the scale with that constant, which isn't the photon's energy, the transitions begin at -328.844 eV. This site stands for Mg2, Mg4.

A hole in Mg6's 1s shell, on a 2×2×2 mesh. The settings with the hole are below, and then the last cycles without it and with it.

```
ENCUT = 450
LREAL = Auto
NBANDS = 74
ISMEAR = 0
SIGMA = 0.03
NELECT = 132.0
METAGGA = R2SCAN
ICORELEVEL = 2
CLNT = 2
CLN = 1
CLL = 0
CLZ = 1

       N       E                     dE             d eps       ncg     rms          rms(c)
DAV:   7    -0.419560282230E+03    0.21929E-03   -0.14859E-03  1360   0.171E-01    0.598E-02
DAV:   8    -0.419560301351E+03   -0.19120E-04   -0.28662E-04  1184   0.773E-02
   1 F= -.41956030E+03 E0= -.41956030E+03  d E =-.380767E-60
the core state eigenenergies are
  28-  1s  -1276.1809

       N       E                     dE             d eps       ncg     rms          rms(c)
DAV:  14    -0.750340621069E+03   -0.64312E-04   -0.52612E-05   872   0.323E-02    0.858E-02
DAV:  15    -0.750340583537E+03    0.37533E-04   -0.10780E-05   680   0.263E-02
   1 F= -.75034058E+03 E0= -.75034058E+03  d E =-.614515E-31
```

The transitions use 448 bands on a 4×3×3 mesh, and are amplified 60000 times. These are VASP's rows round the strongest, with the energy in eV on its own scale and ε₂ along xx, yy and zz, cut of the off-diagonal columns, which aren't used:

```
   1275.660272056531      0.204150924540      0.133469494015      0.302557965295
   1275.692737973633      0.191954507925      0.102016913552      0.356830183768
   1275.725203890734      0.119521932517      0.095411863070      0.411492229696
   1275.757669807836      0.104922398706      0.137335007557      0.560022374375
   1275.790135724937      0.178437426138      0.218564740954      0.953955539971
   1275.822601642039      0.271537023340      0.325239203138      1.568344356754
   1275.855067559140      0.305124339429      0.366299200176      1.758599996357
   1275.887533476241      0.328250922940      0.318703529579      1.286490972881
   1275.919999393343      0.347074807657      0.295381246117      0.811937607112
   1275.952465310444      0.264332955746      0.309341087334      0.630921443365
   1275.984931227546      0.185362203363      0.302320676043      0.694865211758
   1276.017397144647      0.216208313127      0.254792710252      0.787269664339
   1276.049863061749      0.338884056061      0.263885164481      0.890080916987
```

In the strongest row the mean of xx, yy and zz is 0.81, so before any further broadening σ = 1275.9 eV × (0.81/60000) × 666 Å³/(ħc = 1973.3 eV Å) = 0.581 Mb, as 1 Å² is 100 Mb. The table's scale differs from the bands' by a constant, and on theirs that row is at 3.22 eV.

With the PAW file's arbitrary constant, the hole changes the energy by (-750.341) − (-419.560) = -330.780 eV, and the lowest empty level is at 2.009 eV. So on the scale with that constant, which isn't the photon's energy, the transitions begin at -328.771 eV. This site stands for Mg5, Mg6.

A hole in Mg7's 1s shell, on a 2×2×2 mesh. The settings with the hole are below, and then the last cycles without it and with it.

```
ENCUT = 450
LREAL = Auto
NBANDS = 74
ISMEAR = 0
SIGMA = 0.03
NELECT = 132.0
METAGGA = R2SCAN
ICORELEVEL = 2
CLNT = 2
CLN = 1
CLL = 0
CLZ = 1

       N       E                     dE             d eps       ncg     rms          rms(c)
DAV:   7    -0.419565118151E+03    0.41976E-04   -0.78232E-04  1256   0.122E-01    0.324E-02
DAV:   8    -0.419565123657E+03   -0.55052E-05   -0.82331E-05   832   0.510E-02
   1 F= -.41956512E+03 E0= -.41956512E+03  d E =-.607629E-56
the core state eigenenergies are
  28-  1s  -1276.7664

       N       E                     dE             d eps       ncg     rms          rms(c)
DAV:  14    -0.749838218020E+03    0.18275E-03   -0.68839E-04  1302   0.154E-01    0.423E-01
DAV:  15    -0.749838229258E+03   -0.11238E-04   -0.39202E-04  1192   0.102E-01
   1 F= -.74983823E+03 E0= -.74983823E+03  d E =-.477109E-13
```

The transitions use 448 bands on a 4×3×3 mesh, and are amplified 60000 times. These are VASP's rows round the strongest, with the energy in eV on its own scale and ε₂ along xx, yy and zz, cut of the off-diagonal columns, which aren't used:

```
   1276.023654963949      0.458010602184      0.681371409485      0.761369717116
   1276.056162828650      0.302718098930      0.663466188058      0.551893487132
   1276.088670693352      0.266511399289      0.658569074069      0.405690382578
   1276.121178558054      0.347002218340      0.777151069365      0.390656140865
   1276.153686422755      0.448098049306      1.099786383044      0.455366532266
   1276.186194287457      0.520811718154      1.370258205012      0.560229020457
   1276.218702152158      0.572771201789      1.257860054868      0.684185437237
   1276.251210016860      0.612736218084      0.990361599742      0.858861755012
   1276.283717881561      0.590385188405      0.750257137580      0.821601579797
   1276.316225746263      0.521719759326      0.558050236808      0.569375012608
   1276.348733610965      0.609174736994      0.523020419042      0.456989082178
   1276.381241475666      0.816532124530      0.638773561216      0.566019054976
   1276.413749340368      0.842050609009      0.615970671389      0.637783480791
```

In the strongest row the mean of xx, yy and zz is 0.838, so before any further broadening σ = 1276.2 eV × (0.838/60000) × 666 Å³/(ħc = 1973.3 eV Å) = 0.601 Mb, as 1 Å² is 100 Mb. The table's scale differs from the bands' by a constant, and on theirs that row is at 3.58 eV.

With the PAW file's arbitrary constant, the hole changes the energy by (-749.838) − (-419.565) = -330.273 eV, and the lowest empty level is at 1.636 eV. So on the scale with that constant, which isn't the photon's energy, the transitions begin at -328.637 eV. This site stands for Mg7.

A hole in Mg8's 1s shell, on a 2×2×2 mesh. The settings with the hole are below, and then the last cycles without it and with it.

```
ENCUT = 450
LREAL = Auto
NBANDS = 74
ISMEAR = 0
SIGMA = 0.03
NELECT = 132.0
METAGGA = R2SCAN
ICORELEVEL = 2
CLNT = 2
CLN = 1
CLL = 0
CLZ = 1

       N       E                     dE             d eps       ncg     rms          rms(c)
DAV:   7    -0.419563251924E+03    0.56092E-04   -0.59733E-04  1240   0.106E-01    0.298E-02
DAV:   8    -0.419563252850E+03   -0.92650E-06   -0.75982E-05   856   0.498E-02
   1 F= -.41956325E+03 E0= -.41956325E+03  d E =-.120089E-50
the core state eigenenergies are
  28-  1s  -1276.8720

       N       E                     dE             d eps       ncg     rms          rms(c)
DAV:  12    -0.749762177956E+03    0.12832E-03   -0.17124E-04  1100   0.736E-02    0.920E-02
DAV:  13    -0.749762169412E+03    0.85444E-05   -0.53461E-05   784   0.389E-02
   1 F= -.74976217E+03 E0= -.74976217E+03  d E =-.124142E-57
```

The transitions use 448 bands on a 4×3×3 mesh, and are amplified 60000 times. These are VASP's rows round the strongest, with the energy in eV on its own scale and ε₂ along xx, yy and zz, cut of the off-diagonal columns, which aren't used:

```
   1275.295915595910      0.003301805083      0.120035313429      0.064511466617
   1275.328420316668      0.003817104285      0.239598529929      0.090121505875
   1275.360925037425      0.017504084246      0.376012000713      0.204819242196
   1275.393429758183      0.106981899760      0.481893338038      0.305000057009
   1275.425934478940      0.479667969849      0.597456341811      0.334022061066
   1275.458439199698      1.240397702103      0.905704503745      0.443669839718
   1275.490943920455      1.862465982237      1.248163965198      0.587405989685
   1275.523448641213      1.714966413013      1.232485979043      0.517646391365
   1275.555953361970      1.191374843674      0.938760212676      0.341002902952
   1275.588458082728      0.864811010050      0.674417435736      0.301894151556
   1275.620962803485      0.585492563834      0.496827584767      0.340130323019
   1275.653467524242      0.341260976890      0.413778023231      0.380701274414
   1275.685972245000      0.218222951235      0.403472716473      0.450130201074
```

In the strongest row the mean of xx, yy and zz is 1.23, so before any further broadening σ = 1275.5 eV × (1.23/60000) × 666 Å³/(ħc = 1973.3 eV Å) = 0.884 Mb, as 1 Å² is 100 Mb. The table's scale differs from the bands' by a constant, and on theirs that row is at 2.85 eV.

With the PAW file's arbitrary constant, the hole changes the energy by (-749.762) − (-419.563) = -330.199 eV, and the lowest empty level is at 1.699 eV. So on the scale with that constant, which isn't the photon's energy, the transitions begin at -328.500 eV. This site stands for Mg8.

A hole in Mg9's 1s shell, on a 2×2×2 mesh. The settings with the hole are below, and then the last cycles without it and with it.

```
ENCUT = 450
LREAL = Auto
NBANDS = 74
ISMEAR = 0
SIGMA = 0.03
NELECT = 132.0
METAGGA = R2SCAN
ICORELEVEL = 2
CLNT = 2
CLN = 1
CLL = 0
CLZ = 1

       N       E                     dE             d eps       ncg     rms          rms(c)
DAV:   7    -0.419564856915E+03    0.87787E-04   -0.93508E-04  1286   0.144E-01    0.431E-02
DAV:   8    -0.419564869891E+03   -0.12976E-04   -0.14362E-04  1092   0.569E-02
   1 F= -.41956487E+03 E0= -.41956487E+03  d E =-.238889E-50
the core state eigenenergies are
  28-  1s  -1276.8984

       N       E                     dE             d eps       ncg     rms          rms(c)
DAV:  10    -0.749652311395E+03   -0.72340E-04   -0.18412E-03  1402   0.246E-01    0.150E-01
DAV:  11    -0.749652328454E+03   -0.17059E-04   -0.41306E-04  1296   0.935E-02
   1 F= -.74965233E+03 E0= -.74965233E+03  d E =-.493123E-64
```

The transitions use 448 bands on a 4×3×3 mesh, and are amplified 60000 times. These are VASP's rows round the strongest, with the energy in eV on its own scale and ε₂ along xx, yy and zz, cut of the off-diagonal columns, which aren't used:

```
   1275.558579553054      0.204763275035      0.652682745614      1.012013837776
   1275.591109296389      0.247287422053      0.788631128768      1.200628467733
   1275.623639039723      0.243571634430      0.704567387931      1.165882965937
   1275.656168783057      0.240451149103      0.619251375824      1.129196519578
   1275.688698526392      0.307553366626      0.971300055933      1.144452874750
   1275.721228269726      0.491840274495      1.691045339813      1.156838311107
   1275.753758013061      0.671919433972      1.923481659768      1.051880720878
   1275.786287756395      0.684447759636      1.381505067434      0.782643022271
   1275.818817499730      0.647036543832      0.810958916759      0.541751400064
   1275.851347243065      0.696607861307      0.660621877605      0.499601073524
   1275.883876986399      0.764141947338      0.691493681779      0.479916196843
   1275.916406729734      0.656154399896      0.536326737808      0.411193596331
   1275.948936473068      0.467127997429      0.437206268866      0.465056396616
```

In the strongest row the mean of xx, yy and zz is 1.22, so before any further broadening σ = 1275.8 eV × (1.22/60000) × 666 Å³/(ħc = 1973.3 eV Å) = 0.872 Mb, as 1 Å² is 100 Mb. The table's scale differs from the bands' by a constant, and on theirs that row is at 3.12 eV.

With the PAW file's arbitrary constant, the hole changes the energy by (-749.652) − (-419.565) = -330.087 eV, and the lowest empty level is at 1.499 eV. So on the scale with that constant, which isn't the photon's energy, the transitions begin at -328.589 eV. This site stands for Mg9.

A hole in K1's 1s shell, on a 2×2×2 mesh. The settings with the hole are below, and then the last cycles without it and with it.

```
ENCUT = 450
LREAL = Auto
NBANDS = 71
ISMEAR = 0
SIGMA = 0.03
NELECT = 126.0
METAGGA = R2SCAN
ICORELEVEL = 2
CLNT = 3
CLN = 1
CLL = 0
CLZ = 1

       N       E                     dE             d eps       ncg     rms          rms(c)
DAV:   6    -0.407930096976E+03    0.72439E-06   -0.10016E-03  1432   0.159E-01    0.681E-02
DAV:   7    -0.407930111737E+03   -0.14762E-04   -0.13710E-04   993   0.575E-02
   1 F= -.40793011E+03 E0= -.40793011E+03  d E =-.178890E-18
the core state eigenenergies are
  37-  1s  -3554.8793  2s   -359.3968  2p   -286.3494

       N       E                     dE             d eps       ncg     rms          rms(c)
DAV:  13    -0.423992473961E+03    0.57594E-04   -0.42513E-04  1544   0.108E-01    0.449E-01
DAV:  14    -0.423992475989E+03   -0.20285E-05   -0.25798E-04  1240   0.961E-02
   1 F= -.42399248E+03 E0= -.42399248E+03  d E =-.593985E-34
```

The transitions use 448 bands on a 4×3×3 mesh, and are amplified 500000 times. These are VASP's rows round the strongest, with the energy in eV on its own scale and ε₂ along xx, yy and zz, cut of the off-diagonal columns, which aren't used:

```
   3535.149302289681      0.352913969698      0.411647031271      0.468776439891
   3535.173992056757      0.332498229264      0.381121270790      0.469365885039
   3535.198681823833      0.313509618190      0.337608119077      0.428045389993
   3535.223371590909      0.337782070087      0.325488196638      0.423313031595
   3535.248061357985      0.421559195396      0.362683788115      0.517436427869
   3535.272751125060      0.518363099979      0.416006003250      0.626669136186
   3535.297440892136      0.540801078845      0.434618483331      0.609497142130
   3535.322130659212      0.476203906489      0.416408939265      0.489688674472
   3535.346820426288      0.418122169233      0.406437116819      0.411224970000
   3535.371510193364      0.428159843283      0.429481366541      0.426359636738
   3535.396199960440      0.453269633482      0.447484712763      0.468671079940
   3535.420889727516      0.435797576561      0.408466932684      0.481557692600
   3535.445579494592      0.410943231872      0.332106200497      0.480741817835
```

In the strongest row the mean of xx, yy and zz is 0.528, so before any further broadening σ = 3535.3 eV × (0.528/500000) × 666 Å³/(ħc = 1973.3 eV Å) = 0.126 Mb, as 1 Å² is 100 Mb. The table's scale differs from the bands' by a constant, and on theirs that row is at 11.09 eV.

With the PAW file's arbitrary constant, the hole changes the energy by (-423.992) − (-407.930) = -16.062 eV, and the lowest empty level is at 1.953 eV. So on the scale with that constant, which isn't the photon's energy, the transitions begin at -14.110 eV. This site stands for K1.

A hole in Rb1's 1s shell, on a 2×2×2 mesh. The settings with the hole are below, and then the last cycles without it and with it.

```
ENCUT = 450
LREAL = Auto
NBANDS = 71
ISMEAR = 0
SIGMA = 0.03
NELECT = 126.0
METAGGA = R2SCAN
ICORELEVEL = 2
CLNT = 4
CLN = 1
CLL = 0
CLZ = 1

       N       E                     dE             d eps       ncg     rms          rms(c)
DAV:   6    -0.407697161712E+03    0.67289E-04   -0.42452E-03  1416   0.272E-01    0.845E-02
DAV:   7    -0.407697146809E+03    0.14902E-04   -0.40718E-04  1320   0.762E-02
   1 F= -.40769715E+03 E0= -.40769715E+03  d E =-.220471E-20
the core state eigenenergies are
  38-  1s -15109.7472  2s  -2031.8125  2p  -1805.5021  3s   -305.6733  3p   -231.8081
       3d   -109.2285

       N       E                     dE             d eps       ncg     rms          rms(c)
DAV:  21    -0.135661059383E+03    0.94524E-04   -0.76863E-04  1184   0.158E-01    0.876E-01
DAV:  22    -0.135661067278E+03   -0.78943E-05   -0.12637E-04  1056   0.505E-02
   1 F= -.13566107E+03 E0= -.13566107E+03  d E =-.102693E-35
```

The transitions use 448 bands on a 4×3×3 mesh, and are amplified 9e+06 times. These are VASP's rows round the strongest, with the energy in eV on its own scale and ε₂ along xx, yy and zz, cut of the off-diagonal columns, which aren't used:

```
  15036.841590371170      0.194031265694      0.222294299963      0.270615199469
  15036.866346968945      0.172043745980      0.259644976281      0.325863029870
  15036.891103566719      0.200079224215      0.313677155785      0.403930835991
  15036.915860164494      0.248480559955      0.355396557507      0.493686047564
  15036.940616762269      0.292853667272      0.353621675986      0.595323764752
  15036.965373360043      0.330435840150      0.332135971044      0.696940012262
  15036.990129957818      0.344329048299      0.327035079024      0.732858728822
  15037.014886555593      0.314083471081      0.313906513788      0.651480384731
  15037.039643153366      0.270142008269      0.257764874131      0.488707490592
  15037.064399751142      0.263126092995      0.181918714129      0.329761153578
  15037.089156348917      0.295105720750      0.140400090942      0.249029896007
  15037.113912946690      0.318506899869      0.148853000796      0.246715278718
  15037.138669544465      0.311151563760      0.183951011876      0.275898490999
```

In the strongest row the mean of xx, yy and zz is 0.468, so before any further broadening σ = 15037.0 eV × (0.468/9e+06) × 666 Å³/(ħc = 1973.3 eV Å) = 0.0264 Mb, as 1 Å² is 100 Mb. The table's scale differs from the bands' by a constant, and on theirs that row is at 3.70 eV.

With the PAW file's arbitrary constant, the hole changes the energy by (-135.661) − (-407.697) = 272.036 eV, and the lowest empty level is at 1.474 eV. So on the scale with that constant, which isn't the photon's energy, the transitions begin at 273.511 eV. This site stands for Rb1.

A hole in Rb2's 1s shell, on a 2×2×2 mesh. The settings with the hole are below, and then the last cycles without it and with it.

```
ENCUT = 450
LREAL = Auto
NBANDS = 71
ISMEAR = 0
SIGMA = 0.03
NELECT = 126.0
METAGGA = R2SCAN
ICORELEVEL = 2
CLNT = 4
CLN = 1
CLL = 0
CLZ = 1

       N       E                     dE             d eps       ncg     rms          rms(c)
DAV:   8    -0.407715179204E+03    0.15476E-03   -0.59336E-04  1328   0.142E-01    0.472E-02
DAV:   9    -0.407715203545E+03   -0.24342E-04   -0.19272E-04  1104   0.515E-02
   1 F= -.40771520E+03 E0= -.40771520E+03  d E =-.305824E-13
the core state eigenenergies are
  38-  1s -15109.2192  2s  -2031.2961  2p  -1804.9839  3s   -305.1815  3p   -231.3168
       3d   -108.7377

       N       E                     dE             d eps       ncg     rms          rms(c)
DAV:  21    -0.136384390200E+03    0.12743E-03   -0.89594E-04  1250   0.172E-01    0.805E-01
DAV:  22    -0.136384399767E+03   -0.95676E-05   -0.14495E-04  1097   0.569E-02
   1 F= -.13638440E+03 E0= -.13638440E+03  d E =-.227503E-13
```

The transitions use 448 bands on a 4×3×3 mesh, and are amplified 9e+06 times. These are VASP's rows round the strongest, with the energy in eV on its own scale and ε₂ along xx, yy and zz, cut of the off-diagonal columns, which aren't used:

```
  15046.716169339432      0.326730064593      0.477881008978      0.414377493783
  15046.740911748690      0.287457269866      0.477962721450      0.439795939654
  15046.765654157947      0.247878712739      0.450352793088      0.550861957307
  15046.790396567205      0.252737936916      0.418289480598      0.694080449664
  15046.815138976463      0.302809806170      0.403626392549      0.761141173023
  15046.839881385720      0.364245719617      0.437256893256      0.738823812984
  15046.864623794978      0.389899921785      0.493769048853      0.671626820519
  15046.889366204236      0.373050398734      0.514160237588      0.578114294350
  15046.914108613493      0.351151700512      0.499710009026      0.491848629882
  15046.938851022751      0.343903549538      0.475166418779      0.438648675589
  15046.963593432009      0.334978451160      0.426163526036      0.388936090429
  15046.988335841266      0.308370030133      0.352461396128      0.324267682915
  15047.013078250524      0.287379830919      0.305412865599      0.282732717876
```

In the strongest row the mean of xx, yy and zz is 0.518, so before any further broadening σ = 15046.9 eV × (0.518/9e+06) × 666 Å³/(ħc = 1973.3 eV Å) = 0.0292 Mb, as 1 Å² is 100 Mb. The table's scale differs from the bands' by a constant, and on theirs that row is at 13.58 eV.

With the PAW file's arbitrary constant, the hole changes the energy by (-136.384) − (-407.715) = 271.331 eV, and the lowest empty level is at 2.086 eV. So on the scale with that constant, which isn't the photon's energy, the transitions begin at 273.417 eV. This site stands for Rb2.

A hole in Rb3's 1s shell, on a 2×2×2 mesh. The settings with the hole are below, and then the last cycles without it and with it.

```
ENCUT = 450
LREAL = Auto
NBANDS = 71
ISMEAR = 0
SIGMA = 0.03
NELECT = 126.0
METAGGA = R2SCAN
ICORELEVEL = 2
CLNT = 4
CLN = 1
CLL = 0
CLZ = 1

       N       E                     dE             d eps       ncg     rms          rms(c)
DAV:   8    -0.407714666023E+03    0.91336E-04   -0.38577E-04  1321   0.120E-01    0.912E-02
DAV:   9    -0.407714679766E+03   -0.13743E-04   -0.12706E-04   936   0.438E-02
   1 F= -.40771468E+03 E0= -.40771468E+03  d E =-.105522E-13
the core state eigenenergies are
  38-  1s -15109.1972  2s  -2031.2721  2p  -1804.9603  3s   -305.1535  3p   -231.2887
       3d   -108.7095

       N       E                     dE             d eps       ncg     rms          rms(c)
DAV:  21    -0.136361335440E+03    0.15862E-03   -0.96611E-04  1305   0.185E-01    0.820E-01
DAV:  22    -0.136361345966E+03   -0.10526E-04   -0.17381E-04  1129   0.590E-02
   1 F= -.13636135E+03 E0= -.13636135E+03  d E =-.649058E-13
```

The transitions use 448 bands on a 4×3×3 mesh, and are amplified 9e+06 times. These are VASP's rows round the strongest, with the energy in eV on its own scale and ε₂ along xx, yy and zz, cut of the off-diagonal columns, which aren't used:

```
  15046.712980745669      0.184116036622      0.334556297578      0.281722520919
  15046.737724717474      0.270178753358      0.309488578002      0.287125575757
  15046.762468689280      0.431462296408      0.324436539360      0.306111392847
  15046.787212661084      0.604266939409      0.377596941247      0.338638895871
  15046.811956632890      0.686215020767      0.442412262014      0.416512598151
  15046.836700604696      0.658338301085      0.504412303208      0.522453791779
  15046.861444576500      0.594026978203      0.542123070921      0.557748054992
  15046.886188548306      0.543357792163      0.538464117222      0.485518324154
  15046.910932520112      0.495612375753      0.517699371859      0.385877522103
  15046.935676491916      0.421645220979      0.501804221552      0.314814175288
  15046.960420463722      0.334157377543      0.483249436969      0.268842523883
  15046.985164435526      0.280752461538      0.453341281333      0.260204814789
  15047.009908407332      0.280197467196      0.416652165654      0.308709736782
```

In the strongest row the mean of xx, yy and zz is 0.565, so before any further broadening σ = 15046.9 eV × (0.565/9e+06) × 666 Å³/(ħc = 1973.3 eV Å) = 0.0318 Mb, as 1 Å² is 100 Mb. The table's scale differs from the bands' by a constant, and on theirs that row is at 13.58 eV.

With the PAW file's arbitrary constant, the hole changes the energy by (-136.361) − (-407.715) = 271.353 eV, and the lowest empty level is at 1.958 eV. So on the scale with that constant, which isn't the photon's energy, the transitions begin at 273.312 eV. This site stands for Rb3.

A hole in Rb4's 1s shell, on a 2×2×2 mesh. The settings with the hole are below, and then the last cycles without it and with it.

```
ENCUT = 450
LREAL = Auto
NBANDS = 71
ISMEAR = 0
SIGMA = 0.03
NELECT = 126.0
METAGGA = R2SCAN
ICORELEVEL = 2
CLNT = 4
CLN = 1
CLL = 0
CLZ = 1

       N       E                     dE             d eps       ncg     rms          rms(c)
DAV:   7    -0.407701852692E+03    0.27823E-04   -0.68959E-04  1297   0.116E-01    0.531E-02
DAV:   8    -0.407701826882E+03    0.25809E-04   -0.15904E-04  1096   0.766E-02
   1 F= -.40770183E+03 E0= -.40770183E+03  d E =-.187418E-11
the core state eigenenergies are
  38-  1s -15109.3451  2s  -2031.4164  2p  -1805.1051  3s   -305.2884  3p   -231.4234
       3d   -108.8442

       N       E                     dE             d eps       ncg     rms          rms(c)
DAV:  21    -0.136065588518E+03    0.13493E-03   -0.95410E-04  1277   0.169E-01    0.363E-01
DAV:  22    -0.136065603128E+03   -0.14610E-04   -0.18077E-04  1104   0.570E-02
   1 F= -.13606560E+03 E0= -.13606560E+03  d E =-.271765E-16
```

The transitions use 448 bands on a 4×3×3 mesh, and are amplified 9e+06 times. These are VASP's rows round the strongest, with the energy in eV on its own scale and ε₂ along xx, yy and zz, cut of the off-diagonal columns, which aren't used:

```
  15042.980527083077      0.409208866396      0.280503386833      0.391383442600
  15043.005277999649      0.374447924159      0.247635275791      0.304763761576
  15043.030028916221      0.431350941697      0.230427754334      0.265339346879
  15043.054779832793      0.530353481000      0.226783468924      0.265948002073
  15043.079530749366      0.606128306680      0.267488682057      0.284076235086
  15043.104281665937      0.638418295012      0.354741494631      0.297807167015
  15043.129032582510      0.623670895425      0.433698005056      0.284813940308
  15043.153783499081      0.565791903598      0.451704681725      0.254527978521
  15043.178534415654      0.483546996477      0.397054296420      0.252391465930
  15043.203285332227      0.396844501389      0.307289885571      0.299294255230
  15043.228036248798      0.341197198775      0.255388103398      0.364007265277
  15043.252787165371      0.350788623247      0.279127511411      0.390121272902
  15043.277538081942      0.395526975544      0.335586851828      0.353556629801
```

In the strongest row the mean of xx, yy and zz is 0.447, so before any further broadening σ = 15043.1 eV × (0.447/9e+06) × 666 Å³/(ħc = 1973.3 eV Å) = 0.0252 Mb, as 1 Å² is 100 Mb. The table's scale differs from the bands' by a constant, and on theirs that row is at 9.84 eV.

With the PAW file's arbitrary constant, the hole changes the energy by (-136.066) − (-407.702) = 271.636 eV, and the lowest empty level is at 1.897 eV. So on the scale with that constant, which isn't the photon's energy, the transitions begin at 273.533 eV. This site stands for Rb4.

### RbMgH3, a competing phase

Within 0.02 Å its space group is P63/mmc, and its cell of 30 atoms has these vectors in Å, which fix x, y and z: a₁ = (5.8532, 0.0000, 0.0000); a₂ = (-2.9266, 5.0690, 0.0000); a₃ = (0.0000, 0.0000, 14.2006). Each atom's number in VASP's tables for this cell (a supercell has its own), its site and its fractional coordinates are:

(This output is printed above, under “NMR shieldings of KRb4Mg9Au4H27, polymorph F1”.)

(This table is printed above, under “NMR shieldings of KRb4Mg9Au4H27, polymorph F1”.)

Its holes are made in a supercell of 90 atoms, in which a hole's images lie at least 10.1 Å away. The electron leaves the cell, whose charge a uniform background cancels.

With this electronic permittivity, from r²SCAN for independent particles, the images' energy is 0.533 eV.

(This output is printed above, under “Core-level photoemission of KRb4Mg9Au4H27, polymorph F1”.)

A hole in Mg1's 1s shell, on a 2×2×2 mesh. The settings with the hole are below, and then the last cycles without it and with it.

```
ENCUT = 450
LREAL = Auto
NBANDS = 126
ISMEAR = 0
SIGMA = 0.03
NELECT = 224.0
METAGGA = R2SCAN
ICORELEVEL = 2
CLNT = 2
CLN = 1
CLL = 0
CLZ = 1

       N       E                     dE             d eps       ncg     rms          rms(c)
DAV:   6    -0.555074202339E+03   -0.70934E-04   -0.91757E-04  1016   0.864E-02    0.340E-02
DAV:   7    -0.555074207392E+03   -0.50535E-05   -0.78533E-05   712   0.483E-02
   1 F= -.55507421E+03 E0= -.55507421E+03  d E =-.852765E-14
the core state eigenenergies are
  55-  1s  -1277.0178

       N       E                     dE             d eps       ncg     rms          rms(c)
DAV:  14    -0.884959937070E+03    0.12805E-04   -0.14382E-03  1152   0.144E-01    0.620E-02
DAV:  15    -0.884959955758E+03   -0.18688E-04   -0.44354E-04   896   0.525E-02
   1 F= -.88495996E+03 E0= -.88495996E+03  d E =-.977744E-62
```

The transitions use 832 bands on a 3×3×2 mesh, and are amplified 60000 times. These are VASP's rows round the strongest, with the energy in eV on its own scale and ε₂ along xx, yy and zz, cut of the off-diagonal columns, which aren't used:

```
   1275.220150761045      0.274930176310      0.274930176311      0.305750657068
   1275.252498943415      0.197935871302      0.197935871303      0.079815267971
   1275.284847125785      0.212139856156      0.212139856157      0.027555845226
   1275.317195308155      0.213153406343      0.213153406343      0.077552381083
   1275.349543490525      0.461672929321      0.461672929322      0.250772982865
   1275.381891672894      0.871960019180      0.871960019182      0.495288051467
   1275.414239855264      0.928636927727      0.928636927729      0.582784357316
   1275.446588037634      0.724701945533      0.724701945534      0.455626910597
   1275.478936220004      0.763511585446      0.763511585448      0.270899635713
   1275.511284402374      0.948720651432      0.948720651434      0.211309722006
   1275.543632584744      0.769616876553      0.769616876554      0.246387800003
   1275.575980767114      0.409442417689      0.409442417690      0.246804554922
   1275.608328949484      0.250883844657      0.250883844657      0.261379204929
```

In the strongest row the mean of xx, yy and zz is 0.813, so before any further broadening σ = 1275.4 eV × (0.813/60000) × 1264 Å³/(ħc = 1973.3 eV Å) = 1.11 Mb, as 1 Å² is 100 Mb. The table's scale differs from the bands' by a constant, and on theirs that row is at 2.78 eV.

With the PAW file's arbitrary constant, the hole changes the energy by (-884.960) − (-555.074) = -329.886 eV, and the lowest empty level is at 0.701 eV. So on the scale with that constant, which isn't the photon's energy, the transitions begin at -329.185 eV. This site stands for Mg1.

A hole in Mg2's 1s shell, on a 2×2×2 mesh. The settings with the hole are below, and then the last cycles without it and with it.

```
ENCUT = 450
LREAL = Auto
NBANDS = 126
ISMEAR = 0
SIGMA = 0.03
NELECT = 224.0
METAGGA = R2SCAN
ICORELEVEL = 2
CLNT = 2
CLN = 1
CLL = 0
CLZ = 1

       N       E                     dE             d eps       ncg     rms          rms(c)
DAV:   5    -0.555081520356E+03    0.17260E-03   -0.10115E-03  1240   0.110E-01    0.112E-01
DAV:   6    -0.555081508655E+03    0.11701E-04   -0.21077E-04   864   0.640E-02
   1 F= -.55508151E+03 E0= -.55508151E+03  d E =-.222705E-78
the core state eigenenergies are
  55-  1s  -1277.4441

       N       E                     dE             d eps       ncg     rms          rms(c)
DAV:  16    -0.884556546458E+03    0.25270E-03   -0.52818E-03  1128   0.200E-01    0.744E-01
DAV:  17    -0.884556626752E+03   -0.80294E-04   -0.10770E-04   744   0.271E-02
   1 F= -.88455663E+03 E0= -.88455663E+03  d E =-.414288E-42
```

The transitions use 832 bands on a 3×3×2 mesh, and are amplified 60000 times. These are VASP's rows round the strongest, with the energy in eV on its own scale and ε₂ along xx, yy and zz, cut of the off-diagonal columns, which aren't used:

```
   1274.876016189454      1.300839387316      1.300839387318      1.241494145633
   1274.908407752601      0.966824959912      0.966824959913      2.422917933841
   1274.940799315747      0.624538107987      0.624538107988      2.216232678625
   1274.973190878894      0.240241521490      0.240241521491      1.145993717574
   1275.005582442041      0.152111989250      0.152111989250      1.238666749334
   1275.037974005188      0.500935339272      0.500935339273      2.286027173031
   1275.070365568335      0.985425834916      0.985425834918      2.646448427918
   1275.102757131482      0.870335570948      0.870335570949      1.731407535390
   1275.135148694628      0.409525738485      0.409525738486      0.624836058013
   1275.167540257775      0.262678889191      0.262678889191      0.228289454189
   1275.199931820922      0.256549779141      0.256549779141      0.196173468269
   1275.232323384069      0.252019240886      0.252019240886      0.126090360975
   1275.264714947216      0.447000414510      0.447000414511      0.043863535743
```

In the strongest row the mean of xx, yy and zz is 1.54, so before any further broadening σ = 1275.1 eV × (1.54/60000) × 1264 Å³/(ħc = 1973.3 eV Å) = 2.1 Mb, as 1 Å² is 100 Mb. The table's scale differs from the bands' by a constant, and on theirs that row is at 2.43 eV.

With the PAW file's arbitrary constant, the hole changes the energy by (-884.557) − (-555.082) = -329.475 eV, and the lowest empty level is at 0.405 eV. So on the scale with that constant, which isn't the photon's energy, the transitions begin at -329.070 eV. This site stands for Mg2.

A hole in Rb1's 1s shell, on a 2×2×2 mesh. The settings with the hole are below, and then the last cycles without it and with it.

```
ENCUT = 450
LREAL = Auto
NBANDS = 123
ISMEAR = 0
SIGMA = 0.03
NELECT = 218.0
METAGGA = R2SCAN
ICORELEVEL = 2
CLNT = 3
CLN = 1
CLL = 0
CLZ = 1

       N       E                     dE             d eps       ncg     rms          rms(c)
DAV:  19    -0.543235695466E+03    0.74569E-03   -0.16324E-03  1152   0.109E-01    0.642E-01
DAV:  20    -0.543235736336E+03   -0.40870E-04   -0.35553E-04   864   0.448E-02
   1 F= -.54323574E+03 E0= -.54323574E+03  d E =-.228051E-22
the core state eigenenergies are
  73-  1s -15109.8316  2s  -2031.9074  2p  -1805.5953  3s   -305.7953  3p   -231.9306
       3d   -109.3513

       N       E                     dE             d eps       ncg     rms          rms(c)
DAV:  15    -0.271168699058E+03   -0.38811E-04   -0.12830E-03  1080   0.924E-02    0.104E+00
DAV:  16    -0.271168661489E+03    0.37569E-04   -0.59744E-05   640   0.245E-02
   1 F= -.27116866E+03 E0= -.27116866E+03  d E =-.244997E-30
```

The transitions use 816 bands on a 3×3×2 mesh, and are amplified 9e+06 times. These are VASP's rows round the strongest, with the energy in eV on its own scale and ε₂ along xx, yy and zz, cut of the off-diagonal columns, which aren't used:

```
  15037.011730759810      0.245359248169      0.245359248170      0.321184284909
  15037.036443057032      0.200674190154      0.200674190155      0.262922609936
  15037.061155354253      0.179306203657      0.179306203657      0.257983821899
  15037.085867651474      0.215596184191      0.215596184192      0.320467660341
  15037.110579948696      0.323770624490      0.323770624491      0.388630786780
  15037.135292245915      0.476804000900      0.476804000900      0.415470185606
  15037.160004543137      0.591740751876      0.591740751877      0.398704406194
  15037.184716840358      0.608708188654      0.608708188655      0.343853749661
  15037.209429137580      0.545584183843      0.545584183844      0.284111850614
  15037.234141434801      0.434443569397      0.434443569398      0.256367605825
  15037.258853732023      0.345213153064      0.345213153065      0.259632473204
  15037.283566029244      0.379755472382      0.379755472382      0.285652633829
  15037.308278326464      0.510275951841      0.510275951842      0.310203007436
```

In the strongest row the mean of xx, yy and zz is 0.527, so before any further broadening σ = 15037.2 eV × (0.527/9e+06) × 1264 Å³/(ħc = 1973.3 eV Å) = 0.0564 Mb, as 1 Å² is 100 Mb. The table's scale differs from the bands' by a constant, and on theirs that row is at 3.87 eV.

With the PAW file's arbitrary constant, the hole changes the energy by (-271.169) − (-543.236) = 272.067 eV, and the lowest empty level is at 1.560 eV. So on the scale with that constant, which isn't the photon's energy, the transitions begin at 273.628 eV. This site stands for Rb1.

A hole in Rb2's 1s shell, on a 2×2×2 mesh. The settings with the hole are below, and then the last cycles without it and with it.

```
ENCUT = 450
LREAL = Auto
NBANDS = 123
ISMEAR = 0
SIGMA = 0.03
NELECT = 218.0
METAGGA = R2SCAN
ICORELEVEL = 2
CLNT = 3
CLN = 1
CLL = 0
CLZ = 1

       N       E                     dE             d eps       ncg     rms          rms(c)
DAV:   6    -0.543232642085E+03   -0.12572E-03   -0.80357E-04  1208   0.734E-02    0.709E-01
DAV:   7    -0.543232638750E+03    0.33351E-05   -0.66616E-05   688   0.373E-02
   1 F= -.54323264E+03 E0= -.54323264E+03  d E =-.779309E-21
the core state eigenenergies are
  73-  1s -15109.9020  2s  -2031.9781  2p  -1805.6659  3s   -305.8657  3p   -232.0010
       3d   -109.4217

       N       E                     dE             d eps       ncg     rms          rms(c)
DAV:  22    -0.271097580784E+03   -0.40247E-02   -0.47896E-02  1152   0.486E-01    0.603E-01
DAV:  23    -0.271097576970E+03    0.38133E-05   -0.71537E-04  1304   0.566E-02
   1 F= -.27109758E+03 E0= -.27109758E+03  d E =-.434618E-11
```

The transitions use 816 bands on a 3×3×2 mesh, and are amplified 9e+06 times. These are VASP's rows round the strongest, with the energy in eV on its own scale and ε₂ along xx, yy and zz, cut of the off-diagonal columns, which aren't used:

```
  15036.690082230447      0.203216264385      0.203216264386      0.156879212005
  15036.714796548022      0.318438207951      0.318438207952      0.190507972787
  15036.739510865595      0.423743672459      0.423743672460      0.232886307719
  15036.764225183169      0.507344660443      0.507344660444      0.267627968683
  15036.788939500742      0.587149457466      0.587149457467      0.287351728632
  15036.813653818317      0.659880850359      0.659880850360      0.292880739708
  15036.838368135890      0.691908200514      0.691908200515      0.291069970064
  15036.863082453463      0.649808148327      0.649808148329      0.271395950211
  15036.887796771038      0.581617741078      0.581617741079      0.239762158906
  15036.912511088611      0.551424868182      0.551424868183      0.223037950572
  15036.937225406185      0.498217218057      0.498217218058      0.210253416716
  15036.961939723758      0.365245403363      0.365245403364      0.190291546740
  15036.986654041333      0.247570021669      0.247570021669      0.196954990895
```

In the strongest row the mean of xx, yy and zz is 0.558, so before any further broadening σ = 15036.8 eV × (0.558/9e+06) × 1264 Å³/(ħc = 1973.3 eV Å) = 0.0598 Mb, as 1 Å² is 100 Mb. The table's scale differs from the bands' by a constant, and on theirs that row is at 3.55 eV.

With the PAW file's arbitrary constant, the hole changes the energy by (-271.098) − (-543.233) = 272.135 eV, and the lowest empty level is at 1.456 eV. So on the scale with that constant, which isn't the photon's energy, the transitions begin at 273.591 eV. This site stands for Rb2.

### H2, a competing phase

It has no runs with a core hole.

### MgAu, a competing phase

Within 0.02 Å its space group is Pm-3m, and its cell of 2 atoms has these vectors in Å, which fix x, y and z: a₁ = (3.2478, 0.0000, 0.0000); a₂ = (0.0000, 3.2478, 0.0000); a₃ = (0.0000, 0.0000, 3.2478). Each atom's number in VASP's tables for this cell (a supercell has its own), its site and its fractional coordinates are:

```
  1 Mg1   0.00000 0.00000 0.00000
  2 Au1   0.50000 0.50000 0.50000
```

(This table is printed above, under “Field gradients at the nuclei of KRb4Mg9Au4H27, polymorph F1”.)

Its holes are made in a supercell of 32 atoms, in which a hole's images lie at least 9.2 Å away. It has no gap, so the electron stays in the cell, at the Fermi level.

A hole in Mg1's 1s shell, on a 4×5×4 mesh. The settings with the hole are below, and then the last cycles without it and with it.

```
ENCUT = 450
LREAL = Auto
NBANDS = 123
ISMEAR = 0
SIGMA = 0.1
NELECT = 217.0
METAGGA = R2SCAN
ICORELEVEL = 2
CLNT = 1
CLN = 1
CLL = 0
CLZ = 1

       N       E                     dE             d eps       ncg     rms          rms(c)
DAV:   6    -0.909971925731E+03   -0.72791E-04   -0.39703E-04  7911   0.680E-02    0.370E-02
DAV:   7    -0.909971915855E+03    0.98764E-05   -0.71484E-05  3876   0.607E-02
   1 F= -.90997192E+03 E0= -.90995058E+03  d E =-.426749E-01
the core state eigenenergies are
   1-  1s  -1270.2271

       N       E                     dE             d eps       ncg     rms          rms(c)
DAV:  11    -0.124049757586E+04   -0.88446E-04   -0.43650E-05  3993   0.482E-02    0.696E-02
DAV:  12    -0.124049758618E+04   -0.10320E-04   -0.22257E-05  3930   0.212E-02
   1 F= -.12404976E+04 E0= -.12404774E+04  d E =-.404615E-01
```

The transitions use 420 bands on a 5×6×5 mesh, and are amplified 60000 times. These are VASP's rows round the strongest, with the energy in eV on its own scale and ε₂ along xx, yy and zz, cut of the off-diagonal columns, which aren't used:

```
   1292.137000107686      0.438393265163      0.438393265163      0.438393265163
   1292.169191915842      0.378997436623      0.378997436623      0.378997436623
   1292.201383723997      0.416173869467      0.416173869467      0.416173869467
   1292.233575532152      0.545222356548      0.545222356548      0.545222356548
   1292.265767340307      0.727875259813      0.727875259813      0.727875259813
   1292.297959148462      0.885798561704      0.885798561704      0.885798561704
   1292.330150956617      0.913477779336      0.913477779336      0.913477779336
   1292.362342764772      0.843006521404      0.843006521404      0.843006521404
   1292.394534572928      0.704368956376      0.704368956376      0.704368956376
   1292.426726381083      0.584648680066      0.584648680066      0.584648680066
   1292.458918189238      0.563807911150      0.563807911150      0.563807911150
   1292.491109997393      0.557114685167      0.557114685167      0.557114685167
   1292.523301805548      0.508318798503      0.508318798503      0.508318798503
```

In the strongest row the mean of xx, yy and zz is 0.913, so before any further broadening σ = 1292.3 eV × (0.913/60000) × 548 Å³/(ħc = 1973.3 eV Å) = 0.547 Mb, as 1 Å² is 100 Mb. The table's scale differs from the bands' by a constant, and on theirs that row is at 19.69 eV.

With the PAW file's arbitrary constant, the hole changes the energy by (-1240.477) − (-909.951) = -330.527 eV, and the lowest empty level is at 7.007 eV, with the Fermi level at 6.981. So on the scale with that constant, which isn't the photon's energy, the transitions begin at -330.502 eV. This site stands for Mg1.

### KMgH3, a competing phase

Within 0.02 Å its space group is Pm-3m, and its cell of 5 atoms has these vectors in Å, which fix x, y and z: a₁ = (3.9722, 0.0000, 0.0000); a₂ = (0.0000, 3.9722, 0.0000); a₃ = (0.0000, 0.0000, 3.9722). Each atom's number in VASP's tables for this cell (a supercell has its own), its site and its fractional coordinates are:

```
  1 H1    0.00000 0.50000 0.00000
  2 H1    0.00000 0.00000 0.50000
  3 H1    0.50000 0.00000 0.00000
  4 Mg1   0.00000 0.00000 0.00000
  5 K1    0.50000 0.50000 0.50000
```

(This table is printed above, under “NMR shieldings of KRb4Mg9Au4H27, polymorph F1”.)

Its holes are made in a supercell of 45 atoms, in which a hole's images lie at least 8.9 Å away. The electron leaves the cell, whose charge a uniform background cancels.

With this electronic permittivity, from r²SCAN for independent particles, the images' energy is 0.764 eV.

(This output is printed above, under “Core-level photoemission of KRb4Mg9Au4H27, polymorph F1”.)

A hole in Mg1's 1s shell, on a 2×2×2 mesh. The settings with the hole are below, and then the last cycles without it and with it.

```
ENCUT = 450
LREAL = Auto
NBANDS = 66
ISMEAR = 0
SIGMA = 0.03
NELECT = 116.0
METAGGA = R2SCAN
ICORELEVEL = 2
CLNT = 2
CLN = 1
CLL = 0
CLZ = 1

       N       E                     dE             d eps       ncg     rms          rms(c)
DAV:   5    -0.214358614045E+03    0.83515E-04   -0.43895E-04   652   0.112E-01    0.733E-02
DAV:   6    -0.214358611755E+03    0.22898E-05   -0.19763E-04   536   0.633E-02
   1 F= -.21435861E+03 E0= -.21435861E+03  d E =-.632456E-11
the core state eigenenergies are
  28-  1s  -1276.9428

       N       E                     dE             d eps       ncg     rms          rms(c)
DAV:  16    -0.544519626054E+03    0.14476E-03   -0.83828E-05   488   0.619E-02    0.415E-02
DAV:  17    -0.544519642676E+03   -0.16622E-04   -0.10921E-04   520   0.296E-02
   1 F= -.54451964E+03 E0= -.54451964E+03  d E =-.502994E-13
```

The transitions use 384 bands on a 3×3×3 mesh, and are amplified 60000 times. These are VASP's rows round the strongest, with the energy in eV on its own scale and ε₂ along xx, yy and zz, cut of the off-diagonal columns, which aren't used:

```
   1275.640308034800      1.643579068114      1.643579068114      1.643579068114
   1275.672552035124      1.669827545326      1.669827545326      1.669827545326
   1275.704796035447      1.779967160268      1.779967160268      1.779967160268
   1275.737040035770      1.412302194650      1.412302194650      1.412302194650
   1275.769284036093      1.176288381445      1.176288381445      1.176288381445
   1275.801528036417      1.621016694628      1.621016694628      1.621016694628
   1275.833772036740      1.961944440330      1.961944440330      1.961944440330
   1275.866016037064      1.629405897326      1.629405897326      1.629405897326
   1275.898260037387      0.946469738997      0.946469738997      0.946469738997
   1275.930504037711      0.449658730784      0.449658730784      0.449658730784
   1275.962748038034      0.511889375747      0.511889375747      0.511889375747
   1275.994992038357      0.899448836122      0.899448836122      0.899448836122
   1276.027236038680      0.819287294202      0.819287294202      0.819287294202
```

In the strongest row the mean of xx, yy and zz is 1.96, so before any further broadening σ = 1275.8 eV × (1.96/60000) × 564 Å³/(ħc = 1973.3 eV Å) = 1.19 Mb, as 1 Å² is 100 Mb. The table's scale differs from the bands' by a constant, and on theirs that row is at 3.20 eV.

With the PAW file's arbitrary constant, the hole changes the energy by (-544.520) − (-214.359) = -330.161 eV, and the lowest empty level is at 1.027 eV. So on the scale with that constant, which isn't the photon's energy, the transitions begin at -329.134 eV. This site stands for Mg1.

A hole in K1's 1s shell, on a 2×2×2 mesh. The settings with the hole are below, and then the last cycles without it and with it.

```
ENCUT = 450
LREAL = Auto
NBANDS = 63
ISMEAR = 0
SIGMA = 0.03
NELECT = 110.0
METAGGA = R2SCAN
ICORELEVEL = 2
CLNT = 3
CLN = 1
CLL = 0
CLZ = 1

       N       E                     dE             d eps       ncg     rms          rms(c)
DAV:   6    -0.202738789812E+03   -0.68037E-04   -0.57667E-05   352   0.496E-02    0.313E-02
DAV:   7    -0.202738774612E+03    0.15200E-04   -0.39346E-05   336   0.381E-02
   1 F= -.20273877E+03 E0= -.20273877E+03  d E =-.175355E-23
the core state eigenenergies are
  37-  1s  -3555.2964  2s   -359.8116  2p   -286.7643

       N       E                     dE             d eps       ncg     rms          rms(c)
DAV:  13    -0.218556115448E+03    0.40573E-05   -0.90181E-04   600   0.139E-01    0.138E+00
DAV:  14    -0.218556158587E+03   -0.43139E-04   -0.25181E-04   576   0.690E-02
   1 F= -.21855616E+03 E0= -.21855616E+03  d E =-.452897E-31
```

The transitions use 384 bands on a 3×3×3 mesh, and are amplified 500000 times. These are VASP's rows round the strongest, with the energy in eV on its own scale and ε₂ along xx, yy and zz, cut of the off-diagonal columns, which aren't used:

```
   3528.311008602404      0.507170766305      0.507170766305      0.507170766305
   3528.335569156852      0.357837527074      0.357837527074      0.357837527074
   3528.360129711300      0.282917719055      0.282917719055      0.282917719055
   3528.384690265748      0.423229851043      0.423229851043      0.423229851043
   3528.409250820196      0.803683762966      0.803683762966      0.803683762966
   3528.433811374644      1.189512933945      1.189512933945      1.189512933945
   3528.458371929093      1.317788815402      1.317788815402      1.317788815402
   3528.482932483540      1.226164901282      1.226164901282      1.226164901282
   3528.507493037989      1.020037813775      1.020037813775      1.020037813775
   3528.532053592437      0.723783234571      0.723783234571      0.723783234571
   3528.556614146885      0.483110183227      0.483110183227      0.483110183227
   3528.581174701333      0.450189062539      0.450189062539      0.450189062539
   3528.605735255781      0.579658440128      0.579658440128      0.579658440128
```

In the strongest row the mean of xx, yy and zz is 1.32, so before any further broadening σ = 3528.5 eV × (1.32/500000) × 564 Å³/(ħc = 1973.3 eV Å) = 0.266 Mb, as 1 Å² is 100 Mb. The table's scale differs from the bands' by a constant, and on theirs that row is at 4.25 eV.

With the PAW file's arbitrary constant, the hole changes the energy by (-218.556) − (-202.739) = -15.817 eV, and the lowest empty level is at 2.148 eV. So on the scale with that constant, which isn't the photon's energy, the transitions begin at -13.669 eV. This site stands for K1.

### The spectra

Each is the mean over directions and sites, broadened by a Gaussian of 0.7 eV and a Lorentzian of 0.4 eV. Energies are counted from where the reference's curve first reaches half its greatest height. Two crystals' maxima need not be the same features. So the reference's whole curve is moved, in steps of 0.01 eV up to 4 either way, and scaled, until it fits the other best by least squares, leaving out the last 4 eV. The misfit is the root mean square of what is left, as a share of the curve's own, and the shift is given only where that is under 15%. Transitions are kept up to 20 eV above the lowest empty level, or until bands run out, so an edge with weak low states ends soon after its main peak. A charged cell's images would raise a tightly bound final state by their energy and lower a free one by as much, so they aren't corrected for. The error bar is the largest of the difference between two crystals' image energies, the fit's own uncertainty, taken as half the range of shifts whose misfit is within a tenth of the best, and the spectra's step of 0.05 eV. Au's edge in KRb4Mg9Au4H27 wasn't calculated. In F1-1 these sites' edges stand in for their element's other sites: Mg1, Mg2, Mg3, Mg4, Mg5, Mg7, Mg8 and Mg9 (of 9 sites). In F1-2 these sites' edges stand in for their element's other sites: Mg1, Mg3, Mg4, Mg6, Mg7, Mg8 and Mg9 (of 9 sites).

#### Mg

The curves' zero, the half height of RbMgH3's, lies at -327.73 eV on the scale with the file's constant. The cross-sections are in Mb per atom.

| Energy (eV) | KRb4Mg9Au4H27 (F1) | RbMgH3 | MgAu | KMgH3 |
| --- | --- | --- | --- | --- |
| -5.75 | 0 | 0 | 0.00106 | 0 |
| -5.50 | 0.000397 | 0 | 0.00127 | 0 |
| -5.25 | 0.000604 | 0.000901 | 0.00153 | 0.000684 |
| -5.00 | 0.000846 | 0.00129 | 0.00187 | 0.00104 |
| -4.75 | 0.00112 | 0.00162 | 0.00231 | 0.00137 |
| -4.50 | 0.00141 | 0.00195 | 0.00289 | 0.00168 |
| -4.25 | 0.00171 | 0.00228 | 0.00373 | 0.00207 |
| -4.00 | 0.00204 | 0.00267 | 0.00503 | 0.00242 |
| -3.75 | 0.0024 | 0.00309 | 0.00741 | 0.00284 |
| -3.50 | 0.00281 | 0.00359 | 0.0124 | 0.00329 |
| -3.25 | 0.00329 | 0.00416 | 0.0228 | 0.00379 |
| -3.00 | 0.00387 | 0.00483 | 0.04 | 0.00436 |
| -2.75 | 0.00459 | 0.00567 | 0.0599 | 0.00506 |
| -2.50 | 0.00549 | 0.00675 | 0.0744 | 0.00593 |
| -2.25 | 0.00669 | 0.00826 | 0.0809 | 0.00704 |
| -2.00 | 0.00836 | 0.0106 | 0.0824 | 0.00856 |
| -1.75 | 0.0109 | 0.0144 | 0.0826 | 0.0108 |
| -1.50 | 0.0154 | 0.0201 | 0.0824 | 0.0141 |
| -1.25 | 0.0237 | 0.0269 | 0.0815 | 0.0188 |
| -1.00 | 0.0378 | 0.0342 | 0.0803 | 0.0251 |
| -0.75 | 0.0594 | 0.0462 | 0.081 | 0.0348 |
| -0.50 | 0.0903 | 0.076 | 0.0853 | 0.0546 |
| -0.25 | 0.133 | 0.144 | 0.0923 | 0.1 |
| +0.00 | 0.187 | 0.261 | 0.1 | 0.193 |
| +0.25 | 0.244 | 0.402 | 0.11 | 0.329 |
| +0.50 | 0.29 | 0.498 | 0.121 | 0.45 |
| +0.75 | 0.316 | 0.501 | 0.134 | 0.491 |
| +1.00 | 0.322 | 0.432 | 0.146 | 0.453 |
| +1.25 | 0.31 | 0.351 | 0.159 | 0.394 |
| +1.50 | 0.288 | 0.291 | 0.172 | 0.347 |
| +1.75 | 0.263 | 0.251 | 0.187 | 0.307 |
| +2.00 | 0.239 | 0.221 | 0.206 | 0.264 |
| +2.25 | 0.219 | 0.195 | 0.227 | 0.22 |
| +2.50 | 0.205 | 0.169 | 0.247 | 0.179 |
| +2.75 | 0.197 | 0.144 | 0.264 | 0.145 |
| +3.00 | 0.196 | 0.126 | 0.277 | 0.12 |
| +3.25 | 0.197 | 0.117 | 0.279 | 0.106 |
| +3.50 | 0.2 | 0.116 | 0.268 | 0.0993 |
| +3.75 | 0.206 | 0.12 | 0.251 | 0.101 |
| +4.00 | 0.213 | 0.128 | 0.23 | 0.115 |
| +4.25 | 0.222 | 0.138 | 0.209 | 0.14 |
| +4.50 | 0.231 | 0.149 | 0.189 | 0.163 |
| +4.75 | 0.237 | 0.161 | 0.171 | 0.17 |
| +5.00 | 0.239 | 0.171 | 0.16 | 0.162 |
| +5.25 | 0.239 | 0.181 | 0.158 | 0.151 |
| +5.50 | 0.238 | 0.188 | 0.163 | 0.147 |
| +5.75 | 0.238 | 0.192 | 0.169 | 0.157 |
| +6.00 | 0.238 | 0.195 | 0.173 | 0.178 |
| +6.25 | 0.237 | 0.203 | 0.177 | 0.206 |
| +6.50 | 0.234 | 0.214 | 0.181 | 0.231 |
| +6.75 | 0.232 | 0.226 | 0.186 | 0.238 |
| +7.00 | 0.231 | 0.236 | 0.194 | 0.235 |
| +7.25 | 0.231 | 0.245 | 0.206 | 0.237 |
| +7.50 | 0.23 | 0.256 | 0.223 | 0.249 |
| +7.75 | 0.228 | 0.271 | 0.238 | 0.256 |
| +8.00 | 0.224 | 0.282 | 0.246 | 0.245 |
| +8.25 | 0.216 | 0.28 | 0.248 | 0.225 |
| +8.50 | 0.206 | 0.268 | 0.25 | 0.219 |
| +8.75 | 0.196 | 0.254 | 0.258 | 0.239 |
| +9.00 | 0.188 | 0.243 | 0.275 | 0.271 |
| +9.25 | 0.183 | 0.232 | 0.296 | 0.288 |
| +9.50 | 0.179 | 0.223 | 0.315 | 0.276 |
| +9.75 | 0.177 | 0.219 | 0.323 | 0.242 |
| +10.00 | 0.176 | 0.22 | 0.314 | 0.205 |
| +10.25 | 0.177 | 0.222 | 0.294 | 0.185 |
| +10.50 | 0.18 | 0.218 | 0.271 | 0.182 |
| +10.75 | 0.183 | 0.209 | 0.248 | 0.187 |
| +11.00 | 0.184 | 0.198 | 0.227 | 0.186 |
| +11.25 | 0.184 | 0.186 | 0.212 | 0.171 |
| +11.50 | 0.182 | 0.175 | 0.2 | 0.149 |
| +11.75 | 0.179 | 0.169 | 0.187 | 0.134 |
| +12.00 | 0.176 | 0.167 | 0.172 | 0.124 |
| +12.25 | 0.174 | 0.167 | 0.16 | 0.124 |
| +12.50 | 0.175 | 0.166 | 0.152 | 0.147 |
| +12.75 | 0.177 | 0.165 | 0.148 | 0.2 |
| +13.00 | 0.179 | 0.164 | 0.146 | 0.266 |
| +13.25 | 0.179 | 0.163 | 0.142 | 0.318 |
| +13.50 | 0.18 | 0.157 | 0.132 | 0.333 |
| +13.75 | 0.18 | 0.147 | 0.124 | 0.307 |
| +14.00 | 0.181 | 0.136 | 0.12 | 0.249 |
| +14.25 | 0.181 | 0.129 | 0.117 | 0.189 |
| +14.50 | 0.18 | 0.127 | 0.114 | 0.153 |
| +14.75 | 0.178 | 0.129 | 0.109 | 0.143 |
| +15.00 | 0.174 | 0.132 | 0.102 | 0.144 |
| +15.25 | 0.17 | 0.136 | 0.097 | 0.142 |
| +15.50 | 0.167 | 0.138 | 0.0945 | 0.129 |
| +15.75 | 0.166 | 0.141 | 0.0913 | 0.112 |
| +16.00 | 0.164 | 0.144 | 0.0863 | 0.0985 |
| +16.25 | 0.162 | 0.151 |  | 0.0946 |
| +16.50 | 0.162 | 0.159 |  | 0.1 |
| +16.75 | 0.161 | 0.165 |  | 0.11 |
| +17.00 | 0.16 | 0.166 |  | 0.115 |
| +17.25 | 0.157 | 0.161 |  | 0.114 |
| +17.50 | 0.153 |  |  |  |

#### K

The curves' zero, the half height of KMgH3's, lies at -11.99 eV on the scale with the file's constant. The cross-sections are in Mb per atom.

| Energy (eV) | KRb4Mg9Au4H27 (F1) | KMgH3 |
| --- | --- | --- |
| -5.10 | 0.000339 | 0.000265 |
| -4.85 | 0.000405 | 0.000363 |
| -4.60 | 0.000481 | 0.000461 |
| -4.35 | 0.000571 | 0.000564 |
| -4.10 | 0.000683 | 0.000653 |
| -3.85 | 0.000821 | 0.000752 |
| -3.60 | 0.000996 | 0.000866 |
| -3.35 | 0.00124 | 0.000998 |
| -3.10 | 0.00159 | 0.00116 |
| -2.85 | 0.00218 | 0.00135 |
| -2.60 | 0.00334 | 0.0016 |
| -2.35 | 0.00566 | 0.00194 |
| -2.10 | 0.0095 | 0.00241 |
| -1.85 | 0.0141 | 0.00315 |
| -1.60 | 0.0181 | 0.00442 |
| -1.35 | 0.0212 | 0.00653 |
| -1.10 | 0.0245 | 0.00959 |
| -0.85 | 0.0295 | 0.0137 |
| -0.60 | 0.0371 | 0.0204 |
| -0.35 | 0.0463 | 0.0328 |
| -0.10 | 0.054 | 0.0538 |
| +0.15 | 0.0574 | 0.0806 |
| +0.40 | 0.0563 | 0.104 |
| +0.65 | 0.0528 | 0.117 |
| +0.90 | 0.0496 | 0.117 |
| +1.15 | 0.048 | 0.107 |
| +1.40 | 0.0478 | 0.0912 |
| +1.65 | 0.0481 | 0.0728 |
| +1.90 | 0.0483 | 0.0565 |
| +2.15 | 0.049 | 0.0454 |
| +2.40 | 0.0509 | 0.0385 |
| +2.65 | 0.0536 | 0.0343 |
| +2.90 | 0.0563 | 0.0321 |
| +3.15 | 0.0592 | 0.0313 |
| +3.40 | 0.0623 | 0.0316 |
| +3.65 | 0.0643 | 0.0333 |
| +3.90 | 0.0647 | 0.0372 |
| +4.15 | 0.064 | 0.0432 |
| +4.40 | 0.0632 | 0.0491 |
| +4.65 | 0.0627 | 0.0539 |
| +4.90 | 0.0623 | 0.0587 |
| +5.15 | 0.0629 | 0.0621 |
| +5.40 | 0.0652 | 0.063 |
| +5.65 | 0.069 | 0.0628 |
| +5.90 | 0.0733 | 0.0642 |
| +6.15 | 0.0777 | 0.0689 |
| +6.40 | 0.0817 | 0.0761 |
| +6.65 | 0.0847 | 0.0819 |
| +6.90 | 0.0859 | 0.0837 |
| +7.15 | 0.085 | 0.0824 |
| +7.40 | 0.0824 | 0.0806 |
| +7.65 | 0.0791 | 0.0808 |
| +7.90 | 0.0759 | 0.0853 |
| +8.15 | 0.0741 | 0.0951 |
| +8.40 | 0.0745 | 0.105 |
| +8.65 | 0.0765 | 0.107 |
| +8.90 | 0.0783 | 0.0956 |
| +9.15 | 0.079 | 0.0791 |
| +9.40 | 0.0783 | 0.0677 |
| +9.65 | 0.0764 | 0.0638 |
| +9.90 | 0.0733 | 0.0611 |
| +10.15 | 0.0697 | 0.0532 |
| +10.40 | 0.0669 | 0.0412 |
| +10.65 | 0.0653 | 0.0313 |
| +10.90 | 0.0642 | 0.0256 |
| +11.15 | 0.0631 | 0.0223 |
| +11.40 | 0.0617 | 0.0211 |
| +11.65 | 0.0602 | 0.0226 |
| +11.90 | 0.0585 | 0.0268 |
| +12.15 | 0.0569 | 0.0333 |
| +12.40 | 0.0555 | 0.0414 |
| +12.65 | 0.0544 | 0.0495 |
| +12.90 | 0.0535 | 0.0549 |
| +13.15 | 0.0527 | 0.0562 |
| +13.40 | 0.0521 | 0.055 |
| +13.65 | 0.0515 | 0.0543 |
| +13.90 | 0.0506 | 0.0559 |
| +14.15 | 0.0498 | 0.0603 |
| +14.40 | 0.0494 | 0.067 |
| +14.65 | 0.0491 | 0.075 |
| +14.90 | 0.0489 | 0.0855 |
| +15.15 | 0.0488 | 0.098 |
| +15.40 | 0.0491 | 0.107 |
| +15.65 | 0.0498 | 0.106 |
| +15.90 | 0.0505 | 0.0951 |
| +16.15 | 0.0511 | 0.0825 |
| +16.40 | 0.0515 | 0.0754 |
| +16.65 | 0.0514 | 0.0734 |
| +16.90 |  | 0.072 |
| +17.15 |  | 0.07 |

#### Rb

The curves' zero, the half height of RbMgH3's, lies at 275.28 eV on the scale with the file's constant. The cross-sections are in Mb per atom.

| Energy (eV) | KRb4Mg9Au4H27 (F1) | RbMgH3 |
| --- | --- | --- |
| -5.05 | 0.0000707 | 0.0000653 |
| -4.80 | 0.0000857 | 0.0000856 |
| -4.55 | 0.000103 | 0.000109 |
| -4.30 | 0.000124 | 0.000133 |
| -4.05 | 0.000149 | 0.000156 |
| -3.80 | 0.000179 | 0.000181 |
| -3.55 | 0.000217 | 0.000209 |
| -3.30 | 0.000268 | 0.000242 |
| -3.05 | 0.00034 | 0.000283 |
| -2.80 | 0.000455 | 0.000331 |
| -2.55 | 0.000672 | 0.000392 |
| -2.30 | 0.00111 | 0.000473 |
| -2.05 | 0.0019 | 0.000587 |
| -1.80 | 0.00295 | 0.00076 |
| -1.55 | 0.00396 | 0.00104 |
| -1.30 | 0.00482 | 0.00154 |
| -1.05 | 0.00564 | 0.00239 |
| -0.80 | 0.00656 | 0.00375 |
| -0.55 | 0.00771 | 0.00574 |
| -0.30 | 0.00916 | 0.00873 |
| -0.05 | 0.0106 | 0.0133 |
| +0.20 | 0.0117 | 0.0193 |
| +0.45 | 0.0123 | 0.0245 |
| +0.70 | 0.0125 | 0.0268 |
| +0.95 | 0.0125 | 0.0264 |
| +1.20 | 0.0125 | 0.0246 |
| +1.45 | 0.0125 | 0.0218 |
| +1.70 | 0.0124 | 0.0182 |
| +1.95 | 0.0123 | 0.0148 |
| +2.20 | 0.0123 | 0.0125 |
| +2.45 | 0.0124 | 0.0112 |
| +2.70 | 0.0127 | 0.0102 |
| +2.95 | 0.0133 | 0.00937 |
| +3.20 | 0.0139 | 0.00878 |
| +3.45 | 0.0145 | 0.0088 |
| +3.70 | 0.015 | 0.00952 |
| +3.95 | 0.0152 | 0.0106 |
| +4.20 | 0.0152 | 0.0116 |
| +4.45 | 0.0152 | 0.0122 |
| +4.70 | 0.0153 | 0.0124 |
| +4.95 | 0.0153 | 0.0124 |
| +5.20 | 0.0154 | 0.0126 |
| +5.45 | 0.0156 | 0.013 |
| +5.70 | 0.0158 | 0.0135 |
| +5.95 | 0.0162 | 0.0142 |
| +6.20 | 0.0165 | 0.0148 |
| +6.45 | 0.0167 | 0.0154 |
| +6.70 | 0.0167 | 0.016 |
| +6.95 | 0.0168 | 0.0167 |
| +7.20 | 0.017 | 0.0173 |
| +7.45 | 0.0173 | 0.0178 |
| +7.70 | 0.0176 | 0.0184 |
| +7.95 | 0.0178 | 0.0189 |
| +8.20 | 0.0178 | 0.0188 |
| +8.45 | 0.0178 | 0.0187 |
| +8.70 | 0.0179 | 0.019 |
| +8.95 | 0.018 | 0.0195 |
| +9.20 | 0.0181 | 0.0192 |
| +9.45 | 0.0181 | 0.0179 |
| +9.70 | 0.0181 | 0.016 |
| +9.95 | 0.0179 | 0.0141 |
| +10.20 | 0.0175 | 0.0126 |
| +10.45 | 0.0172 | 0.0117 |
| +10.70 | 0.0169 | 0.0112 |
| +10.95 | 0.0166 | 0.0111 |
| +11.20 | 0.0163 | 0.0115 |
| +11.45 | 0.0159 | 0.0121 |
| +11.70 | 0.0155 | 0.0125 |
| +11.95 | 0.0151 | 0.0129 |
| +12.20 | 0.0147 | 0.0134 |
| +12.45 | 0.0144 | 0.0139 |
| +12.70 | 0.0141 | 0.0143 |
| +12.95 | 0.0138 | 0.0145 |
| +13.20 | 0.0135 | 0.0147 |
| +13.45 | 0.0131 | 0.0152 |
| +13.70 | 0.0128 | 0.0159 |
| +13.95 | 0.0126 | 0.0165 |
| +14.20 | 0.0126 | 0.017 |
| +14.45 | 0.0125 | 0.0176 |
| +14.70 | 0.0125 | 0.0181 |
| +14.95 | 0.0125 | 0.0188 |
| +15.20 | 0.0125 | 0.0195 |
| +15.45 | 0.0127 | 0.0197 |
| +15.70 | 0.0129 | 0.019 |
| +15.95 | 0.013 | 0.0176 |
| +16.20 | 0.0129 | 0.016 |
| +16.45 | 0.0127 | 0.015 |
| +16.70 | 0.0125 | 0.0146 |
| +16.95 |  | 0.014 |
| +17.20 |  | 0.0133 |

| Element | Phase | Reference | Up to five most prominent maxima, in eV (height in Mb) | Misfit to the reference (%) | Shift that aligns them (eV) |
| --- | --- | --- | --- | --- | --- |
| Mg | KRb4Mg9Au4H27 (F1) | RbMgH3 | +0.9 (0.322), +5.0 (0.239) | 26.7 | shapes differ |
| Mg | RbMgH3 | RbMgH3 | +0.6 (0.511), +8.1 (0.283) | the reference |  |
| Mg | MgAu | RbMgH3 | +3.1 (0.28), +9.7 (0.323) | 36.4 | shapes differ |
| Mg | KMgH3 | RbMgH3 | +0.8 (0.491), +4.7 (0.17), +7.7 (0.256), +9.2 (0.288), +13.4 (0.333) | 16.3 | shapes differ |
| K | KRb4Mg9Au4H27 (F1) | KMgH3 | +0.2 (0.0575), +6.9 (0.0859), +9.1 (0.079) | 37.8 | shapes differ |
| K | KMgH3 | KMgH3 | +0.7 (0.118), +8.5 (0.108), +15.5 (0.108) | the reference |  |
| Rb | KRb4Mg9Au4H27 (F1) | RbMgH3 | +9.5 (0.0181) | 31.2 | shapes differ |
| Rb | RbMgH3 | RbMgH3 | +0.8 (0.0269), +9.0 (0.0195), +15.4 (0.0198) | the reference |  |

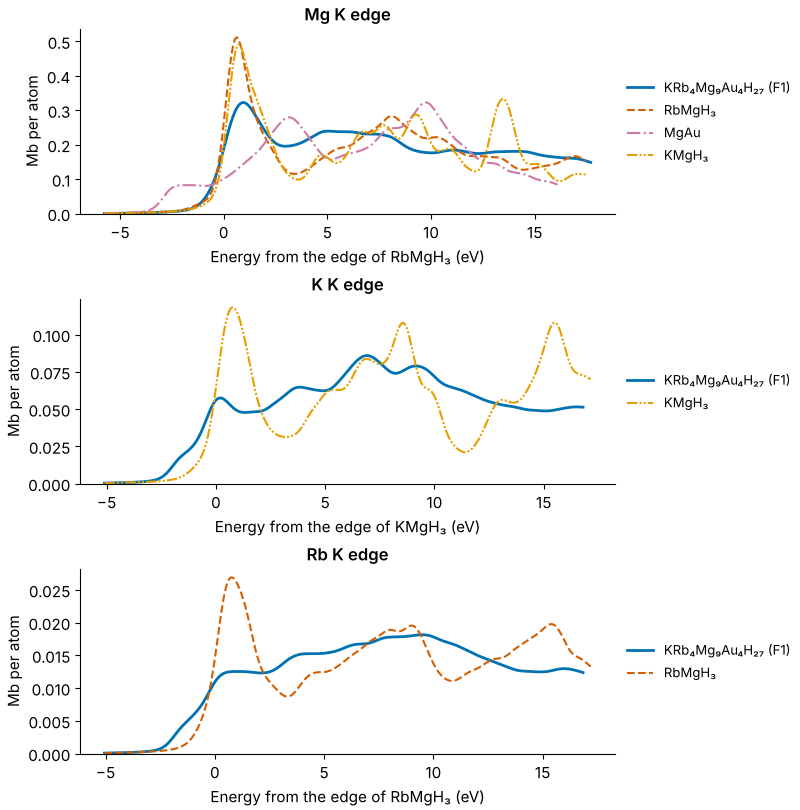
The K edges of a powder of KRb4Mg9Au4H27 (F1) and of its competing phases, with a whole core hole, in r²SCAN. Lines are broadened by a Gaussian of 0.7 eV and a Lorentzian of 0.4 eV. The hole's lifetime isn't included, and would blur a heavy element's edge much more.

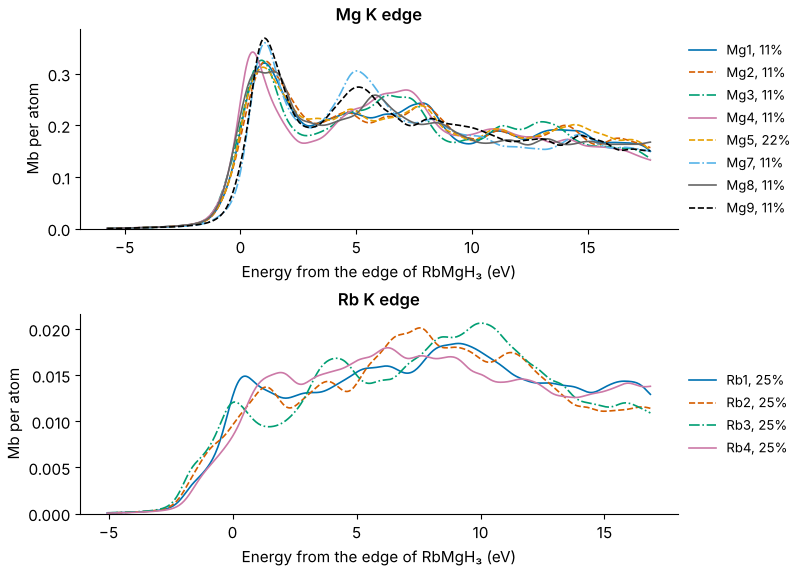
The K edges of single sites of KRb4Mg9Au4H27 (F1-1), each with the share of the element's atoms that it stands for.

### Wall times

Each is the whole time from the start to the converged result. Like runs can differ several times over from one machine to another.

```
VASP, r²SCAN, ground state, a hole in Mg1's 1s and its K edge, KRb4Mg9Au4H27 (F1-1), 45 atoms, 450 eV, 2×2×2 k-points, then 448 bands on 4×3×3: 9.9 min on 16 virtual CPU cores (AMD EPYC)
VASP, r²SCAN, ground state, a hole in Mg2's 1s and its K edge, KRb4Mg9Au4H27 (F1-1), 45 atoms, 450 eV, 2×2×2 k-points, then 448 bands on 4×3×3: 9.5 min on 16 virtual CPU cores (AMD EPYC)
VASP, r²SCAN, ground state, a hole in Mg3's 1s and its K edge, KRb4Mg9Au4H27 (F1-1), 45 atoms, 450 eV, 2×2×2 k-points, then 448 bands on 4×3×3: 10.7 min on 16 virtual CPU cores (AMD EPYC)
VASP, r²SCAN, ground state, a hole in Mg4's 1s and its K edge, KRb4Mg9Au4H27 (F1-1), 45 atoms, 450 eV, 2×2×2 k-points, then 448 bands on 4×3×3: 10.0 min on 16 virtual CPU cores (AMD EPYC)
VASP, r²SCAN, ground state, a hole in Mg5's 1s and its K edge, KRb4Mg9Au4H27 (F1-1), 45 atoms, 450 eV, 2×2×2 k-points, then 448 bands on 4×3×3: 9.9 min on 16 virtual CPU cores (Intel(R) Xeon(R) Processor @ 2.80GHz)
VASP, r²SCAN, ground state, a hole in Mg7's 1s and its K edge, KRb4Mg9Au4H27 (F1-1), 45 atoms, 450 eV, 2×2×2 k-points, then 448 bands on 4×3×3: 13.8 min on 16 virtual CPU cores (Intel(R) Xeon(R) Processor @ 2.80GHz)
VASP, r²SCAN, ground state, a hole in Mg8's 1s and its K edge, KRb4Mg9Au4H27 (F1-1), 45 atoms, 450 eV, 2×2×2 k-points, then 448 bands on 4×3×3: 10.1 min on 16 virtual CPU cores (AMD EPYC)
VASP, r²SCAN, ground state, a hole in Mg9's 1s and its K edge, KRb4Mg9Au4H27 (F1-1), 45 atoms, 450 eV, 2×2×2 k-points, then 448 bands on 4×3×3: 7.8 min on 16 virtual CPU cores (AMD EPYC)
VASP, r²SCAN, ground state, a hole in K1's 1s and its K edge, KRb4Mg9Au4H27 (F1-1), 45 atoms, 450 eV, 2×2×2 k-points, then 448 bands on 4×3×3: 9.3 min on 16 virtual CPU cores (AMD EPYC)
VASP, r²SCAN, ground state, a hole in Rb1's 1s and its K edge, KRb4Mg9Au4H27 (F1-1), 45 atoms, 450 eV, 2×2×2 k-points, then 448 bands on 4×3×3: 17.0 min on 16 virtual CPU cores (Intel(R) Xeon(R) Processor)
VASP, r²SCAN, ground state, a hole in Rb2's 1s and its K edge, KRb4Mg9Au4H27 (F1-1), 45 atoms, 450 eV, 2×2×2 k-points, then 448 bands on 4×3×3: 10.2 min on 16 virtual CPU cores (AMD EPYC)
VASP, r²SCAN, ground state, a hole in Rb3's 1s and its K edge, KRb4Mg9Au4H27 (F1-1), 45 atoms, 450 eV, 2×2×2 k-points, then 448 bands on 4×3×3: 12.8 min on 16 virtual CPU cores (AMD EPYC)
VASP, r²SCAN, ground state, a hole in Rb4's 1s and its K edge, KRb4Mg9Au4H27 (F1-1), 45 atoms, 450 eV, 2×2×2 k-points, then 448 bands on 4×3×3: 12.4 min on 16 virtual CPU cores (AMD EPYC)
VASP, r²SCAN, ground state, a hole in Mg1's 1s and its K edge, KRb4Mg9Au4H27 (F1-2), 45 atoms, 450 eV, 2×2×2 k-points, then 448 bands on 4×3×3: 13.5 min on 16 virtual CPU cores (Intel(R) Xeon(R) Processor @ 2.80GHz)
VASP, r²SCAN, ground state, a hole in Mg3's 1s and its K edge, KRb4Mg9Au4H27 (F1-2), 45 atoms, 450 eV, 2×2×2 k-points, then 448 bands on 4×3×3: 23.8 min on 16 virtual CPU cores (Intel(R) Xeon(R) Processor)
VASP, r²SCAN, ground state, a hole in Mg4's 1s and its K edge, KRb4Mg9Au4H27 (F1-2), 45 atoms, 450 eV, 2×2×2 k-points, then 448 bands on 4×3×3: 8.9 min on 16 virtual CPU cores (Intel(R) Xeon(R) Processor)
VASP, r²SCAN, ground state, a hole in Mg6's 1s and its K edge, KRb4Mg9Au4H27 (F1-2), 45 atoms, 450 eV, 2×2×2 k-points, then 448 bands on 4×3×3: 9.4 min on 16 virtual CPU cores (AMD EPYC)
VASP, r²SCAN, ground state, a hole in Mg7's 1s and its K edge, KRb4Mg9Au4H27 (F1-2), 45 atoms, 450 eV, 2×2×2 k-points, then 448 bands on 4×3×3: 9.6 min on 16 virtual CPU cores (AMD EPYC)
VASP, r²SCAN, ground state, a hole in Mg8's 1s and its K edge, KRb4Mg9Au4H27 (F1-2), 45 atoms, 450 eV, 2×2×2 k-points, then 448 bands on 4×3×3: 11.7 min on 16 virtual CPU cores (Intel(R) Xeon(R) Processor)
VASP, r²SCAN, ground state, a hole in Mg9's 1s and its K edge, KRb4Mg9Au4H27 (F1-2), 45 atoms, 450 eV, 2×2×2 k-points, then 448 bands on 4×3×3: 9.8 min on 16 virtual CPU cores (AMD EPYC)
VASP, r²SCAN, ground state, a hole in K1's 1s and its K edge, KRb4Mg9Au4H27 (F1-2), 45 atoms, 450 eV, 2×2×2 k-points, then 448 bands on 4×3×3: 9.8 min on 16 virtual CPU cores (Intel(R) Xeon(R) Processor @ 2.80GHz)
VASP, r²SCAN, ground state, a hole in Rb1's 1s and its K edge, KRb4Mg9Au4H27 (F1-2), 45 atoms, 450 eV, 2×2×2 k-points, then 448 bands on 4×3×3: 12.4 min on 16 virtual CPU cores (Intel(R) Xeon(R) Processor)
VASP, r²SCAN, ground state, a hole in Rb2's 1s and its K edge, KRb4Mg9Au4H27 (F1-2), 45 atoms, 450 eV, 2×2×2 k-points, then 448 bands on 4×3×3: 10.9 min on 16 virtual CPU cores (Intel(R) Xeon(R) Processor)
VASP, r²SCAN, ground state, a hole in Rb3's 1s and its K edge, KRb4Mg9Au4H27 (F1-2), 45 atoms, 450 eV, 2×2×2 k-points, then 448 bands on 4×3×3: 12.4 min on 16 virtual CPU cores (AMD EPYC)
VASP, r²SCAN, ground state, a hole in Rb4's 1s and its K edge, KRb4Mg9Au4H27 (F1-2), 45 atoms, 450 eV, 2×2×2 k-points, then 448 bands on 4×3×3: 24.7 min on 16 virtual CPU cores (AMD EPYC)
VASP, r²SCAN, ground state, a hole in Mg1's 1s and its K edge, RbMgH3, 90 atoms, 450 eV, 2×2×2 k-points, then 832 bands on 3×3×2: 30.3 min on 16 virtual CPU cores (AMD EPYC)
VASP, r²SCAN, ground state, a hole in Mg2's 1s and its K edge, RbMgH3, 90 atoms, 450 eV, 2×2×2 k-points, then 832 bands on 3×3×2: 31.7 min on 16 virtual CPU cores (Intel(R) Xeon(R) Processor)
VASP, r²SCAN, ground state, a hole in Rb1's 1s and its K edge, RbMgH3, 90 atoms, 450 eV, 2×2×2 k-points, then 816 bands on 3×3×2: 20.1 min on 16 virtual CPU cores (AMD EPYC)
VASP, r²SCAN, ground state, a hole in Rb2's 1s and its K edge, RbMgH3, 90 atoms, 450 eV, 2×2×2 k-points, then 816 bands on 3×3×2: 86.5 min on 16 virtual CPU cores (Intel(R) Xeon(R) Processor)
VASP, r²SCAN, ground state, a hole in Mg1's 1s and its K edge, MgAu, 32 atoms, 450 eV, 4×5×4 k-points, then 420 bands on 5×6×5: 9.7 min on 60 virtual CPU cores (Intel(R) Xeon(R) Processor)
VASP, r²SCAN, ground state, a hole in Mg1's 1s and its K edge, KMgH3, 45 atoms, 450 eV, 2×2×2 k-points, then 384 bands on 3×3×3: 5.5 min on 16 virtual CPU cores (Intel(R) Xeon(R) Processor)
VASP, r²SCAN, ground state, a hole in K1's 1s and its K edge, KMgH3, 45 atoms, 450 eV, 2×2×2 k-points, then 384 bands on 3×3×3: 3.1 min on 16 virtual CPU cores (AMD EPYC)
```

## Adsorption of small molecules on KRb₄Mg₉Au₄H₂₇, polymorph F1

### Set-up

The slabs are cut from F1-1, the ordering of polymorph F1 that stands for the most weight at 300 K, 59%. Its indices are those of the surface energies.

The adsorption energy is E = E_both − E_slab − E_molecule, which is negative where the molecule binds. It bears on how the crystal takes to air, and on its use as a sensor or a catalyst.

The face is (001), on its best cut. It is the upper side of the (001) slab, whose other side differs and isn't searched. It is in a slab of 90 atoms whose surface cell is 8.73 by 9.42 Å at 92.3°, with one molecule in it. The sites are searched in PET-MAD, an open machine-learned potential trained on r²SCAN, with the D3 dispersion correction added. In each try the molecule is turned at random, lowered at a random place until it touches, and relaxed together with 22 of the slab's atoms. Those over 4 Å under the top are held. Water is also started split, as OH and H. A molecule counts as split if its own bonds have changed. After each try the molecule is taken away and the face relaxed again. If that lies over 0.05 eV under the clean face, the molecule has also set off a change of the face, and E_slab is the changed face's energy. A try doesn't count if it gains over 6 eV, if it only swaps an H with the slab, or if the molecule or a piece of it ends over 4.5 Å from the slab.

### The search

PET-MAD returned −288.4706 eV for the clean slab, and the following for the molecules alone.

| Molecule | Energy (eV) | Bonds (Å) |
| --- | --- | --- |
| H₂O | −15.3019 | O–H 0.96, O–H 0.96 |
| CO₂ | −24.7570 | C–O 1.16, C–O 1.16 |
| CO | −16.0395 | O–C 1.13 |
| NH₃ | −20.7768 | N–H 1.01, N–H 1.01, N–H 1.01 |

#### H₂O

The contacts are the shortest distance from each of the molecule's elements to the slab, and name the molecule's atom first. The height is its mean above the face's outermost atom.

| Started | Ended | Energy (eV) | E_slab (eV) | Adsorption energy (eV) | Its bonds (Å) | Closest contacts (Å) | Height (Å) | Face's largest move (Å) | Counts |
| --- | --- | --- | --- | --- | --- | --- | --- | --- | --- |
| split | split | −305.6664 | −288.4706 | −1.894 | O–H 0.95 | H–H 0.75, O–Mg 1.93 | −0.73 | 3.36 | yes |
| split | split | −305.6001 | −288.4706 | −1.828 | O–H 0.96 | H–H 0.75, O–Mg 1.93 | −1.70 | 3.12 | yes |
| split | split | −305.4487 | −288.5798 | −1.567 | O–H 0.96 | H–H 0.76, O–Mg 1.95 | −0.81 | 1.69 | yes |
| whole | whole | −304.6569 | −288.4706 | −0.884 | O–H 0.97, O–H 0.98 | O–Mg 2.18, H–Au 2.24 | −1.48 | 0.55 | yes |
| split | split | −304.5406 | −288.4706 | −0.768 | H–H 0.75 | O–H 0.97, H–H 2.68 | −0.08 | 3.05 | yes |
| split | split | −304.6078 | −288.5732 | −0.733 | O–H 0.96 | H–H 0.81, O–Mg 1.96 | −1.09 | 1.62 | yes |
| whole | whole | −304.4837 | −288.4706 | −0.711 | O–H 0.97, O–H 0.97 | H–H 2.38, O–Rb 2.91 | −0.83 | 1.02 | yes |
| split | whole | −304.4801 | −288.4706 | −0.708 | O–H 0.97, O–H 0.97 | H–H 2.31, O–Rb 2.90 | −0.83 | 0.98 | yes |
| whole | whole | −304.4648 | −288.4706 | −0.692 | O–H 0.96, O–H 0.99 | H–H 1.53, O–H 2.51 | 0.56 | 0.62 | yes |
| whole | whole | −304.4595 | −288.4706 | −0.687 | O–H 0.96, O–H 0.99 | H–H 1.53, O–H 2.52 | 0.61 | 0.54 | yes |
| split | split | −304.4568 | −288.4706 | −0.684 | O–H 0.96 | O–H 0.99, H–H 1.53 | 0.14 | 1.42 | no: it only swapped an H with the slab |
| whole | whole | −304.4481 | −288.4706 | −0.676 | O–H 0.96, O–H 0.98 | H–H 1.61, O–H 2.58 | 0.51 | 0.58 | yes |
| whole | whole | −304.4319 | −288.4706 | −0.659 | O–H 0.96, O–H 0.98 | H–H 1.65, O–H 2.63 | 0.02 | 0.64 | yes |
| whole | whole | −304.4078 | −288.4706 | −0.635 | O–H 0.96, O–H 0.98 | H–H 1.57, O–H 2.53 | 0.62 | 0.72 | yes |
| whole | whole | −304.4067 | −288.4706 | −0.634 | O–H 0.96, O–H 0.98 | H–H 1.58, O–H 2.54 | 0.58 | 0.73 | yes |
| split | whole | −304.3992 | −288.4706 | −0.627 | O–H 0.96, O–H 0.98 | H–H 1.56, O–H 2.52 | 0.66 | 0.80 | yes |
| whole | whole | −304.3831 | −288.4706 | −0.611 | O–H 0.97, O–H 0.97 | H–H 1.99, O–H 2.79 | 0.36 | 0.56 | yes |
| whole | whole | −304.3547 | −288.4706 | −0.582 | O–H 0.96, O–H 0.98 | H–H 1.77, O–H 2.73 | 0.55 | 1.71 | yes |
| whole | whole | −304.3121 | −288.4706 | −0.540 | O–H 0.96, O–H 0.97 | H–H 2.27, O–Rb 2.81 | −0.10 | 0.32 | yes |
| whole | whole | −304.3053 | −288.4706 | −0.533 | O–H 0.97, O–H 0.97 | H–H 1.81, O–H 2.65 | 1.52 | 0.59 | yes |
| whole | whole | −304.2853 | −288.4706 | −0.513 | O–H 0.97, O–H 0.97 | H–H 1.82, O–H 2.66 | 1.41 | 0.57 | yes |
| split | split | −304.1347 | −288.4706 | −0.362 | O–H 0.95 | H–H 0.75, O–Mg 1.90 | −0.90 | 2.69 | yes, though still falling |
| whole | whole | −304.0826 | −288.4706 | −0.310 | O–H 0.96, O–H 0.96 | H–H 2.19, O–H 3.02 | 1.35 | 0.22 | yes |
| split | split | −303.7455 | −288.4706 | 0.027 | O–H 0.96 | O–H 0.97, H–H 1.52 | −0.07 | 1.55 | no: it only swapped an H with the slab |
| split | split | −303.9823 | −288.8366 | 0.156 | O–H 0.96 | H–H 0.75, O–Au 2.30 | −0.57 | 2.06 | yes |
| split | split | −303.7256 | −288.6080 | 0.184 | O–H 0.97 | O–H 1.06, H–H 1.63 | −0.76 | 1.19 | no: it only swapped an H with the slab |
| split | split | −302.9527 | −288.4706 | 0.820 | O–H 0.96 | H–H 0.76, O–Au 2.07 | 0.24 | 2.36 | yes |
| split | split | −303.1441 | −288.7576 | 0.915 | O–H 0.96 | H–Au 1.60, O–Au 2.04 | 0.84 | 2.04 | yes |

#### CO₂

| Started | Ended | Energy (eV) | E_slab (eV) | Adsorption energy (eV) | Its bonds (Å) | Closest contacts (Å) | Height (Å) | Face's largest move (Å) | Counts |
| --- | --- | --- | --- | --- | --- | --- | --- | --- | --- |
| whole | whole | −313.7293 | −288.4706 | −0.502 | C–O 1.16, C–O 1.16 | O–H 3.01, C–H 3.05 | 0.41 | 0.37 | yes |
| whole | whole | −313.7285 | −288.4706 | −0.501 | C–O 1.16, C–O 1.16 | O–H 3.00, C–H 3.06 | 0.43 | 0.29 | yes |
| whole | whole | −313.7213 | −288.4706 | −0.494 | C–O 1.15, C–O 1.17 | C–H 2.96, O–Rb 2.99 | 1.30 | 0.30 | yes |
| whole | whole | −313.7169 | −288.4706 | −0.489 | C–O 1.15, C–O 1.17 | O–Rb 2.98, C–H 2.99 | 1.39 | 0.20 | yes |
| whole | whole | −313.7116 | −288.4706 | −0.484 | C–O 1.15, C–O 1.16 | C–H 2.96, O–Rb 2.98 | 1.30 | 0.42 | yes |
| whole | whole | −313.7109 | −288.4706 | −0.483 | C–O 1.16, C–O 1.17 | C–H 2.87, O–Rb 3.02 | 1.27 | 0.32 | yes |
| whole | whole | −313.7080 | −288.4706 | −0.480 | C–O 1.16, C–O 1.17 | C–H 3.07, O–Rb 3.25 | −0.01 | 0.87 | yes |
| whole | whole | −313.7004 | −288.4706 | −0.473 | C–O 1.16, C–O 1.17 | C–H 2.69, O–H 2.88 | 1.19 | 0.31 | yes |
| whole | whole | −313.6717 | −288.4706 | −0.444 | C–O 1.15, C–O 1.16 | C–H 2.76, O–H 2.78 | 2.03 | 0.47 | yes |
| whole | whole | −313.6271 | −288.4706 | −0.399 | C–O 1.16, C–O 1.16 | O–Rb 3.03, C–H 3.07 | 0.89 | 0.31 | yes |
| whole | whole | −313.6265 | −288.4706 | −0.399 | C–O 1.16, C–O 1.16 | C–H 2.83, O–H 2.87 | 2.19 | 0.56 | yes |
| whole | whole | −313.6196 | −288.4706 | −0.392 | C–O 1.16, C–O 1.16 | O–H 2.83, C–H 3.00 | 1.89 | 0.20 | yes |
| whole | whole | −313.5519 | −288.4706 | −0.324 | C–O 1.16, C–O 1.16 | O–Rb 2.95, C–Rb 4.06 | 3.01 | 0.36 | yes |
| whole | whole | −313.5266 | −288.4706 | −0.299 | C–O 1.16, C–O 1.16 | C–H 2.72, O–H 2.95 | 1.01 | 0.17 | yes |

#### CO

| Started | Ended | Energy (eV) | E_slab (eV) | Adsorption energy (eV) | Its bonds (Å) | Closest contacts (Å) | Height (Å) | Face's largest move (Å) | Counts |
| --- | --- | --- | --- | --- | --- | --- | --- | --- | --- |
| whole | whole | −304.7957 | −288.4706 | −0.286 | O–C 1.13 | C–H 3.20, O–H 3.54 | −0.29 | 0.50 | yes |
| whole | whole | −304.7015 | −288.4706 | −0.191 | O–C 1.13 | C–H 3.08, O–H 3.15 | 0.65 | 0.12 | yes |
| whole | whole | −304.6914 | −288.4706 | −0.181 | O–C 1.13 | O–H 3.10, C–H 3.23 | 1.44 | 0.18 | yes |
| whole | whole | −304.6896 | −288.4706 | −0.180 | O–C 1.13 | O–H 3.10, C–H 3.28 | 1.63 | 0.27 | yes |
| whole | whole | −304.6868 | −288.4706 | −0.177 | O–C 1.13 | O–H 3.12, C–H 3.35 | 1.63 | 0.13 | yes |
| whole | whole | −304.6779 | −288.4706 | −0.168 | O–C 1.13 | C–H 3.11, O–H 3.37 | 1.39 | 0.39 | yes |
| whole | whole | −304.6750 | −288.4706 | −0.165 | O–C 1.12 | C–H 2.76, O–H 3.16 | 1.43 | 0.43 | yes |
| whole | whole | −304.6718 | −288.4706 | −0.162 | O–C 1.13 | C–Au 2.80, O–H 3.32 | 0.38 | 0.29 | yes |
| whole | whole | −304.6666 | −288.4706 | −0.157 | O–C 1.13 | C–Au 2.92, O–Au 3.45 | 0.99 | 0.55 | yes |
| whole | whole | −304.6621 | −288.4706 | −0.152 | O–C 1.13 | C–Au 2.94, O–H 3.43 | 1.09 | 0.41 | yes |
| whole | whole | −304.6532 | −288.4706 | −0.143 | O–C 1.12 | C–H 2.79, O–H 3.31 | 2.37 | 0.62 | yes |
| whole | whole | −304.6291 | −288.4706 | −0.119 | O–C 1.13 | O–H 3.17, C–H 3.29 | 0.87 | 0.21 | yes |
| whole | whole | −304.6232 | −288.4706 | −0.113 | O–C 1.13 | C–H 3.18, O–H 3.30 | 2.35 | 0.42 | yes |
| whole | whole | −304.5947 | −288.4706 | −0.085 | O–C 1.13 | C–H 3.01, O–H 3.15 | 2.30 | 0.29 | yes |

#### NH₃

| Started | Ended | Energy (eV) | E_slab (eV) | Adsorption energy (eV) | Its bonds (Å) | Closest contacts (Å) | Height (Å) | Face's largest move (Å) | Counts |
| --- | --- | --- | --- | --- | --- | --- | --- | --- | --- |
| whole | whole | −309.8116 | −288.4706 | −0.564 | N–H 1.01, N–H 1.01, N–H 1.01 | H–H 2.36, N–H 2.96 | 0.00 | 0.17 | yes |
| whole | whole | −309.8028 | −288.4706 | −0.555 | N–H 1.01, N–H 1.01, N–H 1.01 | H–H 2.31, N–Rb 3.02 | −0.03 | 0.23 | yes |
| whole | whole | −309.8025 | −288.4706 | −0.555 | N–H 1.01, N–H 1.01, N–H 1.01 | H–H 2.35, N–Rb 3.01 | 0.02 | 0.20 | yes |
| whole | whole | −309.8009 | −288.4706 | −0.553 | N–H 1.01, N–H 1.02, N–H 1.02 | H–H 2.27, N–Rb 2.95 | −0.54 | 0.97 | yes |
| whole | whole | −309.7964 | −288.4706 | −0.549 | N–H 1.01, N–H 1.02, N–H 1.02 | H–H 2.32, N–H 2.83 | 1.08 | 0.43 | yes |
| whole | whole | −309.7951 | −288.4706 | −0.548 | N–H 1.01, N–H 1.01, N–H 1.02 | H–H 2.10, N–Rb 2.99 | 0.90 | 0.58 | yes |
| whole | whole | −309.7847 | −288.4706 | −0.537 | N–H 1.01, N–H 1.01, N–H 1.02 | H–H 2.04, N–Rb 3.01 | 0.90 | 0.60 | yes |
| whole | whole | −309.7576 | −288.4706 | −0.510 | N–H 1.01, N–H 1.01, N–H 1.02 | H–H 2.08, N–H 2.87 | 1.35 | 0.54 | yes |
| whole | whole | −309.7529 | −288.4706 | −0.505 | N–H 1.01, N–H 1.01, N–H 1.02 | H–H 1.93, N–H 2.87 | 1.23 | 0.69 | yes |
| whole | whole | −309.6973 | −288.4706 | −0.450 | N–H 1.01, N–H 1.01, N–H 1.02 | H–H 2.21, N–H 2.75 | 2.14 | 0.27 | yes |
| whole | whole | −309.6941 | −288.4706 | −0.447 | N–H 1.01, N–H 1.01, N–H 1.02 | H–H 2.26, N–H 2.87 | 2.03 | 0.91 | yes |
| whole | whole | −309.4544 | −288.4706 | −0.207 | N–H 1.01, N–H 1.01, N–H 1.02 | H–H 1.99, N–H 2.99 | 1.21 | 0.56 | yes |
| whole | whole | −309.4333 | −288.4706 | −0.186 | N–H 1.01, N–H 1.01, N–H 1.02 | H–H 1.96, N–H 2.98 | 1.22 | 0.46 | yes |
| whole | whole | −309.3553 | −288.4706 | −0.108 | N–H 1.01, N–H 1.01, N–H 1.02 | H–H 2.54, N–H 3.23 | 1.96 | 0.51 | yes |

For the most strongly bound try, H₂O, split, E = −305.6664 − (−288.4706) − (−15.3019) = −1.894 eV. The whole search took 10 minutes on a machine with 60 CPU cores.

### The check in DFT

These lowest tries are run as they are in r²SCAN+rVV10, with a dipole correction, a 600 eV cutoff and a 2×2×1 mesh. Forces remain, since DFT relaxes nothing here and the held atoms never moved. For the clean slab VASP printed:

```
       N       E                     dE             d eps       ncg     rms          rms(c)
DAV:   1    -0.948963784913E+03   -0.94896E+03   -0.13436E+02  3795   0.376E+01    0.911E+01
DAV:   2    -0.959667703505E+04   -0.86477E+04   -0.92802E+04  3855   0.329E+02    0.774E+03
DAV:   3    -0.105862933650E+05   -0.98962E+03   -0.88281E+03  3480   0.381E+02    0.192E+03
DAV:   4    -0.303887609581E+04    0.75474E+04   -0.45135E+03  3975   0.170E+02    0.117E+03
DAV:   5    -0.204551767211E+04    0.99336E+03   -0.15035E+03  3660   0.102E+02    0.765E+02
DAV:   6    -0.158802141424E+04    0.45750E+03   -0.99775E+02  3705   0.606E+01    0.657E+02
DAV:   7    -0.176796202008E+04   -0.17994E+03   -0.78536E+02  3810   0.561E+01    0.620E+02
DAV:   8    -0.159387353061E+04    0.17409E+03   -0.16113E+02  3795   0.239E+01    0.430E+02
DAV:   9    -0.684876352123E+03    0.90900E+03   -0.96237E+02  3735   0.769E+01    0.392E+02
DAV:  10    -0.788807392533E+03   -0.10393E+03   -0.17532E+03  3870   0.899E+01    0.169E+02
DAV:  11    -0.822058928119E+03   -0.33252E+02   -0.66965E+02  3510   0.622E+01    0.474E+01
DAV:  12    -0.827595448557E+03   -0.55365E+01   -0.15575E+02  3540   0.340E+01    0.263E+01
DAV:  13    -0.823691253736E+03    0.39042E+01   -0.11126E+01  3690   0.139E+01    0.221E+01
DAV:  14    -0.822461267915E+03    0.12300E+01   -0.26788E+00  3735   0.886E+00    0.207E+01
DAV:  15    -0.820519526828E+03    0.19417E+01   -0.21973E+00  3630   0.569E+00    0.189E+01
DAV:  16    -0.819764121423E+03    0.75541E+00   -0.27442E+00  3540   0.734E+00    0.187E+01
DAV:  17    -0.818347910860E+03    0.14162E+01   -0.19697E+00  3630   0.373E+00    0.190E+01
DAV:  18    -0.817364949800E+03    0.98296E+00   -0.10697E+00  3540   0.183E+00    0.176E+01
DAV:  19    -0.817425646879E+03   -0.60697E-01   -0.10852E-01  3405   0.797E-01    0.175E+01
DAV:  20    -0.817458491002E+03   -0.32844E-01   -0.24922E-02  3945   0.629E-01    0.174E+01
DAV:  21    -0.816680198618E+03    0.77829E+00   -0.80014E-01  3465   0.145E+00    0.163E+01
DAV:  22    -0.816761636173E+03   -0.81438E-01   -0.89735E-01  3705   0.150E+00    0.166E+01
DAV:  23    -0.816842185238E+03   -0.80549E-01   -0.43322E-02  3255   0.654E-01    0.168E+01
DAV:  24    -0.815493306932E+03    0.13489E+01   -0.73178E-01  3660   0.385E+00    0.154E+01
DAV:  25    -0.814420608630E+03    0.10727E+01   -0.15381E+00  3720   0.394E+00    0.136E+01
DAV:  26    -0.814400952446E+03    0.19656E-01   -0.26271E-01  3540   0.151E+00    0.139E+01
DAV:  27    -0.814347195940E+03    0.53757E-01   -0.31301E-02  3525   0.512E-01    0.138E+01
DAV:  28    -0.814363333570E+03   -0.16138E-01   -0.42451E-03  3525   0.236E-01    0.138E+01
DAV:  29    -0.814382336212E+03   -0.19003E-01   -0.13869E-03  3555   0.115E-01    0.139E+01
DAV:  30    -0.814162390624E+03    0.21995E+00   -0.20458E-02  3510   0.894E-01    0.140E+01
DAV:  31    -0.812718125451E+03    0.14443E+01   -0.18843E+00  3555   0.779E+00    0.144E+01
DAV:  32    -0.812681256845E+03    0.36869E-01   -0.84435E-01  3600   0.231E+00    0.162E+01
DAV:  33    -0.812672780870E+03    0.84760E-02   -0.57822E-02  3510   0.733E-01    0.162E+01
DAV:  34    -0.812620751419E+03    0.52029E-01   -0.87626E-03  3765   0.479E-01    0.164E+01
DAV:  35    -0.812585599192E+03    0.35152E-01   -0.78930E-03  3840   0.402E-01    0.166E+01
DAV:  36    -0.812540057168E+03    0.45542E-01   -0.60225E-03  3585   0.291E-01    0.168E+01
DAV:  37    -0.812436926130E+03    0.10313E+00   -0.23507E-02  3525   0.483E-01    0.174E+01
DAV:  38    -0.812272451551E+03    0.16447E+00   -0.20708E-01  3330   0.194E+00    0.168E+01
DAV:  39    -0.812114207052E+03    0.15824E+00   -0.67448E-02  3255   0.852E-01    0.178E+01
DAV:  40    -0.812081154020E+03    0.33053E-01   -0.15316E-02  3285   0.687E-01    0.175E+01
DAV:  41    -0.811964989804E+03    0.11616E+00   -0.60765E-02  3480   0.125E+00    0.174E+01
DAV:  42    -0.811842672910E+03    0.12232E+00   -0.51152E-02  3555   0.126E+00    0.172E+01
DAV:  43    -0.811789997802E+03    0.52675E-01   -0.30648E-02  3675   0.602E-01    0.177E+01
DAV:  44    -0.811760134395E+03    0.29863E-01   -0.61220E-03  2970   0.277E-01    0.178E+01
DAV:  45    -0.811683010597E+03    0.77124E-01   -0.23154E-02  3330   0.681E-01    0.185E+01
DAV:  46    -0.811632999715E+03    0.50011E-01   -0.17139E-01  3285   0.152E+00    0.198E+01
DAV:  47    -0.812053729710E+03   -0.42073E+00   -0.15755E+00  3510   0.599E+00    0.220E+01
DAV:  48    -0.812025132382E+03    0.28597E-01   -0.46205E-01  3300   0.139E+00    0.251E+01
DAV:  49    -0.812032622983E+03   -0.74906E-02   -0.34443E-02  3195   0.500E-01    0.255E+01
DAV:  50    -0.812031882332E+03    0.74065E-03   -0.49469E-03  3405   0.195E-01    0.273E+01
DAV:  51    -0.812017137383E+03    0.14745E-01   -0.18458E-02  3210   0.328E-01    0.274E+01
DAV:  52    -0.813933329846E+03   -0.19162E+01   -0.74820E+00  3555   0.121E+01    0.233E+01
DAV:  53    -0.813393559363E+03    0.53977E+00   -0.25286E+00  3240   0.372E+00    0.184E+01
DAV:  54    -0.812382049644E+03    0.10115E+01   -0.50808E+00  3240   0.401E+00    0.154E+01
DAV:  55    -0.813034479665E+03   -0.65243E+00   -0.42880E+00  3450   0.416E+00    0.151E+01
DAV:  56    -0.812909780656E+03    0.12470E+00   -0.74905E-01  3345   0.215E+00    0.163E+01
DAV:  57    -0.813614621222E+03   -0.70484E+00   -0.74245E-01  3150   0.569E+00    0.231E+01
DAV:  58    -0.813864970362E+03   -0.25035E+00   -0.57337E-01  3675   0.293E+00    0.250E+01
DAV:  59    -0.813693891691E+03    0.17108E+00   -0.28544E-01  3390   0.178E+00    0.239E+01
DAV:  60    -0.813126656429E+03    0.56724E+00   -0.15198E+00  3375   0.177E+00    0.222E+01
DAV:  61    -0.813004907092E+03    0.12175E+00   -0.12030E-01  3120   0.115E+00    0.223E+01
DAV:  62    -0.811898813517E+03    0.11061E+01   -0.15694E+01  3420   0.108E+01    0.139E+01
DAV:  63    -0.812677457744E+03   -0.77864E+00   -0.18056E+00  3510   0.574E+00    0.116E+01
DAV:  64    -0.812689642804E+03   -0.12185E-01   -0.45750E-01  3420   0.259E+00    0.101E+01
DAV:  65    -0.812580760482E+03    0.10888E+00   -0.18201E-01  3480   0.293E+00    0.991E+00
DAV:  66    -0.812643094689E+03   -0.62334E-01   -0.21341E-01  3660   0.248E+00    0.852E+00
DAV:  67    -0.812609398175E+03    0.33697E-01   -0.18045E-01  3600   0.226E+00    0.842E+00
DAV:  68    -0.812710197529E+03   -0.10080E+00   -0.18434E-01  3525   0.248E+00    0.879E+00
DAV:  69    -0.812726935673E+03   -0.16738E-01   -0.96534E-02  3390   0.116E+00    0.872E+00
DAV:  70    -0.812723521814E+03    0.34139E-02   -0.15098E-02  3510   0.364E-01    0.941E+00
DAV:  71    -0.812724646983E+03   -0.11252E-02   -0.15409E-03  3420   0.127E-01    0.984E+00
DAV:  72    -0.812460774387E+03    0.26387E+00   -0.24789E-02  3405   0.252E+00    0.949E+00
DAV:  73    -0.812089973049E+03    0.37080E+00   -0.49785E-02  3660   0.295E+00    0.881E+00
DAV:  74    -0.811736394557E+03    0.35358E+00   -0.10483E-01  3630   0.295E+00    0.943E+00
DAV:  75    -0.811645598413E+03    0.90796E-01   -0.12402E-01  3450   0.135E+00    0.103E+01
DAV:  76    -0.811640776612E+03    0.48218E-02   -0.32549E-02  3075   0.753E-01    0.995E+00
DAV:  77    -0.811805017145E+03   -0.16424E+00   -0.22118E-01  2850   0.331E+00    0.933E+00
DAV:  78    -0.811687744754E+03    0.11727E+00   -0.10068E-01  3300   0.122E+00    0.874E+00
DAV:  79    -0.811535361955E+03    0.15238E+00   -0.38862E-02  3435   0.120E+00    0.776E+00
DAV:  80    -0.811524793292E+03    0.10569E-01   -0.20586E-02  3300   0.650E-01    0.800E+00
DAV:  81    -0.811548896168E+03   -0.24103E-01   -0.80950E-03  3045   0.451E-01    0.793E+00
DAV:  82    -0.811410526877E+03    0.13837E+00   -0.19386E-02  3015   0.117E+00    0.764E+00
DAV:  83    -0.811388268406E+03    0.22258E-01   -0.10674E-01  3465   0.494E-01    0.758E+00
DAV:  84    -0.811398376628E+03   -0.10108E-01   -0.79300E-02  2835   0.308E-01    0.736E+00
DAV:  85    -0.811384140252E+03    0.14236E-01   -0.11429E-01  2610   0.325E-01    0.748E+00
DAV:  86    -0.811377953032E+03    0.61872E-02   -0.98716E-03  2580   0.304E-01    0.720E+00
DAV:  87    -0.811351973631E+03    0.25979E-01   -0.21038E-01  3270   0.978E-01    0.643E+00
DAV:  88    -0.811333278483E+03    0.18695E-01   -0.31075E-02  3345   0.127E+00    0.578E+00
DAV:  89    -0.811324556771E+03    0.87217E-02   -0.35825E-02  3600   0.965E-01    0.567E+00
DAV:  90    -0.811344716579E+03   -0.20160E-01   -0.19095E-02  3120   0.379E-01    0.542E+00
DAV:  91    -0.811373727428E+03   -0.29011E-01   -0.37207E-03  3435   0.282E-01    0.522E+00
DAV:  92    -0.811544020891E+03   -0.17029E+00   -0.29654E-02  3570   0.147E+00    0.418E+00
DAV:  93    -0.811544265245E+03   -0.24435E-03   -0.23050E-02  3375   0.810E-01    0.425E+00
DAV:  94    -0.811484189482E+03    0.60076E-01   -0.17665E-02  3435   0.108E+00    0.442E+00
DAV:  95    -0.811443410499E+03    0.40779E-01   -0.17346E-02  3525   0.545E-01    0.427E+00
DAV:  96    -0.811382423450E+03    0.60987E-01   -0.75210E-03  3345   0.593E-01    0.469E+00
DAV:  97    -0.811413801015E+03   -0.31378E-01   -0.13050E-02  3075   0.657E-01    0.448E+00
DAV:  98    -0.811408962453E+03    0.48386E-02   -0.81219E-03  3495   0.396E-01    0.450E+00
DAV:  99    -0.811394397107E+03    0.14565E-01   -0.28577E-03  2610   0.181E-01    0.455E+00
DAV: 100    -0.811389577053E+03    0.48201E-02   -0.72698E-04  2715   0.842E-02    0.453E+00
DAV: 101    -0.811386504396E+03    0.30727E-02   -0.50184E-04  2220   0.938E-02    0.439E+00
DAV: 102    -0.811365509555E+03    0.20995E-01   -0.48740E-03  2730   0.214E-01    0.445E+00
DAV: 103    -0.811358668800E+03    0.68408E-02   -0.29292E-03  2850   0.135E-01    0.454E+00
DAV: 104    -0.811350048712E+03    0.86201E-02   -0.15266E-03  2670   0.126E-01    0.453E+00
DAV: 105    -0.811326781943E+03    0.23267E-01   -0.14930E-02  3030   0.326E-01    0.445E+00
DAV: 106    -0.811316648254E+03    0.10134E-01   -0.98832E-03  3105   0.238E-01    0.417E+00
DAV: 107    -0.811316381730E+03    0.26652E-03   -0.38584E-03  2445   0.145E-01    0.384E+00
DAV: 108    -0.811312586632E+03    0.37951E-02   -0.31812E-03  2745   0.112E-01    0.369E+00
DAV: 109    -0.811309890366E+03    0.26963E-02   -0.20533E-03  2235   0.102E-01    0.360E+00
DAV: 110    -0.811310090971E+03   -0.20061E-03   -0.43672E-04  2400   0.657E-02    0.356E+00
DAV: 111    -0.811310734599E+03   -0.64363E-03   -0.30761E-04  1935   0.753E-02    0.357E+00
DAV: 112    -0.811385420610E+03   -0.74686E-01   -0.23354E-01  3225   0.148E+00    0.252E+00
DAV: 113    -0.811351373591E+03    0.34047E-01   -0.62694E-02  3195   0.502E-01    0.158E+00
DAV: 114    -0.811359631833E+03   -0.82582E-02   -0.10389E-02  3120   0.291E-01    0.121E+00
DAV: 115    -0.811320258335E+03    0.39373E-01   -0.86654E-02  3120   0.687E-01    0.829E-01
DAV: 116    -0.811304919498E+03    0.15339E-01   -0.27634E-02  3300   0.562E-01    0.400E-01
DAV: 117    -0.811305027636E+03   -0.10814E-03   -0.16195E-02  3135   0.348E-01    0.479E-01
DAV: 118    -0.811309682972E+03   -0.46553E-02   -0.30117E-03  2790   0.155E-01    0.797E-01
DAV: 119    -0.811308959767E+03    0.72320E-03   -0.18921E-03  2385   0.174E-01    0.402E-01
DAV: 120    -0.811313101559E+03   -0.41418E-02   -0.19045E-03  2415   0.162E-01    0.932E-01
DAV: 121    -0.811310757600E+03    0.23440E-02   -0.84476E-04  2490   0.106E-01    0.633E-01
DAV: 122    -0.811310061678E+03    0.69592E-03   -0.34942E-04  2235   0.705E-02    0.500E-01
DAV: 123    -0.811309916931E+03    0.14475E-03   -0.26281E-04  2160   0.590E-02    0.406E-01
DAV: 124    -0.811308572434E+03    0.13445E-02   -0.22759E-03  2115   0.720E-02    0.254E-01
DAV: 125    -0.811307858034E+03    0.71440E-03   -0.64148E-04  2190   0.768E-02    0.203E-01
DAV: 126    -0.811307658797E+03    0.19924E-03   -0.20614E-04  2010   0.491E-02    0.173E-01
DAV: 127    -0.811307282419E+03    0.37638E-03   -0.72382E-03  2430   0.156E-01    0.954E-02
DAV: 128    -0.811307090820E+03    0.19160E-03   -0.49317E-03  2370   0.839E-02    0.142E-01
DAV: 129    -0.811307436444E+03   -0.34562E-03   -0.51410E-04  1710   0.429E-02    0.816E-02
DAV: 130    -0.811307540222E+03   -0.10378E-03   -0.55078E-05  1770   0.408E-02    0.542E-02
DAV: 131    -0.811307589481E+03   -0.49259E-04   -0.59752E-05  1995   0.252E-02
   1 F= -.81130759E+03 E0= -.81130230E+03  d E =-.105802E-01

  FREE ENERGIE OF THE ION-ELECTRON SYSTEM (eV)
  ---------------------------------------------------
  free  energy   TOTEN  =      -811.30758948 eV

  energy  without entropy=     -811.29700927  energy(sigma->0) =     -811.30229937

 dipolmoment           0.000000      0.000000      1.606415 electrons x Angstroem
```

With H₂O, split:

```
       N       E                     dE             d eps       ncg     rms          rms(c)
DAV:   1    -0.828410770161E+03   -0.82841E+03   -0.10347E+01  2955   0.144E+01    0.326E+01
DAV:   2    -0.828791550457E+03   -0.38078E+00   -0.91297E+00  3555   0.872E+00    0.874E+00
DAV:   3    -0.829366564218E+03   -0.57501E+00   -0.15440E+01  3690   0.107E+01    0.948E+00
DAV:   4    -0.828373269828E+03    0.99329E+00   -0.67107E+00  3405   0.565E+00    0.698E+00
DAV:   5    -0.828307741077E+03    0.65529E-01   -0.20472E+00  3195   0.241E+00    0.354E+00
DAV:   6    -0.828394287094E+03   -0.86546E-01   -0.30361E+00  3465   0.223E+00    0.273E+00
DAV:   7    -0.828247442743E+03    0.14684E+00   -0.24497E-01  3240   0.170E+00    0.105E+00
DAV:   8    -0.828285721893E+03   -0.38279E-01   -0.11172E-01  3255   0.653E-01    0.208E+00
DAV:   9    -0.828245305812E+03    0.40416E-01   -0.23606E-01  3090   0.794E-01    0.115E+00
DAV:  10    -0.828268128331E+03   -0.22823E-01   -0.12342E-01  2880   0.414E-01    0.172E+00
DAV:  11    -0.828244225647E+03    0.23903E-01   -0.14485E-01  2745   0.379E-01    0.394E-01
DAV:  12    -0.828247063507E+03   -0.28379E-02   -0.29084E-02  2475   0.192E-01    0.503E-01
DAV:  13    -0.828245063758E+03    0.19997E-02   -0.10175E-02  2775   0.129E-01    0.460E-01
DAV:  14    -0.828245868464E+03   -0.80471E-03   -0.12656E-03  2715   0.960E-02    0.765E-01
DAV:  15    -0.828246195549E+03   -0.32708E-03   -0.50524E-03  2220   0.113E-01    0.728E-01
DAV:  16    -0.828245988557E+03    0.20699E-03   -0.56808E-03  2025   0.824E-02    0.662E-01
DAV:  17    -0.828247201084E+03   -0.12125E-02   -0.71208E-03  2535   0.995E-02    0.448E-01
DAV:  18    -0.828246223980E+03    0.97710E-03   -0.27547E-03  2115   0.623E-02    0.403E-01
DAV:  19    -0.828246565255E+03   -0.34128E-03   -0.27505E-04  1515   0.342E-02    0.400E-01
DAV:  20    -0.828246500725E+03    0.64529E-04   -0.27621E-05  1935   0.310E-02
   1 F= -.82824650E+03 E0= -.82824161E+03  d E =-.978866E-02

  FREE ENERGIE OF THE ION-ELECTRON SYSTEM (eV)
  ---------------------------------------------------
  free  energy   TOTEN  =      -828.24650073 eV

  energy  without entropy=     -828.23671206  energy(sigma->0) =     -828.24160639

 dipolmoment           0.000000      0.000000      1.441307 electrons x Angstroem

 POSITION                                       TOTAL-FORCE (eV/Angst)
 -----------------------------------------------------------------------------------
      1.46350      4.55860      8.19159         0.005961      0.024309     -0.010033
      4.32448      4.45799      8.27191         0.014944     -0.011305     -0.044311
      7.31099      4.43305      8.21969        -0.040885     -0.013799     -0.060171
      4.40507      6.95276      8.34156         0.039672     -0.079560     -0.073085
      7.24730      6.94004      8.38584        -0.023629     -0.042836     -0.103904
      1.42704      6.99552      8.76524         0.001988     -0.095222     -0.038310
      5.79435      2.45784      9.67447        -0.008053      0.069892     -0.072624
      0.01150      2.40545      9.63719         0.022427      0.064312     -0.066848
      2.90575      2.51001      9.69578         0.019192      0.053404     -0.053124
      2.86319      5.00946     10.32294         0.039152     -0.049387     -0.093700
      5.86040      4.99186     10.23616        -0.001950     -0.058171     -0.082340
     -0.00243      4.94055     10.28673        -0.017518     -0.014455     -0.089152
      7.73497      8.09780     11.00426        -0.011086      0.031132      0.062747
      3.49751      8.26868     11.08648         0.129839      0.112417      0.150854
      1.41819      3.16543     11.91145         0.022142     -0.021181     -0.101455
      7.18186      3.03501     11.93268        -0.022652      0.010026     -0.106968
      4.49699      3.45861     11.99433         0.002696     -0.064600     -0.090509
      2.79393      0.93553     12.51336         0.138166     -0.132653     -0.092281
      5.98601      0.12929     12.30593        -0.155604      0.084578     -0.021377
     -0.18461      4.90475     13.08715         0.030337     -0.104342     -0.131050
      2.74768      4.87878     13.20600        -0.031843     -0.121594     -0.149527
      8.49891      0.95591     13.35514        -0.067769     -0.169475     -0.102798
      1.47665      2.64630     14.36796         0.031115     -0.034189     -0.379739
      7.16020      2.75385     14.38363        -0.009484      0.002873     -0.348486
      4.44597      2.95122     14.41996        -0.037533     -0.093437     -0.418920
      8.13539      6.89387     15.65022         0.028955     -0.077913     -0.160852
      3.30261      6.87466     15.73286        -0.034406     -0.067654     -0.164707
      5.81660      1.38857     16.23953        -0.004619      0.082274     -0.291963
      0.03390      1.37606     16.27436         0.023019      0.072567     -0.275296
      2.93298      1.40813     16.29056        -0.035990      0.071267     -0.286970
      0.00971      3.92018     16.48780        -0.007121      0.051421     -0.263520
      2.89734      3.94006     16.58966         0.004259      0.054868     -0.274668
      5.83863      3.88600     16.74737         0.004284      0.011049     -0.249740
      1.09947      8.93480     17.76232        -0.042180      0.009965     -0.275295
      4.00793      8.85906     17.83274         0.003099      0.007592     -0.263719
      6.94245      8.91985     17.89732        -0.005767     -0.025702     -0.220412
      7.27939      2.03305     18.23323         0.015903      0.037576     -0.253283
      1.49412      2.04788     18.24586        -0.050195      0.080462     -0.165112
      4.38050      1.99791     18.25294        -0.017691      0.101807     -0.297431
      3.73838      5.47099     19.04703         0.033690     -0.059983     -0.054311
      8.04954      5.29731     19.46435        -0.142338      0.054506     -0.045912
      5.71586      0.50386     20.01222        -0.006430      0.026469     -0.147360
      2.77710      0.22179     20.00350        -0.054308      0.036973     -0.217291
      0.00354      0.57855     20.07562         0.040039      0.040700     -0.127704
      6.03390      6.92429     20.27004         0.265379     -0.082773     -0.128116
      0.66222      7.18202     20.34928        -0.172616     -0.174718     -0.091570
      4.24811      2.31403     21.21098        -0.035894     -0.047030     -0.106512
      7.35478      2.22451     21.30775        -0.005729     -0.004376     -0.061293
      3.72067      7.57807     21.55995         0.007878     -0.014544     -0.025297
      5.28801      9.38886     22.47435         0.093167      0.001486     -0.123150
      1.10029      2.67235     23.89951        -0.127648     -0.003857      0.015178
      8.03359      8.86312     22.37546         0.072986      0.006390     -0.095912
      4.25175      4.33981     23.79198        -0.060082      0.044628     -0.005645
      7.23481      4.17401     23.94130         0.050964      0.008244     -0.032513
      2.33073      0.31660     23.35800         0.032545      0.038290      0.036389
      1.84588      2.72231     23.86108         0.107740      0.015580     -0.000123
      2.49669      0.21671     22.42251        -0.092879     -0.115632     -0.230830
      2.92795      5.80862      8.60788        -0.033018      0.118059      0.056258
     -0.02500      5.76046      8.55774         0.040361      0.093028      0.098204
      5.82655      5.65177      8.44289        -0.030632      0.093764      0.165337
      1.43973      3.59003     10.03664        -0.013456     -0.041288      0.064204
      4.36926      3.57216     10.09932         0.008204     -0.063150      0.094964
      7.27314      3.50362     10.06282         0.033025     -0.053142      0.145017
      2.97721      2.89433     13.11688        -0.036868      0.210823      0.449072
      5.76041      2.27742     13.13415         0.232421      0.014024      0.362796
     -0.04608      2.93435     13.18180        -0.082601      0.124463      0.381553
      7.28339      2.70771     16.33325        -0.035282     -0.099396      0.517359
      4.37097      2.74753     16.34433         0.045550     -0.128276      0.583799
      1.46990      2.73137     16.34625        -0.014917     -0.091134      0.535986
      5.83110      0.63748     18.06390        -0.060181     -0.079927      0.486543
      0.02006      0.68149     18.13798        -0.073253     -0.060939      0.425214
      2.93897      0.64892     18.14218         0.081225     -0.118082      0.524587
      7.12061      0.26549     21.29379        -0.083990      0.181002      0.174781
      0.82620      8.94894     21.16344         0.122848      0.048286      0.211228
      4.16078      0.30952     21.38884        -0.055153      0.068271      0.280000
      1.40777      6.71322     11.83309        -0.026775     -0.002215      0.127392
      5.81489      3.80017     19.68983         0.016360     -0.010488      0.196859
      1.73956      0.16695      9.67981        -0.007545     -0.021430     -0.056216
      5.76238      9.27779      9.27194        -0.021497     -0.016923      0.011766
      5.61148      6.47454     12.63457         0.021756      0.015343      0.095459
      1.38702      8.89648     14.79833        -0.001782      0.107246      0.288680
      5.72804      6.58316     17.22675        -0.045891      0.068393      0.182799
      1.29878      6.18583     17.65209         0.140704      0.031002      0.424524
      1.37997      3.62009     20.86150         0.041678     -0.032986      0.183185
      5.90925      6.66358     23.18912        -0.029381     -0.162924      0.183992
      7.83936      9.27167     12.15501         0.129745      0.039548     -0.050523
      4.31606      0.25106     12.19236        -0.246481      0.028712     -0.095666
      8.39121      5.82178     14.45189        -0.026513      0.052872      0.189884
      2.99671      5.80326     14.54682         0.012944      0.051892      0.221517
      3.81191      6.55655     20.28335        -0.243096     -0.011646     -0.043947
      7.70251      6.86080     20.20571         0.211828      0.084874      0.050484
      4.29911      3.32121     22.54364        -0.179135      0.030219     -0.044201
      7.22209      3.18255     22.66610         0.251159      0.005457     -0.020840
 -----------------------------------------------------------------------------------
    total drift:                               -0.010702      0.025942      0.066790
```

For H₂O alone:

```
  FREE ENERGIE OF THE ION-ELECTRON SYSTEM (eV)
  ---------------------------------------------------
  free  energy   TOTEN  =       -15.06444121 eV

  energy  without entropy=      -15.06444121  energy(sigma->0) =      -15.06444121
```

So E = −828.2416 − (−811.3023) − (−15.0644) = −1.875 eV, against PET-MAD's −1.894. The largest force on the molecule's atoms is 0.27 eV/Å.

With H₂O:

```
       N       E                     dE             d eps       ncg     rms          rms(c)
DAV:   1    -0.827070246925E+03   -0.82707E+03   -0.25584E-02  3735   0.163E-01    0.125E+00
DAV:   2    -0.827328530797E+03   -0.25828E+00   -0.18491E+00  3240   0.167E+00    0.473E+00
DAV:   3    -0.827076303437E+03    0.25223E+00   -0.25380E+00  3240   0.170E+00    0.164E+00
DAV:   4    -0.827083647275E+03   -0.73438E-02   -0.28527E-02  2580   0.410E-01    0.202E+00
DAV:   5    -0.827126775206E+03   -0.43128E-01   -0.11347E+00  3390   0.859E-01    0.169E+00
DAV:   6    -0.827109492345E+03    0.17283E-01   -0.17971E-02  2385   0.244E-01    0.169E+00
DAV:   7    -0.827082364039E+03    0.27128E-01   -0.32769E-03  3315   0.316E-01    0.150E+00
DAV:   8    -0.827070232845E+03    0.12131E-01   -0.36205E-01  3375   0.661E-01    0.124E+00
DAV:   9    -0.827120746591E+03   -0.50514E-01   -0.62268E-01  3090   0.901E-01    0.142E+00
DAV:  10    -0.827083219543E+03    0.37527E-01   -0.27423E-02  2655   0.282E-01    0.141E+00
DAV:  11    -0.827071520383E+03    0.11699E-01   -0.27927E-03  3045   0.149E-01    0.910E-01
DAV:  12    -0.827074035977E+03   -0.25156E-02   -0.74320E-04  2445   0.805E-02    0.990E-01
DAV:  13    -0.827073281842E+03    0.75414E-03   -0.25224E-04  2040   0.782E-02    0.991E-01
DAV:  14    -0.827071070614E+03    0.22112E-02   -0.13594E-04  1725   0.631E-02    0.851E-01
DAV:  15    -0.827070018383E+03    0.10522E-02   -0.19865E-04  1530   0.435E-02    0.716E-01
DAV:  16    -0.827072740881E+03   -0.27225E-02   -0.86807E-04  1680   0.547E-02    0.954E-01
DAV:  17    -0.827065109571E+03    0.76313E-02   -0.68044E-03  2115   0.197E-01    0.304E-01
DAV:  18    -0.827065766466E+03   -0.65690E-03   -0.13358E-02  2565   0.202E-01    0.429E-01
DAV:  19    -0.827066215057E+03   -0.44859E-03   -0.76213E-03  2445   0.114E-01    0.236E-01
DAV:  20    -0.827065557278E+03    0.65778E-03   -0.63455E-04  1980   0.461E-02    0.235E-01
DAV:  21    -0.827065789515E+03   -0.23224E-03   -0.16096E-03  1560   0.580E-02    0.344E-01
DAV:  22    -0.827066156929E+03   -0.36741E-03   -0.17782E-04  1605   0.402E-02    0.393E-01
DAV:  23    -0.827066189914E+03   -0.32986E-04   -0.36171E-05  1995   0.378E-02
   1 F= -.82706619E+03 E0= -.82705995E+03  d E =-.124787E-01

  FREE ENERGIE OF THE ION-ELECTRON SYSTEM (eV)
  ---------------------------------------------------
  free  energy   TOTEN  =      -827.06618991 eV

  energy  without entropy=     -827.05371126  energy(sigma->0) =     -827.05995059

 dipolmoment           0.000000      0.000000      1.422267 electrons x Angstroem

 POSITION                                       TOTAL-FORCE (eV/Angst)
 -----------------------------------------------------------------------------------
      1.46350      4.55860      8.19159         0.005843      0.021805     -0.002843
      4.32448      4.45799      8.27191         0.013956     -0.014347     -0.034628
      7.31099      4.43305      8.21969        -0.040567     -0.017084     -0.050137
      4.40507      6.95276      8.34156         0.035765     -0.068456     -0.072572
      7.24730      6.94004      8.38584        -0.021230     -0.032501     -0.100963
      1.42704      6.99552      8.76524         0.001773     -0.084141     -0.040333
      5.79435      2.45784      9.67447        -0.008315      0.067263     -0.068516
      0.01150      2.40545      9.63719         0.022064      0.059679     -0.062417
      2.90575      2.51001      9.69578         0.018713      0.049399     -0.048881
      2.86319      5.00946     10.32294         0.037687     -0.045440     -0.087305
      5.86040      4.99186     10.23616        -0.002162     -0.052873     -0.077227
     -0.00243      4.94055     10.28673        -0.017079     -0.010017     -0.083381
      7.73497      8.09780     11.00426        -0.010845      0.035900      0.065560
      3.49751      8.26868     11.08648         0.130319      0.116938      0.153350
      1.41819      3.16543     11.91145         0.021518     -0.019987     -0.094930
      7.18186      3.03501     11.93268        -0.022134      0.010754     -0.100596
      4.49699      3.45861     11.99433         0.001680     -0.064434     -0.083765
      2.79393      0.93553     12.51336         0.136401     -0.131206     -0.091375
      5.98601      0.12929     12.30593        -0.155897      0.085977     -0.021059
     -0.18461      4.90475     13.08715         0.028879     -0.100537     -0.125364
      2.74768      4.87878     13.20600        -0.030966     -0.117931     -0.143285
      8.49891      0.95591     13.35514        -0.066892     -0.165467     -0.101076
      1.47665      2.64630     14.36796         0.032306     -0.031073     -0.367997
      7.16020      2.75385     14.38363        -0.009689      0.005420     -0.337368
      4.44597      2.95122     14.41996        -0.040230     -0.090184     -0.405030
      8.13539      6.89387     15.65022         0.031018     -0.077477     -0.153520
      3.30261      6.87466     15.73286        -0.035786     -0.067047     -0.157792
      5.81660      1.38857     16.23953        -0.009479      0.088615     -0.284403
      0.03390      1.37606     16.27436         0.023959      0.081869     -0.270171
      2.93298      1.40813     16.29056        -0.033405      0.081121     -0.278675
      0.00971      3.92018     16.48780         0.003114      0.056407     -0.237402
      2.89734      3.94006     16.58966        -0.005451      0.060996     -0.237180
      5.83863      3.88600     16.74737         0.001079      0.012453     -0.236255
      1.09947      8.93480     17.76232        -0.009113      0.027656     -0.297687
      4.00793      8.85906     17.83274        -0.026772      0.003349     -0.269721
      6.94245      8.91985     17.89732        -0.008942     -0.022931     -0.243204
      7.27939      2.03305     18.23323        -0.009530      0.047674     -0.248021
      1.49412      2.04788     18.24586        -0.048521      0.095186     -0.216360
      4.38050      1.99791     18.25294        -0.000493      0.114422     -0.265480
      3.73838      5.47099     19.04703         0.030863     -0.094072     -0.180558
      8.04954      5.29731     19.46435        -0.119634      0.148047     -0.068680
      5.70610      0.39540     19.99489         0.009392      0.033925     -0.180367
      2.80274      0.30467     20.04713        -0.052735     -0.025733     -0.208501
     -0.00562      0.56554     20.07509         0.029091      0.011749     -0.179599
      6.10746      6.86559     20.26458         0.380339     -0.034902     -0.116828
      0.71615      7.35698     20.37451        -0.213094     -0.246674     -0.125064
      4.18110      2.04203     21.41548        -0.031008     -0.008703     -0.089933
      7.25554      2.16003     21.29082        -0.071422     -0.040752     -0.162851
      4.07979      7.36844     21.67561        -0.046414      0.041266      0.000567
      5.38260      9.24587     22.44556         0.080151     -0.012265     -0.130551
      2.40913      8.93719     22.43571        -0.067384      0.025190     -0.081326
      8.07119      8.83066     22.40331         0.058246      0.030480     -0.102704
      4.25573      4.49193     23.60311        -0.058455     -0.038788     -0.077616
      7.30754      3.81875     24.10831        -0.038614      0.068662     -0.035156
      0.45918      2.00653     22.71328        -0.106235      0.087322      0.017350
      2.01780      1.85530     22.90475         0.068369     -0.036577     -0.008124
      1.29447      1.72548     22.27281         0.073889     -0.184059     -0.037224
      2.92795      5.80862      8.60788        -0.029699      0.106549      0.049022
     -0.02500      5.76046      8.55774         0.037275      0.080424      0.090051
      5.82655      5.65177      8.44289        -0.031993      0.085002      0.150358
      1.43973      3.59003     10.03664        -0.013051     -0.037331      0.055705
      4.36926      3.57216     10.09932         0.008618     -0.058188      0.087366
      7.27314      3.50362     10.06282         0.031183     -0.048017      0.137307
      2.97721      2.89433     13.11688        -0.035373      0.207358      0.435740
      5.76041      2.27742     13.13415         0.232599      0.010970      0.348885
     -0.04608      2.93435     13.18180        -0.084788      0.121327      0.370378
      7.28339      2.70771     16.33325        -0.037738     -0.110951      0.502729
      4.37097      2.74753     16.34433         0.056420     -0.138825      0.554764
      1.46990      2.73137     16.34625        -0.023693     -0.123198      0.494039
      5.83110      0.63748     18.06390        -0.051538     -0.116631      0.461002
      0.02006      0.68149     18.13798        -0.049442     -0.126217      0.537172
      2.93897      0.64892     18.14218         0.057956     -0.135605      0.606355
      7.16051      0.12349     21.21471        -0.080310      0.192088      0.207658
      0.92172      9.16794     21.33750         0.028083      0.185938      0.291391
      3.86378      9.39478     21.35091         0.021259      0.066983      0.244909
      1.40777      6.71322     11.83309        -0.029688      0.006475      0.125520
      5.81489      3.80017     19.68983         0.067204     -0.131889      0.273185
      1.73956      0.16695      9.67981        -0.009006     -0.015002     -0.059162
      5.76238      9.27779      9.27194        -0.021394     -0.007548      0.009579
      5.61148      6.47454     12.63457         0.023399      0.023995      0.087881
      1.38702      8.89648     14.79833        -0.004476      0.111061      0.278486
      5.72804      6.58316     17.22675        -0.000592      0.078838      0.180996
      1.29878      6.18583     17.65209         0.149096      0.145173      0.362714
      1.47189      3.86938     20.51163         0.059310      0.000121      0.219824
      6.22753      6.59290     23.25335        -0.035749     -0.146425      0.179062
      7.83936      9.27167     12.15501         0.129745      0.038458     -0.069190
      4.31606      0.25106     12.19236        -0.247219      0.022080     -0.094757
      8.39121      5.82178     14.45189        -0.025615      0.052627      0.192220
      2.99671      5.80326     14.54682         0.009209      0.051646      0.225851
      3.99582      6.47228     20.32824        -0.285146     -0.059124     -0.086261
      7.79166      6.90269     20.20664         0.164765     -0.027282     -0.021830
      4.26233      3.27041     22.53822        -0.077499      0.076674      0.016769
      7.18261      2.99532     22.72290         0.239964     -0.015417      0.099455
 -----------------------------------------------------------------------------------
    total drift:                                0.024331     -0.019832     -0.132715
```

So E = −827.0600 − (−811.3023) − (−15.0644) = −0.693 eV, against PET-MAD's −0.884. The largest force on the molecule's atoms is 0.20 eV/Å.

With NH₃:

```
       N       E                     dE             d eps       ncg     rms          rms(c)
DAV:   1    -0.832507922372E+03   -0.83251E+03   -0.13499E+01  2720   0.116E+01    0.345E+01
DAV:   2    -0.834464290908E+03   -0.19564E+01   -0.63256E+01  3736   0.159E+01    0.110E+01
DAV:   3    -0.832304156643E+03    0.21601E+01   -0.77632E-01  3768   0.150E+01    0.720E+00
DAV:   4    -0.832010635908E+03    0.29352E+00   -0.16920E+00  3688   0.434E+00    0.603E+00
DAV:   5    -0.832457350169E+03   -0.44671E+00   -0.79006E+00  3616   0.483E+00    0.642E+00
DAV:   6    -0.832323929882E+03    0.13342E+00   -0.15391E-01  3440   0.161E+00    0.308E+00
DAV:   7    -0.832001228003E+03    0.32270E+00   -0.72836E-01  3648   0.353E+00    0.282E+00
DAV:   8    -0.832100663624E+03   -0.99436E-01   -0.16599E+00  3296   0.144E+00    0.253E+00
DAV:   9    -0.832008922615E+03    0.91741E-01   -0.71817E-01  3104   0.142E+00    0.133E+00
DAV:  10    -0.832006066605E+03    0.28560E-02   -0.33147E-02  2976   0.418E-01    0.142E+00
DAV:  11    -0.832005277498E+03    0.78911E-03   -0.44710E-02  2936   0.245E-01    0.173E+00
DAV:  12    -0.832019364797E+03   -0.14087E-01   -0.51821E-02  2608   0.313E-01    0.285E+00
DAV:  13    -0.832000684028E+03    0.18681E-01   -0.15103E-01  2824   0.397E-01    0.191E+00
DAV:  14    -0.832006215929E+03   -0.55319E-02   -0.19099E-02  2744   0.277E-01    0.199E+00
DAV:  15    -0.831999711671E+03    0.65043E-02   -0.58586E-02  2752   0.236E-01    0.231E+00
DAV:  16    -0.832006842403E+03   -0.71307E-02   -0.27320E-02  2808   0.380E-01    0.261E+00
DAV:  17    -0.832004049141E+03    0.27933E-02   -0.22681E-02  2528   0.150E-01    0.262E+00
DAV:  18    -0.832005970204E+03   -0.19211E-02   -0.47189E-03  2512   0.156E-01    0.297E+00
DAV:  19    -0.832004950946E+03    0.10193E-02   -0.15647E-03  2224   0.962E-02    0.291E+00
DAV:  20    -0.832004333937E+03    0.61701E-03   -0.37897E-04  1856   0.539E-02    0.299E+00
DAV:  21    -0.832004236761E+03    0.97176E-04   -0.14859E-04  1912   0.446E-02    0.308E+00
DAV:  22    -0.832004348942E+03   -0.11218E-03   -0.17639E-03  1768   0.682E-02    0.296E+00
DAV:  23    -0.832004221383E+03    0.12756E-03   -0.22177E-04  1632   0.437E-02    0.298E+00
DAV:  24    -0.832004561843E+03   -0.34046E-03   -0.22221E-03  1760   0.573E-02    0.314E+00
DAV:  25    -0.832004944589E+03   -0.38275E-03   -0.26016E-04  1728   0.454E-02    0.324E+00
DAV:  26    -0.832004842491E+03    0.10210E-03   -0.41774E-05  1888   0.381E-02    0.327E+00
DAV:  27    -0.832007643297E+03   -0.28008E-02   -0.24666E-02  1920   0.173E-01    0.280E+00
DAV:  28    -0.832006198753E+03    0.14445E-02   -0.21773E-03  2520   0.155E-01    0.221E+00
DAV:  29    -0.832001875710E+03    0.43230E-02   -0.94973E-03  2288   0.171E-01    0.179E+00
DAV:  30    -0.832005407087E+03   -0.35314E-02   -0.24444E-02  3072   0.284E-01    0.107E+00
DAV:  31    -0.832005548351E+03   -0.14126E-03   -0.33068E-03  2448   0.132E-01    0.109E+00
DAV:  32    -0.832003260760E+03    0.22876E-02   -0.77445E-04  2384   0.178E-01    0.119E+00
DAV:  33    -0.831999136636E+03    0.41241E-02   -0.52014E-03  2024   0.113E-01    0.813E-01
DAV:  34    -0.832001298271E+03   -0.21616E-02   -0.41300E-03  2320   0.102E-01    0.976E-01
DAV:  35    -0.831999245013E+03    0.20533E-02   -0.15826E-03  2224   0.786E-02    0.827E-01
DAV:  36    -0.831999411324E+03   -0.16631E-03   -0.32218E-04  1896   0.553E-02    0.774E-01
DAV:  37    -0.831999523705E+03   -0.11238E-03   -0.65870E-05  1976   0.580E-02    0.701E-01
DAV:  38    -0.831999244496E+03    0.27921E-03   -0.42164E-04  1816   0.517E-02    0.536E-01
DAV:  39    -0.831999353941E+03   -0.10944E-03   -0.33862E-04  2200   0.570E-02    0.426E-01
DAV:  40    -0.831999239898E+03    0.11404E-03   -0.12429E-03  1872   0.687E-02    0.262E-01
DAV:  41    -0.831999547509E+03   -0.30761E-03   -0.24939E-04  1952   0.548E-02    0.208E-01
DAV:  42    -0.831999610876E+03   -0.63366E-04   -0.46341E-05  1984   0.410E-02
   1 F= -.83199961E+03 E0= -.83199391E+03  d E =-.114096E-01

  FREE ENERGIE OF THE ION-ELECTRON SYSTEM (eV)
  ---------------------------------------------------
  free  energy   TOTEN  =      -831.99961088 eV

  energy  without entropy=     -831.98820123  energy(sigma->0) =     -831.99390605

 dipolmoment           0.000000      0.000000      1.459606 electrons x Angstroem

 POSITION                                       TOTAL-FORCE (eV/Angst)
 -----------------------------------------------------------------------------------
      1.46350      4.55860      8.19159         0.006083      0.021274     -0.006511
      4.32448      4.45799      8.27191         0.015414     -0.013869     -0.040415
      7.31099      4.43305      8.21969        -0.041224     -0.016578     -0.055732
      4.40507      6.95276      8.34156         0.039149     -0.072498     -0.071809
      7.24730      6.94004      8.38584        -0.023358     -0.037120     -0.100652
      1.42704      6.99552      8.76524         0.001680     -0.087934     -0.037223
      5.79435      2.45784      9.67447        -0.008225      0.064121     -0.073391
      0.01150      2.40545      9.63719         0.021489      0.058558     -0.067633
      2.90575      2.51001      9.69578         0.020310      0.047489     -0.054315
      2.86319      5.00946     10.32294         0.039404     -0.048368     -0.093803
      5.86040      4.99186     10.23616        -0.001513     -0.056868     -0.081873
     -0.00243      4.94055     10.28673        -0.018213     -0.014060     -0.089572
      7.73497      8.09780     11.00426        -0.012392      0.030794      0.059080
      3.49751      8.26868     11.08648         0.128373      0.109467      0.147075
      1.41819      3.16543     11.91145         0.021527     -0.022583     -0.112023
      7.18186      3.03501     11.93268        -0.022807      0.006497     -0.117381
      4.49699      3.45861     11.99433         0.003629     -0.067426     -0.099329
      2.79393      0.93553     12.51336         0.141003     -0.132893     -0.096414
      5.98601      0.12929     12.30593        -0.155736      0.085197     -0.021948
     -0.18461      4.90475     13.08715         0.031268     -0.109479     -0.138491
      2.74768      4.87878     13.20600        -0.032751     -0.126309     -0.157613
      8.49891      0.95591     13.35514        -0.069539     -0.173936     -0.110854
      1.47665      2.64630     14.36796         0.030645     -0.033799     -0.398590
      7.16020      2.75385     14.38363        -0.008767      0.002393     -0.367529
      4.44597      2.95122     14.41996        -0.037451     -0.095410     -0.438543
      8.13539      6.89387     15.65022         0.029097     -0.080395     -0.171755
      3.30261      6.87466     15.73286        -0.034806     -0.069552     -0.173550
      5.81660      1.38857     16.23953        -0.002852      0.087917     -0.314586
      0.03390      1.37606     16.27436         0.021662      0.079143     -0.300236
      2.93298      1.40813     16.29056        -0.032786      0.077248     -0.310596
      0.00971      3.92018     16.48780        -0.009036      0.059987     -0.281014
      2.89734      3.94006     16.58966         0.006023      0.065804     -0.293860
      5.83863      3.88600     16.74737         0.004547      0.013454     -0.263122
      1.09947      8.93480     17.76232        -0.038347     -0.001739     -0.306405
      4.00793      8.85906     17.83274        -0.003896     -0.003755     -0.298360
      6.94245      8.91985     17.89732         0.007939     -0.032462     -0.246764
      7.27939      2.03305     18.23323         0.011699      0.037049     -0.270898
      1.49412      2.04788     18.24586        -0.047042      0.078455     -0.189761
      4.38050      1.99791     18.25294        -0.000828      0.094324     -0.311943
      3.73838      5.47099     19.04703         0.028874     -0.098571     -0.152251
      8.04954      5.29731     19.46435        -0.169932      0.166442     -0.038727
      5.72698      0.43249     20.00122         0.007045      0.035088     -0.190107
      2.78267      0.20642     19.99772        -0.064455      0.031356     -0.178380
      0.04603      0.54787     20.08116         0.028790      0.053201     -0.158880
      6.02609      6.91753     20.31858         0.293334     -0.083338     -0.122363
      0.64230      7.18672     20.46970        -0.162419     -0.235779     -0.139185
      4.17052      2.18376     21.15745        -0.036101     -0.040720     -0.119704
      7.16965      2.15278     21.32229         0.017873     -0.033579     -0.108353
      3.66423      7.52535     21.58755        -0.003702      0.028504     -0.035968
      5.31844      9.26883     22.43784         0.073755      0.012137     -0.111460
      2.26314      9.35582     22.43091        -0.049284     -0.035227     -0.079161
      8.16047      9.05743     22.44724         0.052213     -0.014652     -0.068613
      4.25320      4.14067     23.79088        -0.043623      0.038665     -0.028662
      7.31429      4.26461     23.82314         0.025879      0.054287      0.007359
      0.80369      1.42829     23.62368        -0.058327     -0.067911      0.000223
      2.22922      2.17344     23.88029         0.096897      0.006771      0.035652
      0.82028      2.94467     24.21236        -0.019859      0.058736      0.030982
      1.27897      2.32182     23.55790        -0.001236     -0.061279     -0.062235
      2.92795      5.80862      8.60788        -0.033310      0.111192      0.047358
     -0.02500      5.76046      8.55774         0.041357      0.085839      0.087470
      5.82655      5.65177      8.44289        -0.031331      0.088813      0.153393
      1.43973      3.59003     10.03664        -0.012091     -0.034746      0.066704
      4.36926      3.57216     10.09932         0.006579     -0.053570      0.097063
      7.27314      3.50362     10.06282         0.033228     -0.044866      0.146996
      2.97721      2.89433     13.11688        -0.039858      0.221086      0.472507
      5.76041      2.27742     13.13415         0.233696      0.027838      0.390594
     -0.04608      2.93435     13.18180        -0.081176      0.133138      0.404916
      7.28339      2.70771     16.33325        -0.036178     -0.114176      0.550799
      4.37097      2.74753     16.34433         0.046540     -0.142449      0.617503
      1.46990      2.73137     16.34625        -0.013966     -0.109981      0.581025
      5.83110      0.63748     18.06390        -0.054756     -0.099748      0.532852
      0.02006      0.68149     18.13798        -0.043760     -0.071958      0.512027
      2.93897      0.64892     18.14218         0.070528     -0.105058      0.535787
      7.16690      0.16441     21.26469        -0.106700      0.214383      0.213482
      0.90908      8.96000     21.22795         0.047630      0.066090      0.166735
      4.18718      0.19562     21.35779         0.009547      0.063757      0.210628
      1.40777      6.71322     11.83309        -0.027462     -0.000023      0.139883
      5.81489      3.80017     19.68983        -0.034521     -0.038112      0.203298
      1.73956      0.16695      9.67981        -0.009238     -0.016788     -0.049300
      5.76238      9.27779      9.27194        -0.020663     -0.010991      0.020543
      5.61148      6.47454     12.63457         0.022187      0.019684      0.104960
      1.38702      8.89648     14.79833        -0.001965      0.109891      0.300903
      5.72804      6.58316     17.22675        -0.033096      0.074587      0.216957
      1.29878      6.18583     17.65209         0.111498      0.042316      0.479244
      1.34361      3.68107     20.87217         0.023698     -0.048708      0.207889
      5.78733      6.58243     23.21820        -0.013694     -0.159857      0.195926
      7.83936      9.27167     12.15501         0.132243      0.037973     -0.033584
      4.31606      0.25106     12.19236        -0.247473      0.025838     -0.085794
      8.39121      5.82178     14.45189        -0.032917      0.054797      0.201568
      2.99671      5.80326     14.54682         0.019757      0.051343      0.234174
      3.78520      6.54819     20.28375        -0.200218     -0.036130     -0.029942
      7.69258      6.84842     20.27057         0.227515      0.059078      0.015872
      4.27201      3.15158     22.51099        -0.170134      0.043347      0.011415
      7.17046      3.20218     22.61005         0.223404      0.019901     -0.043676
 -----------------------------------------------------------------------------------
    total drift:                               -0.008721     -0.004051      0.034896
```

For NH₃ alone:

```
  FREE ENERGIE OF THE ION-ELECTRON SYSTEM (eV)
  ---------------------------------------------------
  free  energy   TOTEN  =       -20.19720939 eV

  energy  without entropy=      -20.19720939  energy(sigma->0) =      -20.19720939
```

So E = −831.9939 − (−811.3023) − (−20.1972) = −0.494 eV, against PET-MAD's −0.564. The largest force on the molecule's atoms is 0.10 eV/Å.

With CO₂:

```
       N       E                     dE             d eps       ncg     rms          rms(c)
DAV:   1    -0.838029238953E+03   -0.83803E+03   -0.18109E+01  3510   0.208E+01    0.396E+01
DAV:   2    -0.839677011936E+03   -0.16478E+01   -0.10047E+02  3900   0.211E+01    0.114E+01
DAV:   3    -0.837089812523E+03    0.25872E+01   -0.18461E+00  3795   0.175E+01    0.113E+01
DAV:   4    -0.836904272102E+03    0.18554E+00   -0.12120E+00  3675   0.370E+00    0.824E+00
DAV:   5    -0.838165693511E+03   -0.12614E+01   -0.17558E+01  3825   0.546E+00    0.703E+00
DAV:   6    -0.837248826469E+03    0.91687E+00   -0.31319E-01  3600   0.236E+00    0.709E+00
DAV:   7    -0.837084069649E+03    0.16476E+00   -0.62716E-02  3945   0.930E-01    0.507E+00
DAV:   8    -0.836902019228E+03    0.18205E+00   -0.37956E+00  3810   0.230E+00    0.252E+00
DAV:   9    -0.837637983446E+03   -0.73596E+00   -0.11448E+01  3690   0.490E+00    0.672E+00
DAV:  10    -0.836894808454E+03    0.74317E+00   -0.88530E-01  3465   0.187E+00    0.251E+00
DAV:  11    -0.836797828718E+03    0.96980E-01   -0.16854E-01  3630   0.938E-01    0.115E+00
DAV:  12    -0.836794088652E+03    0.37401E-02   -0.72192E-02  3630   0.418E-01    0.427E-01
DAV:  13    -0.836823210499E+03   -0.29122E-01   -0.11752E-01  2940   0.465E-01    0.145E+00
DAV:  14    -0.836799967405E+03    0.23243E-01   -0.64686E-03  2595   0.241E-01    0.860E-01
DAV:  15    -0.836831817005E+03   -0.31850E-01   -0.10490E-02  2790   0.224E-01    0.155E+00
DAV:  16    -0.836840479195E+03   -0.86622E-02   -0.55193E-03  3285   0.182E-01    0.179E+00
DAV:  17    -0.836813135802E+03    0.27343E-01   -0.32583E-03  2940   0.209E-01    0.146E+00
DAV:  18    -0.836796701387E+03    0.16434E-01   -0.55089E-02  2745   0.280E-01    0.261E-01
DAV:  19    -0.836798909734E+03   -0.22083E-02   -0.50225E-03  2460   0.146E-01    0.121E-01
DAV:  20    -0.836798891385E+03    0.18349E-04   -0.15020E-03  2910   0.600E-02    0.253E-01
DAV:  21    -0.836799043680E+03   -0.15229E-03   -0.10408E-03  1980   0.635E-02    0.116E-01
DAV:  22    -0.836798904753E+03    0.13893E-03   -0.10712E-04  1680   0.348E-02    0.909E-02
DAV:  23    -0.836799136550E+03   -0.23180E-03   -0.88686E-05  1950   0.386E-02    0.135E-01
DAV:  24    -0.836799413094E+03   -0.27654E-03   -0.22261E-03  2205   0.608E-02    0.159E-01
DAV:  25    -0.836799595426E+03   -0.18233E-03   -0.21222E-04  1935   0.487E-02    0.100E-01
DAV:  26    -0.836799634705E+03   -0.39278E-04   -0.78651E-05  2085   0.351E-02
   1 F= -.83679963E+03 E0= -.83679395E+03  d E =-.113776E-01

  FREE ENERGIE OF THE ION-ELECTRON SYSTEM (eV)
  ---------------------------------------------------
  free  energy   TOTEN  =      -836.79963470 eV

  energy  without entropy=     -836.78825707  energy(sigma->0) =     -836.79394589

 dipolmoment           0.000000      0.000000      1.494450 electrons x Angstroem

 POSITION                                       TOTAL-FORCE (eV/Angst)
 -----------------------------------------------------------------------------------
      1.46350      4.55860      8.19159         0.005859      0.024459     -0.012050
      4.32448      4.45799      8.27191         0.014399     -0.011814     -0.043587
      7.31099      4.43305      8.21969        -0.041328     -0.014364     -0.060029
      4.40507      6.95276      8.34156         0.037213     -0.074017     -0.078010
      7.24730      6.94004      8.38584        -0.022481     -0.037862     -0.107596
      1.42704      6.99552      8.76524         0.001721     -0.089106     -0.043360
      5.79435      2.45784      9.67447        -0.008685      0.068643     -0.072367
      0.01150      2.40545      9.63719         0.021822      0.062805     -0.066900
      2.90575      2.51001      9.69578         0.019137      0.052152     -0.053008
      2.86319      5.00946     10.32294         0.038450     -0.045148     -0.095114
      5.86040      4.99186     10.23616        -0.002561     -0.052929     -0.083628
     -0.00243      4.94055     10.28673        -0.017537     -0.010316     -0.090874
      7.73497      8.09780     11.00426        -0.011811      0.032261      0.062843
      3.49751      8.26868     11.08648         0.129045      0.112301      0.150893
      1.41819      3.16543     11.91145         0.021516     -0.019669     -0.102936
      7.18186      3.03501     11.93268        -0.022760      0.010252     -0.108127
      4.49699      3.45861     11.99433         0.002107     -0.063820     -0.091596
      2.79393      0.93553     12.51336         0.137736     -0.130741     -0.093748
      5.98601      0.12929     12.30593        -0.155861      0.086454     -0.021945
     -0.18461      4.90475     13.08715         0.029743     -0.103889     -0.131465
      2.74768      4.87878     13.20600        -0.032313     -0.121101     -0.150803
      8.49891      0.95591     13.35514        -0.068343     -0.168408     -0.104478
      1.47665      2.64630     14.36796         0.030343     -0.032230     -0.382847
      7.16020      2.75385     14.38363        -0.009268      0.004633     -0.351055
      4.44597      2.95122     14.41996        -0.037926     -0.092161     -0.421787
      8.13539      6.89387     15.65022         0.029238     -0.077523     -0.161159
      3.30261      6.87466     15.73286        -0.035188     -0.067105     -0.164853
      5.81660      1.38857     16.23953        -0.001163      0.085694     -0.296912
      0.03390      1.37606     16.27436         0.021241      0.075550     -0.281746
      2.93298      1.40813     16.29056        -0.033748      0.075140     -0.292753
      0.00971      3.92018     16.48780        -0.008465      0.055168     -0.262318
      2.89734      3.94006     16.58966         0.003638      0.061615     -0.277509
      5.83863      3.88600     16.74737         0.006117      0.013365     -0.250111
      1.09947      8.93480     17.76232        -0.038991     -0.000391     -0.282371
      4.00793      8.85906     17.83274         0.005248      0.009013     -0.281520
      6.94245      8.91985     17.89732         0.008583     -0.031364     -0.228139
      7.27939      2.03305     18.23323         0.016102      0.031884     -0.253338
      1.49412      2.04788     18.24586        -0.050123      0.087187     -0.164652
      4.38050      1.99791     18.25294        -0.001600      0.097242     -0.294605
      3.73838      5.47099     19.04703         0.021772     -0.060627     -0.071424
      8.04954      5.29731     19.46435        -0.124701      0.004614     -0.109195
      5.73402      0.45955     20.01301         0.007410      0.044969     -0.179351
      2.79237      0.21677     20.00219        -0.067032      0.036140     -0.180989
      0.05533      0.55146     20.08081         0.032846      0.055542     -0.142133
      6.04979      6.89096     20.30474         0.281540     -0.058466     -0.099189
      0.68300      7.15624     20.43250        -0.191750     -0.200360     -0.108635
      4.16026      2.17010     21.27201        -0.041028     -0.048625     -0.116771
      7.31219      2.24322     21.25734         0.007267     -0.060569     -0.135486
      3.87120      7.53706     21.58292        -0.032663      0.010544      0.006504
      5.33506      9.36666     22.46788         0.076890      0.000620     -0.104264
      2.25228      9.25654     22.41499        -0.070450      0.010215     -0.045051
      8.12523      8.97686     22.38785         0.092208      0.055514     -0.018851
      4.21187      4.52486     23.55274        -0.068713      0.039551     -0.010610
      7.16684      4.11246     23.93293         0.040276      0.057037      0.054504
      0.77220      1.68200     24.33155         0.103755     -0.021992     -0.007099
      1.38174      2.32476     23.57765         0.030127      0.052305     -0.088543
      0.20339      1.03645     25.10567        -0.122962     -0.060457      0.102611
      2.92795      5.80862      8.60788        -0.031622      0.113352      0.058189
     -0.02500      5.76046      8.55774         0.038622      0.087565      0.100583
      5.82655      5.65177      8.44289        -0.031866      0.090163      0.164289
      1.43973      3.59003     10.03664        -0.013115     -0.040012      0.063229
      4.36926      3.57216     10.09932         0.007278     -0.059321      0.093199
      7.27314      3.50362     10.06282         0.032207     -0.050241      0.143480
      2.97721      2.89433     13.11688        -0.037675      0.213829      0.453086
      5.76041      2.27742     13.13415         0.232320      0.019038      0.368322
     -0.04608      2.93435     13.18180        -0.082818      0.126124      0.385429
      7.28339      2.70771     16.33325        -0.037181     -0.106112      0.522485
      4.37097      2.74753     16.34433         0.045986     -0.134695      0.593149
      1.46990      2.73137     16.34625        -0.013616     -0.100889      0.550467
      5.83110      0.63748     18.06390        -0.060578     -0.094627      0.519400
      0.02006      0.68149     18.13798        -0.047673     -0.063227      0.472004
      2.93897      0.64892     18.14218         0.086217     -0.098757      0.522401
      7.16522      0.27760     21.28986        -0.072496      0.126314      0.131366
      0.90425      8.92166     21.19875         0.031529      0.042341      0.137364
      4.18477      0.17661     21.37662         0.021194      0.053903      0.191739
      1.40777      6.71322     11.83309        -0.027298     -0.002547      0.131309
      5.81489      3.80017     19.68983        -0.024916     -0.027335      0.180535
      1.73956      0.16695      9.67981        -0.008503     -0.016819     -0.052174
      5.76238      9.27779      9.27194        -0.021308     -0.015325      0.013032
      5.61148      6.47454     12.63457         0.021098      0.013834      0.098424
      1.38702      8.89648     14.79833        -0.003841      0.111288      0.297921
      5.72804      6.58316     17.22675        -0.021485      0.074004      0.213447
      1.29878      6.18583     17.65209         0.130828      0.046664      0.470837
      1.33887      3.72624     20.87616         0.019575     -0.015834      0.170694
      6.00075      6.71972     23.29878        -0.021493     -0.149482      0.127311
      7.83936      9.27167     12.15501         0.130907      0.033540     -0.050284
      4.31606      0.25106     12.19236        -0.249155      0.024698     -0.095670
      8.39121      5.82178     14.45189        -0.030100      0.052747      0.193004
      2.99671      5.80326     14.54682         0.015055      0.049993      0.226547
      3.88813      6.54046     20.28910        -0.230288     -0.030355     -0.077646
      7.71966      6.83799     20.25480         0.235186      0.022037     -0.029210
      4.24128      3.33999     22.45902        -0.116065      0.046841     -0.021425
      7.16065      3.16209     22.63163         0.181195     -0.000512      0.032701
 -----------------------------------------------------------------------------------
    total drift:                                0.031022     -0.073258      0.001351
```

For CO₂ alone:

```
  FREE ENERGIE OF THE ION-ELECTRON SYSTEM (eV)
  ---------------------------------------------------
  free  energy   TOTEN  =       -25.19075556 eV

  energy  without entropy=      -25.19075556  energy(sigma->0) =      -25.19075556
```

So E = −836.7939 − (−811.3023) − (−25.1908) = −0.301 eV, against PET-MAD's −0.502. The largest force on the molecule's atoms is 0.17 eV/Å.

### Result

| Molecule | PET-MAD (eV) | DFT at that geometry, where checked (eV) | Closest contacts (Å) |
| --- | --- | --- | --- |
| H₂O, split | −1.89 | −1.87 | H–H 0.75, O–Mg 1.93 |
| H₂O | −0.88 | −0.69 | O–Mg 2.18, H–Au 2.24 |
| NH₃ | −0.56 | −0.49 | H–H 2.36, N–H 2.96 |
| CO₂ | −0.50 | −0.30 | O–H 3.01, C–H 3.05 |
| CO | −0.29 |  | C–H 3.20, O–H 3.54 |

DFT differs from PET-MAD by +0.02, +0.19, +0.07 and +0.20 eV. The largest in size, 0.20 eV, is taken as PET-MAD's error bar for the molecules that were checked.

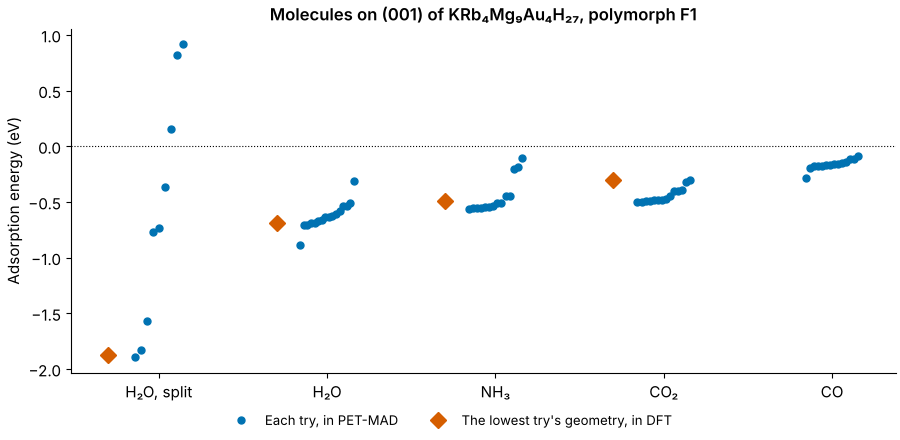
The adsorption energy at the end of each try that counts. Below zero the molecule is bound.

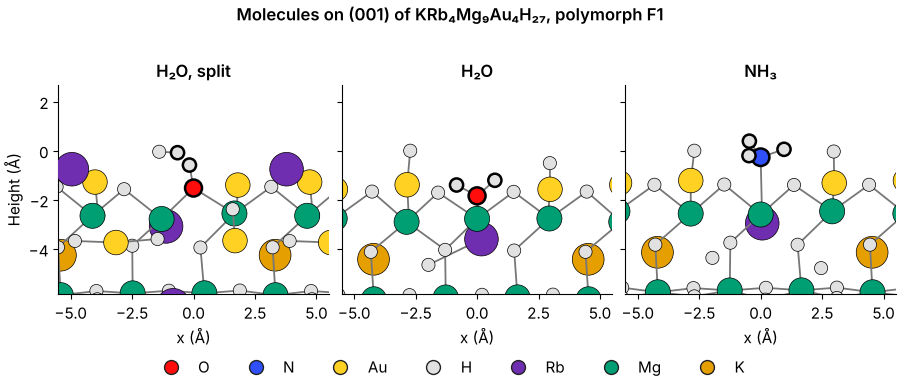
The geometries of the most strongly bound molecules in PET-MAD, seen along y, with a slice of the slab 7.2 Å deep. The molecule's atoms have heavy outlines and are drawn in front, and heights are from the face's outermost atom, which can lie outside the slice.

### Limits

These are static energies at 0 K for one molecule in each cell, with no zero-point energy or entropy. No barrier to splitting was calculated, and a search from random starts can miss the lowest site. Molecules with a spin, such as O₂, were left out, as PET-MAD has none. CO₂ was only started straight, and its lowest try stayed nearly so. Bent and bonded to the face, it might bind far more strongly. Under H₂O, split, an atom of the face moves 3.4 Å. Spin–orbit coupling is left out, though it is strong in Au.
